# Simulated properties of K2TlAgHg2Sb6O18, polymorph F1 (part 4 of 5)

The nominal charges in K2TlAgHg2Sb6O18 are K +1, Tl +1, Ag +1, Hg +1, Sb +5 and O -2. A structure search gave the polymorphs and their orderings their names. “The learned potential” is the interatomic potential of that search. PET-MAD and PET-OMat are open learned potentials, and are named wherever they're used. Our DFT code, like VASP, is a plane-wave DFT code. These logs supplement a report on the compound, whose other calculations supply the inputs that aren't derived here.

F1-1, one ordering of polymorph F1, as relaxed in r²SCAN+rVV10 with no U, in fractional coordinates:
P1; a 7.378, b 10.383, c 12.744, α 114.0, β 106.7, γ 90.1
K 0.238 0.381 0.475
K 0.373 0.520 0.327
K 0.764 0.911 0.531
K 0.050 0.195 0.673
Tl 0.817 0.595 0.321
Tl 0.497 0.280 0.684
Ag 0.578 0.722 0.161
Ag 0.281 0.869 0.006
Hg 0.425 0.608 0.903
Hg 0.675 0.844 0.011
Hg 0.067 0.097 0.116
Hg 0.946 0.970 0.883
Sb 0.928 0.546 0.834
Sb 0.097 0.709 0.165
Sb 0.772 0.371 0.000
Sb 0.266 0.374 0.001
Sb 0.598 0.212 0.166
Sb 0.761 0.377 0.500
Sb 0.431 0.044 0.334
Sb 0.926 0.041 0.335
Sb 0.261 0.877 0.500
Sb 0.431 0.045 0.833
Sb 0.098 0.710 0.665
Sb 0.590 0.706 0.666
O 0.019 0.305 0.999
O 0.015 0.703 0.000
O 0.282 0.570 0.130
O 0.761 0.437 0.873
O 0.157 0.445 0.872
O 0.886 0.565 0.127
O 0.519 0.442 0.000
O 0.522 0.057 0.000
O 0.255 0.186 0.870
O 0.784 0.320 0.136
O 0.385 0.315 0.130
O 0.646 0.185 0.864
O 0.678 0.968 0.334
O 0.679 0.362 0.333
O 0.937 0.232 0.464
O 0.423 0.101 0.202
O 0.802 0.095 0.200
O 0.545 0.235 0.462
O 0.170 0.110 0.319
O 0.168 0.723 0.332
O 0.917 0.852 0.202
O 0.432 0.990 0.465
O 0.050 0.985 0.464
O 0.310 0.854 0.204
O 0.342 0.634 0.665
O 0.343 0.029 0.666
O 0.603 0.897 0.796
O 0.081 0.773 0.537
O 0.473 0.767 0.535
O 0.220 0.899 0.798
O 0.852 0.790 0.681
O 0.836 0.389 0.667
O 0.585 0.520 0.535
O 0.106 0.648 0.794
O 0.715 0.650 0.797
O 0.966 0.524 0.534
K has 6 O at 2.57–2.79 Å; Tl has 5 or 6 O at 2.52–3.00 Å (uncounted ones from 3.08); Ag has 6 O at 2.47–2.83 Å; Hg has 3 or 6 O at 2.38–2.91 Å (uncounted ones from 2.96); Sb has 6 O at 1.95–2.04 Å.
By those neighbours, the K polyhedra share corners with one another and form chains; no two Tl share an anion; the Ag polyhedra share corners with one another and form isolated groups; the Hg polyhedra share corners with one another and form isolated groups; the Sb polyhedra share corners with one another and form a three-dimensional network. All the bonds between cations and anions together form a three-dimensional network.

A calculation below may use another cell or other axes, or relax the structure again.

## NMR shieldings of K2TlAgHg2Sb6O18, polymorph F1

A magnetic field drives currents in the electrons, whose own field at a nucleus is −σB. The shielding tensor σ has principal values σ₁₁ ≤ σ₂₂ ≤ σ₃₃. Their mean is the isotropic shielding, which places a line under fast spinning. The span σ₃₃ − σ₁₁ and the skew, 3(mean − σ₂₂)/span, give the shape of a powder's line at rest. A spectrum shows shifts and not shieldings, δ = σ(reference) − σ, so each reference here is calculated too.

VASP finds the currents by linear response with gauge-including projectors (GIPAW), at a cutoff of 600 eV and with scalar relativity. It has that response neither for hybrids nor with the kinetic-energy density, so the functional is r²SCAN-L, the form of r²SCAN that takes the density's Laplacian in its place, on the structures as r²SCAN+rVV10 relaxed them. Its gaps are too narrow, which tends to stretch the differences between sites. The k-meshes are moved off Γ, which makes them converge faster, and each crystal is run on two. Their difference is the error bar, which leaves out the functional's error, vibrations and spin–orbit coupling. That last omission matters at and beside Sb, Hg, Tl.

VASP lists each atom's tensor without and with the field of the sample's own magnetisation. The first is used here, and that field is added for a sphere from the valence electrons' susceptibility, since spherical cores add nothing to another nucleus's isotropic shielding. VASP has two approximations to that susceptibility, and this is the one called vGv, whereas its own second column takes pGv. The tensors are then averaged over the crystal's symmetry, of which VASP may use only a part.

Orderings of polymorph F1: F1-1, P1, 60 atoms, standing for orderings with 70% of the polymorph's weight at 300 K; F1-26, P1, 60 atoms, standing for orderings with 29% of the polymorph's weight at 300 K. Taken as metals: Ag7Hg3, Ag5Hg3. Within 0.1 Å F1-26 has the symmetry Cc, so small splittings between sites which that makes alike may be left over from the relaxation.

For reference, Hg2Sb2O7, KSbO3, KSb5O13, TlSbO3, Ag7Hg3 and Ag5Hg3 are relaxed in the same way and put through the same calculation. They made up the lowest mixture of competing phases at 0 K in the learned potential of the structure search. DFT may favour another mixture, so a sample that split could hold other phases, with other spectra.

### K2TlAgHg2Sb6O18, polymorph F1, ordering F1-1

Within 0.02 Å its space group is P1, and its cell of 60 atoms has these vectors in Å, which fix x, y and z: a₁ = (-7.3781, 0.0000, 0.0000); a₂ = (0.0191, -10.3833, 0.0000); a₃ = (-3.6658, -5.1945, 11.0450). Each atom's number in VASP's tables for this cell (a supercell has its own), its site and its fractional coordinates are:

```
  1 O1    0.98110 0.69509 0.99936
  2 O2    0.98499 0.29710 0.99973
  3 O3    0.71827 0.43031 0.12998
  4 O4    0.23916 0.56303 0.87274
  5 O5    0.84306 0.55506 0.87159
  6 O6    0.11420 0.43517 0.12717
  7 O7    0.48090 0.55780 0.00000
  8 O8    0.47764 0.94305 0.99996
  9 O9    0.74493 0.81424 0.87020
 10 O10   0.21618 0.68022 0.13596
 11 O11   0.61547 0.68513 0.13041
 12 O12   0.35375 0.81515 0.86412
 13 O13   0.32238 0.03228 0.33421
 14 O14   0.32149 0.63778 0.33318
 15 O15   0.06265 0.76763 0.46395
 16 O16   0.57746 0.89918 0.20223
 17 O17   0.19797 0.90536 0.19997
 18 O18   0.45550 0.76531 0.46231
 19 O19   0.83007 0.88957 0.31879
 20 O20   0.83223 0.27685 0.33217
 21 O21   0.08338 0.14807 0.20155
 22 O22   0.56774 0.01015 0.46524
 23 O23   0.95040 0.01469 0.46435
 24 O24   0.68967 0.14623 0.20351
 25 O25   0.65754 0.36615 0.66453
 26 O26   0.65729 0.97055 0.66619
 27 O27   0.39749 0.10298 0.79632
 28 O28   0.91940 0.22735 0.53686
 29 O29   0.52668 0.23253 0.53469
 30 O30   0.77974 0.10147 0.79826
 31 O31   0.14829 0.20999 0.68084
 32 O32   0.16404 0.61057 0.66720
 33 O33   0.41507 0.47952 0.53486
 34 O34   0.89445 0.35184 0.79447
 35 O35   0.28531 0.34962 0.79720
 36 O36   0.03354 0.47562 0.53362
 37 K1    0.76234 0.61926 0.47460
 38 K2    0.62657 0.47961 0.32739
 39 K3    0.23554 0.08852 0.53069
 40 K4    0.94988 0.80511 0.67335
 41 Ag1   0.42246 0.27823 0.16060
 42 Ag2   0.71911 0.13137 0.00643
 43 Sb1   0.07173 0.45427 0.83376
 44 Sb2   0.90314 0.29114 0.16462
 45 Sb3   0.22831 0.62931 0.00006
 46 Sb4   0.73371 0.62602 0.00074
 47 Sb5   0.40172 0.78808 0.16642
 48 Sb6   0.23884 0.62287 0.50032
 49 Sb7   0.56926 0.95608 0.33436
 50 Sb8   0.07355 0.95864 0.33475
 51 Sb9   0.73870 0.12348 0.49966
 52 Sb10  0.56884 0.95507 0.83292
 53 Sb11  0.90208 0.29042 0.66541
 54 Sb12  0.40957 0.29362 0.66557
 55 Hg1   0.57540 0.39215 0.90296
 56 Hg2   0.32464 0.15641 0.01127
 57 Hg3   0.93330 0.90343 0.11649
 58 Hg4   0.05387 0.02962 0.88292
 59 Tl1   0.18293 0.40466 0.32127
 60 Tl2   0.50333 0.71957 0.68389
```

| Site | Atoms in the cell | Neighbours (within 1.2 times either atom's nearest, as they are or scaled by covalent radii, with no atom but hydrogen between; a cation among anions lists only those) |
| --- | --- | --- |
| O1 | 1 | 2 Sb at 1.95 Å |
| O2 | 1 | 2 Sb at 1.99 Å; 1 Ag at 2.57 Å; 1 Hg at 2.91 Å |
| O3 | 1 | 2 Sb at 1.99–2.01 Å; 1 Ag at 2.53 Å; 1 K at 2.67 Å |
| O4 | 1 | 2 Sb at 1.96–1.99 Å; 1 Tl at 2.52 Å |
| O5 | 1 | 2 Sb at 2.03 Å; 1 Hg at 2.43 Å; 1 K at 2.69 Å |
| O6 | 1 | 2 Sb at 1.97–1.99 Å; 1 Tl at 2.56 Å; 1 Ag at 2.83 Å |
| O7 | 1 | 2 Sb at 2.00–2.01 Å; 1 Hg at 2.49 Å; 1 Ag at 2.73 Å |
| O8 | 1 | 2 Sb at 1.98–1.99 Å; 1 Hg at 2.53 Å; 1 Ag at 2.68 Å |
| O9 | 1 | 2 Sb at 1.96 Å; 1 K at 2.57 Å |
| O10 | 1 | 2 Sb at 1.98 Å; 1 Tl at 2.83 Å |
| O11 | 1 | 2 Sb at 1.96–1.97 Å; 1 K at 2.57 Å |
| O12 | 1 | 2 Sb at 1.98 Å; 1 Tl at 2.81 Å |
| O13 | 1 | 2 Sb at 1.98 Å; 1 Ag at 2.53 Å; 1 K at 2.70 Å |
| O14 | 1 | 2 Sb at 1.97–1.98 Å; 1 Tl at 2.70 Å; 1 K at 2.79 Å |
| O15 | 1 | 2 Sb at 1.98–1.99 Å; 2 K at 2.64–2.74 Å |
| O16 | 1 | 2 Sb at 1.98–2.00 Å; 1 Hg at 2.53 Å; 1 Ag at 2.59 Å |
| O17 | 1 | 2 Sb at 1.99 Å; 2 Hg at 2.48–2.65 Å |
| O18 | 1 | 2 Sb at 1.97–1.98 Å; 1 K at 2.73 Å; 1 Tl at 2.79 Å |
| O19 | 1 | 2 Sb at 2.03 Å; 1 Hg at 2.41 Å; 1 K at 2.64 Å |
| O20 | 1 | 2 Sb at 1.99 Å; 1 K at 2.59 Å; 1 Tl at 2.85 Å |
| O21 | 1 | 2 Sb at 1.99–2.00 Å; 1 Hg at 2.53 Å; 1 Ag at 2.65 Å |
| O22 | 1 | 2 Sb at 1.96–1.98 Å; 1 K at 2.60 Å |
| O23 | 1 | 2 Sb at 1.95–1.98 Å; 2 K at 2.67–2.70 Å |
| O24 | 1 | 2 Sb at 1.98 Å; 2 Ag at 2.47–2.53 Å |
| O25 | 1 | 2 Sb at 1.97 Å; 1 K at 2.66 Å |
| O26 | 1 | 2 Sb at 1.97 Å; 1 Tl at 2.74 Å; 1 K at 2.76 Å |
| O27 | 1 | 2 Sb at 1.98 Å; 1 Hg at 2.43 Å; 1 Hg at 2.91 Å |
| O28 | 1 | 2 Sb at 1.97–1.98 Å; 1 Tl at 2.74 Å; 1 K at 2.74 Å |
| O29 | 1 | 2 Sb at 1.99–1.99 Å; 2 K at 2.64–2.73 Å |
| O30 | 1 | 2 Sb at 1.99–1.99 Å; 1 Hg at 2.53 Å; 1 Ag at 2.71 Å |
| O31 | 1 | 2 Sb at 2.03–2.04 Å; 1 Hg at 2.38 Å; 1 K at 2.63 Å |
| O32 | 1 | 2 Sb at 1.99 Å; 1 K at 2.58 Å; 1 Tl at 2.84 Å |
| O33 | 1 | 2 Sb at 1.96–1.98 Å; 2 K at 2.66–2.68 Å |
| O34 | 1 | 2 Sb at 1.97 Å; 1 Hg at 2.50 Å; 1 Ag at 2.67 Å |
| O35 | 1 | 2 Sb at 1.97–1.98 Å; 1 Hg at 2.75 Å |
| O36 | 1 | 2 Sb at 1.97 Å; 1 K at 2.60 Å; 1 Tl at 3.00 Å |
| K1 | 1 | 6 O at 2.60–2.73 Å |
| K2 | 1 | 6 O at 2.57–2.79 Å |
| K3 | 1 | 6 O at 2.60–2.74 Å |
| K4 | 1 | 6 O at 2.57–2.76 Å |
| Ag1 | 1 | 6 O at 2.47–2.83 Å |
| Ag2 | 1 | 6 O at 2.53–2.71 Å |
| Sb1 | 1 | 6 O at 1.96–2.03 Å |
| Sb2 | 1 | 6 O at 1.97–2.00 Å |
| Sb3 | 1 | 6 O at 1.95–2.01 Å |
| Sb4 | 1 | 6 O at 1.95–2.03 Å |
| Sb5 | 1 | 6 O at 1.96–2.00 Å |
| Sb6 | 1 | 6 O at 1.98–1.99 Å |
| Sb7 | 1 | 6 O at 1.96–2.03 Å |
| Sb8 | 1 | 6 O at 1.95–2.03 Å |
| Sb9 | 1 | 6 O at 1.98–1.99 Å |
| Sb10 | 1 | 6 O at 1.96–1.99 Å |
| Sb11 | 1 | 6 O at 1.97–2.03 Å |
| Sb12 | 1 | 6 O at 1.96–2.04 Å |
| Hg1 | 1 | 3 O at 2.43–2.50 Å |
| Hg2 | 1 | 6 O at 2.53–2.91 Å |
| Hg3 | 1 | 3 O at 2.41–2.53 Å |
| Hg4 | 1 | 3 O at 2.38–2.53 Å |
| Tl1 | 1 | 6 O at 2.56–3.00 Å |
| Tl2 | 1 | 5 O at 2.52–2.84 Å |

The main mesh makes the crystal repeat after at least 12.7 Å, with 4 k-points. On it r²SCAN-L's least direct gap is 1.98 eV. The ground state ran out of cycles before it met its tolerance, and is used because its last five changed the energy by at most 0.075 μeV per atom. VASP's susceptibility, in 10⁻⁶ cm³ per mole of cells, and its tensors, in ppm, are:

```
Approximate magnetic susceptibility, vGv (10^-6 cm^3/mole)
     1       -602.472357         26.614135         -9.894771
     2         26.087411       -505.642114          0.956234
     3         -9.897145          0.428822       -556.900393

CSA tensor (J. Mason, Solid State Nucl. Magn. Reson. 2, 285 (1993))
  for chemical shielding  (including the isotropic core contribution)
  BDIR labels direction of applied magnetic field (i.e. B0)
  For BDIR==1, B0 along x-axis, etc.
  Induced field listed along cartesian directions for each BDIR
 ------------------------------------------------------------------------------------------
                 EXCLUDING G=0 CONTRIBUTION              INCLUDING G=0 CONTRIBUTION
 ------------------------------------------------------------------------------------------
  ion  BDIR            X           Y           Z                X           Y           Z
          (   iso_shield        span        skew ) (   iso_shield        span        skew )
 ------------------------------------------------------------------------------------------
    1     1      35.2289      2.2181    -18.4230          47.5272      1.6761    -18.2055
          2      -2.1118     45.5064    -10.0220          -2.6295     56.1362    -10.0603
          3      -9.1416      3.6499    -49.8192          -8.9243      3.6468    -38.5804
          (      10.3054     97.7418     -0.8307 ) (      21.6944     97.0199     -0.8633 )
    2     1     -59.8835     -2.3617    -11.7895         -47.5852     -2.9038    -11.5721
          2     -14.3912    -24.0549     -5.0026         -14.9089    -13.4251     -5.0409
          3      -6.7828     -1.9010     78.5189          -6.5656     -1.9042     89.7577
          (      -1.8065    141.6489      0.4322 ) (       9.5825    140.8645      0.4438 )
    3     1      19.8069    -37.7880    -22.5556          32.1051    -38.3300    -22.3381
          2     -39.5608     38.1115     66.0539         -40.0785     48.7414     66.0156
          3     -21.9556     64.2077      8.4853         -21.7383     64.2045     19.7241
          (      22.1346    155.8091      0.4376 ) (      33.5235    156.2730      0.4256 )
    4     1     -16.3951     28.5415     12.0012          -4.0969     27.9994     12.2187
          2      29.2339    -17.3071    -38.9581          28.7162     -6.6773    -38.9964
          3      -0.0168    -39.9215     16.0529           0.2005    -39.9247     27.2917
          (      -5.8831    105.2907     -0.1294 ) (       5.5059    104.6775     -0.1410 )
    5     1      16.9936    -28.4121     34.3561          29.2918    -28.9541     34.5735
          2     -36.0302     35.5781    -77.0193         -36.5479     46.2079    -77.0576
          3      32.5669    -77.4633    -26.3690          32.7841    -77.4664    -15.1302
          (       8.7342    189.8353      0.2042 ) (      20.1232    190.3349      0.2019 )
    6     1       2.8251     27.9457    -21.6436          15.1234     27.4036    -21.4262
          2      38.2873     -3.1586     23.7871          37.7696      7.4713     23.7488
          3     -14.5463     27.7163     14.1650         -14.3291     27.7132     25.4038
          (       4.6105     84.2861     -0.8103 ) (      15.9995     83.2941     -0.8214 )
    7     1     -11.5473     -9.4317     -2.9544           0.7510     -9.9737     -2.7369
          2     -17.3137    -20.5806    -19.1084         -17.8314     -9.9507    -19.1467
          3      -3.1997    -17.4710    -95.4539          -2.9824    -17.4742    -84.2151
          (     -42.5273     98.9369     -0.4914 ) (     -31.1383     99.9285     -0.4674 )
    8     1    -111.4844    -27.3051     -4.4045         -99.1862    -27.8471     -4.1871
          2     -25.5733      0.7501      2.5336         -26.0910     11.3799      2.4953
          3       0.3539      0.1007     43.1418           0.5712      0.0976     54.3807
          (     -22.5308    160.6598     -0.5437 ) (     -11.1419    159.8970     -0.5380 )
    9     1      35.7543    -19.5711    -26.3797          48.0526    -20.1132    -26.1623
          2     -22.7181     56.6166     34.7967         -23.2358     67.2464     34.7584
          3     -16.5566     40.2304     21.0796         -16.3394     40.2272     32.3184
          (      37.8168     99.2379      0.4580 ) (      49.2058     99.2431      0.4562 )
   10     1     -17.2529     34.6684    -36.7612          -4.9546     34.1263    -36.5438
          2      36.1916     13.7981    -39.2166          35.6739     24.4280    -39.2549
          3     -27.6253    -43.3916      2.6240         -27.4080    -43.3947     13.8628
          (      -0.2769    117.0050      0.8491 ) (      11.1121    115.3486      0.8722 )
   11     1      51.3254    -25.0908     21.9874          63.6237    -25.6329     22.2048
          2     -29.2854     66.4230    -41.8401         -29.8031     77.0529    -41.8784
          3      20.3681    -35.1601     28.2019          20.5854    -35.1633     39.4408
          (      48.6501    106.3299      0.4766 ) (      60.0391    106.9305      0.4746 )
   12     1      -9.7219     33.2974     30.0892           2.5764     32.7553     30.3066
          2      34.3158     27.8279     21.7155          33.7981     38.4578     21.6772
          3      26.3313     33.8168      8.0495          26.5485     33.8136     19.2883
          (       8.7185    105.2038      0.5661 ) (      20.1075    104.0133      0.5797 )
   13     1     138.7729      5.0847     -3.1299         151.0712      4.5426     -2.9124
          2       8.2513     31.8441      7.6909           7.7336     42.4739      7.6526
          3      -2.1993     13.1292    -12.0811          -1.9821     13.1260     -0.8423
          (      52.8453    153.7457      0.3706 ) (      64.2343    154.7364      0.3814 )
   14     1     -53.4026     22.1819      0.4914         -41.1043     21.6398      0.7089
          2      33.5232     56.1362    -18.6627          33.0055     66.7661    -18.7011
          3      -5.6605     -9.4610     80.4851          -5.4432     -9.4641     91.7239
          (      27.7396    148.5239     -0.5478 ) (      39.1286    147.1180     -0.5386 )
   15     1      22.1805    -49.3685    -10.7351          34.4788    -49.9106    -10.5177
          2     -48.1926     69.3451     30.0772         -48.7103     79.9749     30.0389
          3     -14.8452     31.0017     55.8988         -14.6280     30.9985     67.1376
          (      49.1415    126.3178      0.2408 ) (      60.5304    126.4369      0.2367 )
   16     1      10.6445     47.7719     11.6859          22.9428     47.2299     11.9034
          2      43.2530     11.8424    -56.4998          42.7353     22.4723    -56.5381
          3      -2.4258    -48.7528     11.3498          -2.2085    -48.7560     22.5886
          (      11.2789    139.2721     -0.0915 ) (      22.6679    138.5727     -0.1064 )
   17     1     -31.5625    -39.9832    -10.1299         -19.2643    -40.5253     -9.9125
          2     -51.6646     12.6292    -56.1980         -52.1823     23.2590    -56.2363
          3       7.2987    -58.9532      0.9840           7.5160    -58.9564     12.2229
          (      -5.9831    153.1526      0.1991 ) (       5.4059    153.3807      0.1929 )
   18     1      22.4513     55.4986     -4.8234          34.7496     54.9566     -4.6060
          2      54.0136     52.6035     25.1154          53.4959     63.2334     25.0771
          3     -10.3138     27.6565     54.4234         -10.0966     27.6533     65.6622
          (      43.1594    126.1945     -0.2646 ) (      54.5484    124.8234     -0.2631 )
   19     1      99.5254      4.7462     -4.8798         111.8237      4.2041     -4.6624
          2      -7.4928    -17.2398    -30.6981          -8.0105     -6.6100    -30.7364
          3      -9.5000    -35.2656     -2.5859          -9.2827    -35.2687      8.6529
          (      26.5666    143.9529      0.0623 ) (      37.9555    145.3805      0.0680 )
   20     1     -24.7372     22.4287     -9.9001         -12.4389     21.8866     -9.6827
          2      25.5413      3.6761     -0.4082          25.0236     14.3059     -0.4465
          3      -9.4188     -6.5860     83.8804          -9.2016     -6.5892     95.1192
          (      20.9398    123.9140      0.1087 ) (      32.3287    122.7453      0.1290 )
   21     1     -44.8473    -39.8460      3.5230         -32.5490    -40.3880      3.7405
          2     -41.3921     -3.8229     32.8640         -41.9098      6.8069     32.8257
          3      -0.6413     10.7009      4.0851          -0.4241     10.6977     15.3239
          (     -14.8617    104.8594     -0.2715 ) (      -3.4727    104.8800     -0.2799 )
   22     1      12.4848     45.1965    -14.5928          24.7831     44.6544    -14.3753
          2      39.7455     61.3194    -25.8283          39.2278     71.9492    -25.8667
          3     -14.4604    -27.4722     54.4932         -14.2431    -27.4754     65.7320
          (      42.7658    116.4552      0.1733 ) (      54.1548    114.8134      0.1818 )
   23     1      42.9960    -37.9771     14.3668          55.2943    -38.5192     14.5843
          2     -31.1844     79.1357    -32.0537         -31.7021     89.7655    -32.0920
          3       7.5527    -29.5117     52.7397           7.7699    -29.5148     63.9785
          (      58.2905     96.4198      0.6107 ) (      69.6794     96.7387      0.6081 )
   24     1       8.8040     73.3121      3.8417          21.1023     72.7700      4.0591
          2      55.2998     64.9572     66.2690          54.7821     75.5870     66.2307
          3      14.1836     57.4278     44.4928          14.4008     57.4246     55.7317
          (      39.4180    185.2216      0.3088 ) (      50.8070    183.9495      0.3130 )
   25     1      87.8554    -11.8771    -16.0761         100.1537    -12.4192    -15.8586
          2     -15.6281     19.6691    -44.2024         -16.1459     30.2989    -44.2407
          3     -14.9403    -34.7289    -12.1474         -14.7230    -34.7321     -0.9085
          (      31.7924    133.3096     -0.3232 ) (      43.1814    134.6533     -0.3065 )
   26     1     -52.5819     13.8325    -11.6471         -40.2837     13.2905    -11.4297
          2      33.0164     44.5035    -10.5543          32.4987     55.1333    -10.5926
          3      -5.3033     -4.4743     68.3945          -5.0861     -4.4775     79.6333
          (      20.1053    130.7634     -0.5968 ) (      31.4943    129.3947     -0.5850 )
   27     1     -16.8429    -46.4644     -7.9990          -4.5446    -47.0064     -7.7815
          2     -47.3166    -17.4086     44.9079         -47.8343     -6.7787     44.8696
          3      -8.0773     33.6230      0.5284          -7.8601     33.6199     11.7672
          (     -11.2410    124.9083      0.0811 ) (       0.1480    125.6450      0.0666 )
   28     1     -37.4352     51.4103     10.5942         -25.1369     50.8682     10.8116
          2      52.8608     19.5162    -32.6533          52.3430     30.1461    -32.6916
          3       0.9936    -36.2601     41.8364           1.2109    -36.2633     53.0752
          (       7.9725    147.7485     -0.2895 ) (      19.3615    146.3586     -0.2892 )
   29     1      21.6781    -38.7705      2.1382          33.9763    -39.3126      2.3556
          2     -32.6087     56.9449    -41.5179         -33.1264     67.5747    -41.5562
          3       0.6858    -41.6956     44.9858           0.9030    -41.6988     56.2246
          (      41.2029    114.1058      0.2603 ) (      52.5919    114.3591      0.2534 )
   30     1     -17.9681     41.3363    -27.0119          -5.6699     40.7942    -26.7944
          2      34.5632     -8.6628     34.5393          34.0454      1.9671     34.5010
          3     -19.5865     36.6826     -4.3236         -19.3692     36.6794      6.9152
          (     -10.3182    108.0663     -0.6250 ) (       1.0708    106.9130     -0.6335 )
   31     1      85.2362     13.3054    -14.4720          97.5345     12.7633    -14.2546
          2      10.6537    -33.3341     24.6121          10.1359    -22.7042     24.5738
          3     -11.6238      9.7473     -8.4768         -11.4065      9.7442      2.7620
          (      14.4751    132.0462      0.3315 ) (      25.8641    133.2410      0.3354 )
   32     1     -25.2482     18.3650    -12.3362         -12.9500     17.8230    -12.1188
          2      16.3331     12.4585     -2.6657          15.8154     23.0884     -2.7040
          3     -17.6034     -9.4494     94.0909         -17.3862     -9.4526    105.3298
          (      27.1004    129.8676      0.2177 ) (      38.4894    128.5810      0.2404 )
   33     1      32.0915    -37.7264    -17.4933          44.3898    -38.2684    -17.2759
          2     -48.0728     70.2989     22.8332         -48.5905     80.9287     22.7949
          3     -21.6128     21.7875     59.5002         -21.3956     21.7844     70.7390
          (      53.9635    110.1700      0.2705 ) (      65.3525    110.2258      0.2720 )
   34     1      -1.1139     37.2756     13.1968          11.1844     36.7335     13.4142
          2      23.9259     -7.1925    -52.0552          23.4082      3.4374    -52.0935
          3      15.8158    -55.3979     -8.6253          16.0331    -55.4010      2.6136
          (      -5.6439    124.5586     -0.3632 ) (       5.7451    123.9952     -0.3835 )
   35     1     -59.0497     -8.6245    -32.2732         -46.7514     -9.1665    -32.0558
          2     -18.2049    -31.3556    -15.7141         -18.7226    -20.7258    -15.7524
          3     -26.2813    -15.2595    -23.8105         -26.0640    -15.2627    -12.5717
          (     -38.0719     77.9004     -0.4537 ) (     -26.6830     77.3000     -0.4576 )
   36     1       4.3888     50.9305      5.6314          16.6871     50.3885      5.8488
          2      54.7145     58.7194      9.4510          54.1968     69.3493      9.4127
          3       4.8231     14.2709     47.0030           5.0403     14.2677     58.2418
          (      36.7038    122.3187     -0.1682 ) (      48.0927    120.7002     -0.1644 )
   37     1    1145.0662     -1.7762     -2.7613        1157.3644     -2.3183     -2.5439
          2      -3.5615   1138.3151     14.3577          -4.0792   1148.9449     14.3194
          3       2.0772     16.0372   1122.0977           2.2945     16.0340   1133.3365
          (    1135.1596     36.0474     -0.6977 ) (    1146.5486     36.6393     -0.6923 )
   38     1    1123.0417    -24.3778     -4.0982        1135.3400    -24.9199     -3.8807
          2     -20.6085   1136.5259      2.4739         -21.1262   1147.1557      2.4356
          3      -9.2412     -0.1543   1147.4100          -9.0239     -0.1575   1158.6488
          (    1135.6592     50.3915     -0.5583 ) (    1147.0482     50.7196     -0.5536 )
   39     1    1149.1100     -2.7865      2.7215        1161.4083     -3.3285      2.9390
          2      -2.8378   1139.2595    -20.6483          -3.3556   1149.8893    -20.6866
          3       2.6046    -17.2617   1124.3266           2.8219    -17.2649   1135.5654
          (    1137.5654     43.3475     -0.6203 ) (    1148.9543     44.2312     -0.5968 )
   40     1    1121.4687    -22.6810      6.5633        1133.7670    -23.2231      6.7807
          2     -18.3319   1132.2512     -4.8638         -18.8496   1142.8810     -4.9021
          3       6.1110     -7.1308   1145.9581           6.3283     -7.1339   1157.1969
          (    1133.2260     50.1009     -0.3074 ) (    1144.6150     50.6814     -0.2983 )
   41     1    2952.9038    112.0694     39.6678        2965.2020    111.5274     39.8852
          2     140.4318   3323.5075   -250.1422         139.9141   3334.1374   -250.1805
          3      36.7359   -243.0752   3550.6797          36.9532   -243.0783   3561.9185
          (    3275.6970    818.0111      0.1883 ) (    3287.0860    816.7383      0.1906 )
   42     1    3456.4636   -395.4634    -34.2703        3468.7619   -396.0055    -34.0528
          2    -415.5171   3136.0806    115.4896        -416.0348   3146.7104    115.4513
          3      13.2381    128.1923   2950.6999          13.4554    128.1891   2961.9387
          (    3181.0814    941.3346      0.5619 ) (    3192.4703    942.8311      0.5615 )
   43     1    2981.1559     -7.4258      4.0988        2993.4542     -7.9679      4.3162
          2       5.5263   2922.5123     98.6342           5.0086   2933.1421     98.5959
          3       2.1279    103.0630   2865.8322           2.3452    103.0598   2877.0711
          (    2923.1668    209.6294     -0.8296 ) (    2934.5558    209.4141     -0.8441 )
   44     1    2989.3988     -3.0739     -4.6955        3001.6971     -3.6160     -4.4780
          2       6.1462   2930.6861   -113.6202           5.6285   2941.3160   -113.6585
          3       0.1280   -108.3205   2860.7342           0.3453   -108.3236   2871.9730
          (    2926.9397    232.9998     -0.8005 ) (    2938.3287    232.7595     -0.8143 )
   45     1    2889.9700   -107.4791      2.8750        2902.2682   -108.0212      3.0925
          2     -99.7494   2914.2995      7.6798        -100.2672   2924.9294      7.6415
          3       3.6896      1.4065   3000.1381           3.9069      1.4033   3011.3769
          (    2934.8025    209.0294     -0.9365 ) (    2946.1915    209.8253     -0.9321 )
   46     1    2880.5156    126.9690     -5.1042        2892.8139    126.4269     -4.8867
          2      88.3853   2903.8437      6.0040          87.8676   2914.4735      5.9657
          3       2.4300      4.3939   2965.6340           2.6473      4.3908   2976.8728
          (    2916.6644    216.9768     -0.6751 ) (    2928.0534    215.7643     -0.6764 )
   47     1    2986.4228    -16.0888     13.0444        2998.7211    -16.6308     13.2618
          2     -11.4983   2927.1529     94.0220         -12.0161   2937.7828     93.9837
          3       0.8464     94.9203   2869.8549           1.0636     94.9171   2881.0937
          (    2927.8102    202.0398     -0.8322 ) (    2939.1992    202.4779     -0.8361 )
   48     1    2993.5656    -14.0351     -7.5495        3005.8638    -14.5772     -7.3320
          2     -12.0415   2942.1091   -102.9435         -12.5593   2952.7389   -102.9819
          3      -3.2441    -91.6751   2887.5317          -3.0268    -91.6783   2898.7705
          (    2941.0688    205.0902     -0.7486 ) (    2952.4578    205.4249     -0.7544 )
   49     1    2843.1525    -78.0367      8.4825        2855.4507    -78.5788      8.6999
          2     -87.9108   2921.3763     -7.3651         -88.4285   2932.0061     -7.4034
          3      -0.3272     -0.1048   2996.3426          -0.1099     -0.1079   3007.5814
          (    2920.2904    207.0374     -0.7607 ) (    2931.6794    207.0255     -0.7625 )
   50     1    2813.8496     69.7934     -6.3451        2826.1479     69.2513     -6.1277
          2      82.1323   2893.3332     -6.2341          81.6146   2903.9631     -6.2724
          3      -3.7618    -11.0062   2986.0748          -3.5446    -11.0094   2997.3136
          (    2897.7525    220.2600     -0.5383 ) (    2909.1415    219.1189     -0.5313 )
   51     1    2988.7120    -12.9022      3.4605        3001.0102    -13.4442      3.6779
          2       5.1053   2936.7375     87.7423           4.5876   2947.3673     87.7040
          3       1.2656     92.9753   2887.9953           1.4829     92.9721   2899.2341
          (    2937.8149    187.4403     -0.8138 ) (    2949.2039    187.3456     -0.8279 )
   52     1    3003.5650    -14.6663    -11.8312        3015.8633    -15.2084    -11.6137
          2     -15.3247   2938.7653    -96.1951         -15.8424   2949.3952    -96.2334
          3       1.3912    -86.5040   2864.0346           1.6085    -86.5072   2875.2734
          (    2935.4550    210.0849     -0.8142 ) (    2946.8440    211.3465     -0.8020 )
   53     1    2853.0181    -92.5480     -9.7612        2865.3164    -93.0900     -9.5438
          2     -93.1535   2920.0071     14.6751         -93.6712   2930.6370     14.6368
          3      -9.6134      3.1551   2982.3030          -9.3961      3.1519   2993.5418
          (    2918.4427    208.9591     -0.7523 ) (    2929.8317    209.0663     -0.7543 )
   54     1    2822.7121     74.2644     11.0919        2835.0103     73.7223     11.3093
          2      85.5089   2909.4104      1.1080          84.9912   2920.0403      1.0697
          3      -2.4962      2.6521   2994.2100          -2.2789      2.6489   3005.4488
          (    2908.7775    219.4930     -0.6532 ) (    2920.1665    218.4292     -0.6453 )
   55     1    7933.4012    273.9880    187.7647        7945.6995    273.4460    187.9821
          2     308.8405   8352.5177    397.2470         308.3228   8363.1475    397.2087
          3     216.7694    420.9303   8217.0777         216.9867    420.9271   8228.3166
          (    8167.6655   1053.8060      0.8139 ) (    8179.0545   1052.2961      0.8164 )
   56     1    8415.0501    474.9448    147.7710        8427.3484    474.4028    147.9884
          2     415.8026   8428.6587    147.6338         415.2849   8439.2885    147.5955
          3     108.3290    134.5220   8079.3639         108.5463    134.5189   8090.6027
          (    8307.6909    935.3896      0.8690 ) (    8319.0799    934.3936      0.8706 )
   57     1    8002.9778    -70.3056    -49.1257        8015.2761    -70.8476    -48.9083
          2     -85.1457   7935.2436    101.9044         -85.6634   7945.8734    101.8661
          3     -94.3848    -29.1576   9180.6895         -94.1675    -29.1607   9191.9284
          (    8372.9703   1302.1308      0.7481 ) (    8384.3593   1302.6985      0.7457 )
   58     1    8011.1869    -33.0996     81.4658        8023.4852    -33.6416     81.6832
          2     -79.1492   7861.2517    -42.0528         -79.6669   7871.8815    -42.0911
          3     108.2933     39.5138   9167.0478         108.5106     39.5106   9178.2866
          (    8346.4954   1332.8850      0.7287 ) (    8357.8844   1333.6882      0.7259 )
   59     1    9296.7507   -162.9420     -9.8392        9309.0490   -163.4840     -9.6218
          2    -128.7655   9326.1255   -113.5391        -129.2832   9336.7554   -113.5775
          3     -19.3554    -92.8702   9265.9413         -19.1382    -92.8734   9277.1802
          (    9296.2725    363.4140      0.0485 ) (    9307.6615    364.1582      0.0489 )
   60     1    9508.4146    -71.7257    132.4286        9520.7129    -72.2678    132.6460
          2     -86.6901   9379.7342     13.9872         -87.2078   9390.3641     13.9489
          3     127.0203      7.4739   9461.0732         127.2376      7.4707   9472.3120
          (    9449.7407    326.8635      0.2890 ) (    9461.1297    328.2824      0.2903 )
```

The susceptibility's mean is -555.0. For a cell of 846.1 Å³ that is -1.089×10⁻⁶ by volume, so the sample's own field adds −(8π/3) × (-1.089) = 9.12 ppm. Atom 1's tensor without that term has the diagonal 35.23, 45.51, -49.82, whose mean is 10.31. With the term, and averaged over like atoms, O1 has 19.43 ppm. Like atoms differ by at most 0.00 ppm before they are averaged.

| Site | σ₁₁ | σ₂₂ | σ₃₃ | Isotropic |
| --- | --- | --- | --- | --- |
| O1 | -42.9 | 47.2 | 53.9 | 19.4 |
| O2 | -52.8 | -13.6 | 88.4 | 7.3 |
| O3 | -35.7 | 9.0 | 120.5 | 31.3 |
| O4 | -51.6 | 8.1 | 53.2 | 3.2 |
| O5 | -70.8 | 5.0 | 119.3 | 17.9 |
| O6 | -39.5 | 36.6 | 44.0 | 13.7 |
| O7 | -91.0 | -17.8 | 8.6 | -33.4 |
| O8 | -107.8 | 15.2 | 52.4 | -13.4 |
| O9 | 4.9 | 31.8 | 104.1 | 46.9 |
| O10 | -32.2 | -24.6 | 83.4 | 8.8 |
| O11 | 12.9 | 40.9 | 119.6 | 57.8 |
| O12 | -24.2 | -2.2 | 79.9 | 17.8 |
| O13 | -5.4 | 42.3 | 149.1 | 62.0 |
| O14 | -50.1 | 63.3 | 97.4 | 36.9 |
| O15 | 0.0 | 48.3 | 126.4 | 58.3 |
| O16 | -51.4 | 25.3 | 87.3 | 20.4 |
| O17 | -68.6 | -6.7 | 84.7 | 3.1 |
| O18 | -15.8 | 63.4 | 109.2 | 52.3 |
| O19 | -35.3 | 32.5 | 109.9 | 35.7 |
| O20 | -28.9 | 24.8 | 94.3 | 30.1 |
| O21 | -63.1 | 4.1 | 41.8 | -5.7 |
| O22 | -2.2 | 45.0 | 112.9 | 51.9 |
| O23 | 28.8 | 47.9 | 125.5 | 67.4 |
| O24 | -34.0 | 29.5 | 150.2 | 48.5 |
| O25 | -33.2 | 54.7 | 101.2 | 40.9 |
| O26 | -48.3 | 54.5 | 81.5 | 29.2 |
| O27 | -63.5 | -4.9 | 62.1 | -2.1 |
| O28 | -63.3 | 31.3 | 83.3 | 17.1 |
| O29 | -2.0 | 40.7 | 112.3 | 50.3 |
| O30 | -66.1 | 21.5 | 41.0 | -1.2 |
| O31 | -35.6 | 8.8 | 97.6 | 23.6 |
| O32 | -23.1 | 25.9 | 105.9 | 36.2 |
| O33 | 12.9 | 53.2 | 123.1 | 63.1 |
| O34 | -66.4 | 19.2 | 57.6 | 3.5 |
| O35 | -73.5 | -17.3 | 4.0 | -28.9 |
| O36 | -18.0 | 52.6 | 102.9 | 45.8 |
| K1 | 1121.9 | 1152.7 | 1158.3 | 1144.3 |
| K2 | 1114.7 | 1154.2 | 1165.4 | 1144.8 |
| K3 | 1120.3 | 1155.5 | 1164.3 | 1146.7 |
| K4 | 1114.5 | 1147.5 | 1165.1 | 1142.4 |
| Ag1 | 2902.3 | 3233.0 | 3719.3 | 3284.8 |
| Ag2 | 2807.1 | 3013.8 | 3749.7 | 3190.2 |
| Sb1 | 2798.2 | 2991.1 | 3007.6 | 2932.3 |
| Sb2 | 2788.2 | 2999.1 | 3020.9 | 2936.1 |
| Sb3 | 2806.4 | 3009.3 | 3016.1 | 2943.9 |
| Sb4 | 2793.4 | 2974.6 | 3009.4 | 2925.8 |
| Sb5 | 2807.6 | 2993.3 | 3009.9 | 2936.9 |
| Sb6 | 2821.8 | 3001.8 | 3027.0 | 2950.2 |
| Sb7 | 2799.6 | 2981.9 | 3006.8 | 2929.4 |
| Sb8 | 2777.7 | 2945.7 | 2997.2 | 2906.9 |
| Sb9 | 2827.5 | 2998.5 | 3014.8 | 2946.9 |
| Sb10 | 2810.8 | 3001.2 | 3021.8 | 2944.6 |
| Sb11 | 2796.7 | 2980.1 | 3005.8 | 2927.6 |
| Sb12 | 2785.0 | 2964.9 | 3003.8 | 2917.9 |
| Hg1 | 7793.6 | 7890.6 | 8846.2 | 8176.8 |
| Hg2 | 7985.0 | 8045.8 | 8919.6 | 8316.8 |
| Hg3 | 7892.7 | 8058.1 | 9195.5 | 8382.1 |
| Hg4 | 7850.1 | 8032.7 | 9184.0 | 8355.6 |
| Tl1 | 9126.3 | 9299.6 | 9490.3 | 9305.4 |
| Tl2 | 9310.7 | 9427.1 | 9638.8 | 9458.9 |

The coarser mesh makes the crystal repeat after at least 10.4 Å, with 2 k-points. On it r²SCAN-L's least direct gap is 2.00 eV. VASP's susceptibility, in 10⁻⁶ cm³ per mole of cells, and its tensors, in ppm, are:

```
Approximate magnetic susceptibility, vGv (10^-6 cm^3/mole)
     1       -548.732668         29.598515        -12.424921
     2         30.984809       -505.392832          0.771216
     3        -12.764785         -0.323092       -488.278348

CSA tensor (J. Mason, Solid State Nucl. Magn. Reson. 2, 285 (1993))
  for chemical shielding  (including the isotropic core contribution)
  BDIR labels direction of applied magnetic field (i.e. B0)
  For BDIR==1, B0 along x-axis, etc.
  Induced field listed along cartesian directions for each BDIR
 ------------------------------------------------------------------------------------------
                 EXCLUDING G=0 CONTRIBUTION              INCLUDING G=0 CONTRIBUTION
 ------------------------------------------------------------------------------------------
  ion  BDIR            X           Y           Z                X           Y           Z
          (   iso_shield        span        skew ) (   iso_shield        span        skew )
 ------------------------------------------------------------------------------------------
    1     1      22.5608      7.8891    -13.6870          34.0969      7.3019    -13.4874
          2      12.2835     41.6693    -16.7375          11.6182     52.2927    -16.8119
          3      -8.6475     -4.6420    -64.0513          -8.4112     -4.6265    -53.7093
          (       0.0596    114.1246     -0.4881 ) (      10.8935    114.0258     -0.5144 )
    2     1     -66.3601      0.9875    -15.4010         -54.8240      0.4003    -15.2015
          2     -16.1333    -21.2427     -8.4133         -16.7986    -10.6193     -8.4877
          3      -7.6916      1.1993     45.1391          -7.4553      1.2148     55.4810
          (     -14.1546    115.2966      0.1533 ) (      -3.3207    114.2759      0.1539 )
    3     1     -13.4266    -44.8340     -0.9945          -1.8904    -45.4213     -0.7949
          2     -40.3364     43.7810     61.9769         -41.0017     54.4045     61.9024
          3      -2.1730     71.8678    -44.5028          -1.9367     71.8833    -34.1608
          (      -4.7161    179.7876      0.2852 ) (       6.1178    180.4993      0.2767 )
    4     1     -41.5244     54.0933     66.7055         -29.9883     53.5061     66.9051
          2       8.2459    -12.5889    -19.6147           7.5806     -1.9654    -19.6892
          3      20.6677    -51.0450    -55.6997          20.9039    -51.0294    -45.3577
          (     -36.6043    123.8232     -0.7803 ) (     -25.7705    123.2178     -0.7948 )
    5     1     -34.8359    -32.7723     23.1081         -23.2998    -33.3595     23.3077
          2     -34.0023     27.3950    -68.4973         -34.6677     38.0184    -68.5717
          3      11.5573    -81.1771   -126.8875          11.7935    -81.1615   -116.5456
          (     -44.7762    228.3232      0.0422 ) (     -33.9423    229.0894      0.0398 )
    6     1     -51.0137     55.1281    -67.8921         -39.4776     54.5409    -67.6925
          2      39.9364      8.9998     25.4490          39.2710     19.6232     25.3745
          3     -51.4470     35.6968    -49.3057         -51.2108     35.7124    -38.9638
          (     -30.4399    167.0218     -0.6385 ) (     -19.6060    165.8749     -0.6414 )
    7     1     -33.1760     -1.3389     20.3585         -21.6398     -1.9261     20.5580
          2      -9.2427    -24.4369    -29.1762          -9.9080    -13.8135    -29.2507
          3      -3.2077    -34.4650   -121.3291          -2.9715    -34.4494   -110.9872
          (     -59.6473    119.1298     -0.6090 ) (     -48.8135    119.9570     -0.6084 )
    8     1    -147.6586    -40.2131     -6.4440        -136.1225    -40.8003     -6.2444
          2     -24.5590     -1.1570      6.8299         -25.2243      9.4664      6.7555
          3      18.7679      2.2171     18.4170          19.0042      2.2327     28.7590
          (     -43.4662    174.1981     -0.8340 ) (     -32.6324    173.3198     -0.8400 )
    9     1     -34.1175    -29.8501     11.3371         -22.5813    -30.4373     11.5367
          2     -22.8286     62.1805     27.4575         -23.4939     72.8039     27.3830
          3      34.2503     55.9670    -50.6061          34.4866     55.9826    -40.2641
          (      -7.5144    162.2234      0.1970 ) (       3.3195    162.6872      0.1863 )
   10     1     -98.7052     71.3058     31.2694         -87.1691     70.7185     31.4690
          2      15.8907      3.8661    -31.4445          15.2253     14.4895    -31.5189
          3       7.1319    -56.7828    -93.2376           7.3681    -56.7673    -82.8956
          (     -62.6922    172.0262      0.2443 ) (     -51.8584    171.3106      0.2406 )
   11     1     -36.7223    -33.3423    -38.0322         -25.1862    -33.9295    -37.8326
          2     -31.4731     63.3927    -33.9774         -32.1385     74.0162    -34.0518
          3     -37.8146    -37.6707    -68.2501         -37.5784    -37.6552    -57.9081
          (     -13.8599    184.3193     -0.0319 ) (      -3.0260    184.5515     -0.0320 )
   12     1     -77.3630     70.3133      8.0859         -65.8269     69.7261      8.2855
          2      25.6434     31.4981     15.1205          24.9781     42.1215     15.0460
          3      -5.3679     70.8402    -46.0872          -5.1316     70.8558    -35.7452
          (     -30.6507    164.7390      0.4738 ) (     -19.8169    163.2717      0.4878 )
   13     1     139.4951      0.4251      2.9652         151.0312     -0.1621      3.1648
          2       0.1978     31.6099      4.7061          -0.4675     42.2334      4.6316
          3       0.5744     21.5147     -2.5207           0.8106     21.5303      7.8213
          (      56.1948    146.5115      0.4123 ) (      67.0286    147.6722      0.4142 )
   14     1     -40.5780     27.1235     -9.3199         -29.0419     26.5362     -9.1203
          2      37.6147     60.5554    -26.4877          36.9493     71.1788    -26.5622
          3      -5.7011    -16.9936     72.2352          -5.4649    -16.9780     82.5771
          (      30.7375    144.1988     -0.3620 ) (      41.5713    142.7085     -0.3563 )
   15     1      25.8012    -62.7969     13.2682          37.3374    -63.3841     13.4677
          2     -49.9955     73.5920     24.8698         -50.6608     84.2155     24.7953
          3       8.2491     32.1487     47.4061           8.4854     32.1643     57.7480
          (      48.9331    136.7635     -0.0606 ) (      59.7670    137.5522     -0.0587 )
   16     1     -37.4687     37.5112     20.1230         -25.9326     36.9240     20.3226
          2      40.3558     42.2837    -53.6140          39.6904     52.9071    -53.6884
          3      16.8202    -87.8729     -3.9430          17.0565    -87.8573      6.3990
          (       0.2907    183.1478      0.1686 ) (      11.1245    182.4216      0.1664 )
   17     1    -103.4575    -41.2975     -9.3177         -91.9214    -41.8847     -9.1181
          2     -55.0702     43.5546    -63.4099         -55.7356     54.1780    -63.4843
          3       5.0393    -87.8099    -32.8662           5.2755    -87.7943    -22.5242
          (     -30.9230    224.5297      0.4487 ) (     -20.0892    224.4502      0.4509 )
   18     1     -20.6479     55.5796    -51.3116          -9.1118     54.9924    -51.1120
          2      62.4777     62.3138     14.8615          61.8123     72.9372     14.7870
          3     -59.8898     24.9712     17.2010         -59.6536     24.9868     27.5429
          (      19.6223    179.1196     -0.5030 ) (      30.4561    177.7503     -0.5022 )
   19     1      92.5423      4.9951      6.6284         104.0785      4.4079      6.8280
          2      -7.4571      1.8713    -30.4032          -8.1225     12.4948    -30.4776
          3      -4.3964    -57.3367     14.7620          -4.1602    -57.3211     25.1039
          (      36.3919    128.6353     -0.3778 ) (      47.2257    129.7538     -0.3654 )
   20     1       0.0980     37.5380     -6.4097          11.6341     36.9507     -6.2101
          2      20.6184      7.9979     -2.0147          19.9531     18.6213     -2.0892
          3      -8.8285      0.4789     71.7192          -8.5922      0.4944     82.0611
          (      26.6050     98.3719     -0.1829 ) (      37.4389     96.8932     -0.1730 )
   21     1     -89.5492    -39.0283     -2.0991         -78.0131    -39.6155     -1.8995
          2     -40.4100     -2.9277     24.3278         -41.0754      7.6957     24.2533
          3      17.6899     17.0397    -47.3083          17.9262     17.0553    -36.9663
          (     -46.5951    125.5548      0.0326 ) (     -35.7612    125.7681      0.0365 )
   22     1     -13.7936     40.7747    -14.3022          -2.2575     40.1875    -14.1026
          2      30.7524     60.5906    -18.9337          30.0870     71.2140    -19.0082
          3     -13.0342    -25.7756     50.9041         -12.7980    -25.7601     61.2460
          (      32.5670    119.9628     -0.0521 ) (      43.4008    118.3716     -0.0412 )
   23     1      37.1208    -40.7031     28.5270          48.6569    -41.2904     28.7266
          2     -32.8743     73.9160    -28.9747         -33.5397     84.5394    -29.0492
          3      14.2376    -25.8842     56.4615          14.4739    -25.8687     66.8034
          (      55.8327    102.6995      0.5491 ) (      66.6666    103.2724      0.5573 )
   24     1     -12.6340     69.1611     14.7333          -1.0979     68.5739     14.9328
          2      49.5843     59.6900     64.1702          48.9189     70.3134     64.0957
          3      13.4641     58.9741     28.4635          13.7003     58.9896     38.8055
          (      25.1732    181.6971      0.4581 ) (      36.0070    180.2953      0.4698 )
   25     1      83.6212     -2.5750     -7.3147          95.1574     -3.1623     -7.1151
          2     -13.3625     45.4417    -47.2143         -14.0278     56.0651    -47.2888
          3     -11.6516    -51.0833      6.9492         -11.4153    -51.0677     17.2911
          (      45.3374    113.1739     -0.8853 ) (      56.1712    114.5845     -0.8613 )
   26     1     -42.2213     20.3001    -21.4954         -30.6852     19.7129    -21.2958
          2      27.7305     45.2206     -5.0800          27.0651     55.8441     -5.1544
          3     -15.6151     -1.5782     73.1764         -15.3789     -1.5626     83.5184
          (      25.3919    128.5937     -0.5534 ) (      36.2257    127.0659     -0.5503 )
   27     1     -59.7733    -65.2216    -26.3114         -48.2372    -65.8088    -26.1118
          2     -42.7996      0.0881     30.1716         -43.4650     10.7116     30.0971
          3       9.7646     53.8564    -24.1336          10.0009     53.8720    -13.7916
          (     -27.9396    148.4167      0.2864 ) (     -17.1058    148.8799      0.2835 )
   28     1     -66.3601     64.2080     50.0283         -54.8240     63.6207     50.2279
          2      52.1119     21.7778    -29.3907          51.4465     32.4012    -29.4651
          3      41.2320    -27.0665     10.2587          41.4682    -27.0509     20.6007
          (     -11.4412    169.4056     -0.7602 ) (      -0.6074    168.2231     -0.7637 )
   29     1      -0.4810    -48.8303     -9.9904          11.0551    -49.4176     -9.7908
          2     -32.6800     52.3819    -37.8517         -33.3454     63.0054    -37.9261
          3      -9.3928    -40.6323     37.7301          -9.1566    -40.6167     48.0721
          (      29.8770    127.1011     -0.0279 ) (      40.7108    127.4180     -0.0263 )
   30     1     -51.2008     42.7969    -24.9579         -39.6647     42.2096    -24.7583
          2      28.7511    -16.0656     26.0358          28.0857     -5.4421     25.9614
          3     -41.5122     62.9704     -9.2539         -41.2759     62.9860      1.0880
          (     -25.5068    135.1451     -0.4481 ) (     -14.6729    133.9886     -0.4435 )
   31     1      85.5802      0.3967    -13.0613          97.1164     -0.1905    -12.8617
          2       2.3575    -18.1455     27.3415           1.6921     -7.5220     27.2670
          3       8.0494      2.0034     22.0200           8.2856      2.0190     32.3620
          (      29.8183    108.6597      0.0849 ) (      40.6521    109.5370      0.0973 )
   32     1      13.9328     25.9462      2.3899          25.4689     25.3590      2.5895
          2      16.1375     23.0313    -17.5201          15.4721     33.6547    -17.5946
          3      -6.9213    -20.3884     94.4856          -6.6851    -20.3729    104.8276
          (      43.8166    104.0106      0.2327 ) (      54.6504    102.6308      0.2461 )
   33     1      49.9630    -42.0177    -21.5981          61.4992    -42.6050    -21.3985
          2     -50.3049     84.6486     13.2974         -50.9703     95.2720     13.2230
          3     -20.7122     14.6713     63.4840         -20.4759     14.6869     73.8260
          (      66.0319    109.7697      0.2588 ) (      76.8657    110.2941      0.2685 )
   34     1     -37.6266     23.8106     30.7284         -26.0905     23.2234     30.9280
          2      16.0870     15.7386    -43.0855          15.4216     26.3620    -43.1600
          3      28.0180    -72.3562    -31.6064          28.2543    -72.3406    -21.2644
          (     -17.8315    147.5155     -0.0599 ) (      -6.9976    147.2010     -0.0646 )
   35     1     -97.2564     -6.5275    -26.1120         -85.7202     -7.1147    -25.9124
          2     -19.7004    -13.9356    -11.1648         -20.3658     -3.3122    -11.2393
          3     -33.4357    -23.2998    -67.2470         -33.1994    -23.2843    -56.9050
          (     -59.4797    110.8789     -0.2474 ) (     -48.6458    110.4366     -0.2433 )
   36     1     -11.7212     51.8019      9.4169          -0.1851     51.2146      9.6165
          2      54.2587     72.4236      2.4147          53.5934     83.0470      2.3402
          3       4.1213      1.4373     55.2980           4.3575      1.4529     65.6400
          (      38.6668    136.1918     -0.3617 ) (      49.5007    134.6879     -0.3551 )
   37     1    1135.0185     -4.9572     -0.6499        1146.5546     -5.5444     -0.4503
          2      -2.9034   1143.4015      5.7723          -3.5688   1154.0249      5.6978
          3       3.9346     10.0322   1122.5097           4.1708     10.0477   1132.8517
          (    1133.6432     27.5944     -0.1096 ) (    1144.4771     28.2837     -0.1513 )
   38     1    1117.3532    -29.2753     -2.2210        1128.8893    -29.8625     -2.0214
          2     -15.9491   1134.9575      4.0517         -16.6144   1145.5809      3.9772
          3      -7.3115     -5.8280   1146.0475          -7.0753     -5.8124   1156.3894
          (    1132.7860     49.7739     -0.7776 ) (    1143.6199     50.3944     -0.7486 )
   39     1    1131.8924     -7.6206     -0.0901        1143.4285     -8.2078      0.1095
          2      -3.9662   1140.6286    -20.3955          -4.6315   1151.2520    -20.4699
          3      -1.1254    -13.0848   1121.6044          -0.8892    -13.0693   1131.9464
          (    1131.3751     40.2415      0.0027 ) (    1142.2090     40.8321     -0.0209 )
   40     1    1106.9205    -31.3870     -1.7254        1118.4567    -31.9743     -1.5258
          2     -18.4346   1134.3360     -5.0969         -19.1000   1144.9594     -5.1714
          3       8.3834      3.9051   1143.9896           8.6197      3.9206   1154.3316
          (    1128.4154     57.8333     -0.7709 ) (    1139.2492     58.5083     -0.7383 )
   41     1    2817.8550    145.1762     51.4526        2829.3911    144.5890     51.6522
          2     149.1811   3326.8150   -244.2598         148.5158   3337.4384   -244.3342
          3      33.8365   -238.5200   3518.2514          34.0727   -238.5044   3528.5934
          (    3220.9738    922.5359      0.0175 ) (    3231.8076    921.2208      0.0190 )
   42     1    3431.8736   -408.5743    -64.4761        3443.4098   -409.1615    -64.2766
          2    -428.1102   3114.9751    117.8685        -428.7756   3125.5985    117.7940
          3      23.6226    153.6373   2820.2637          23.8588    153.6528   2830.6057
          (    3122.3708   1012.1791      0.6054 ) (    3133.2047   1013.6990      0.6055 )
   43     1    3024.7490    -16.1180      9.7249        3036.2851    -16.7053      9.9245
          2       5.4213   2916.6375     66.3975           4.7560   2927.2609     66.3230
          3      -0.7488    217.3368   3097.7512          -0.5126    217.3524   3108.0931
          (    3013.0459    336.8758     -0.1064 ) (    3023.8797    336.7217     -0.1131 )
   44     1    3044.4793    -16.7620    -11.5626        3056.0155    -17.3492    -11.3630
          2       3.9042   2919.7693    -95.0398           3.2389   2930.3927    -95.1142
          3      -3.3409   -224.9584   3093.3219          -3.1047   -224.9428   3103.6638
          (    3019.1902    364.4951     -0.2108 ) (    3030.0240    364.4278     -0.2171 )
   45     1    3103.7271   -232.5608      6.5421        3115.2633   -233.1480      6.7417
          2     -64.8468   2919.6132      5.4551         -65.5122   2930.2366      5.3806
          3       8.7128     -5.7828   3064.4950           8.9491     -5.7672   3074.8370
          (    3029.2785    350.2120     -0.2990 ) (    3040.1123    351.7781     -0.2933 )
   46     1    3109.6170    257.7263    -10.1441        3121.1531    257.1390     -9.9445
          2      47.9167   2897.5592     10.4419          47.2513   2908.1827     10.3674
          3       0.9922     -1.4882   3034.7703           1.2284     -1.4727   3045.1123
          (    3013.9822    372.1987     -0.1687 ) (    3024.8160    371.6820     -0.1650 )
   47     1    3049.0601    -25.2075     22.1452        3060.5962    -25.7948     22.3448
          2     -15.1434   2920.8147     67.5145         -15.8087   2931.4381     67.4400
          3       2.8056    234.0016   3114.0822           3.0418    234.0172   3124.4242
          (    3027.9857    360.7814     -0.1970 ) (    3038.8195    360.7114     -0.2040 )
   48     1    3074.5415    -23.6686    -14.0127        3086.0776    -24.2559    -13.8131
          2      -8.2033   2935.1189    -85.2292          -8.8686   2945.7423    -85.3036
          3      -6.7658   -224.5796   3164.4805          -6.5296   -224.5640   3174.8224
          (    3058.0469    387.1294     -0.1403 ) (    3068.8808    387.0711     -0.1464 )
   49     1    3106.3926   -197.9436     13.8702        3117.9287   -198.5309     14.0698
          2     -49.9466   2916.9972     -4.9686         -50.6120   2927.6206     -5.0431
          3       8.7616      0.0663   3057.6040           8.9978      0.0819   3067.9460
          (    3026.9979    313.1356     -0.2827 ) (    3037.8318    314.7135     -0.2764 )
   50     1    3042.3467    179.7131     -9.3917        3053.8829    179.1259     -9.1921
          2      48.2024   2885.7887     -1.2089          47.5370   2896.4121     -1.2834
          3       7.3945     -4.3469   3039.4868           7.6307     -4.3314   3049.8288
          (    2989.2074    276.6005     -0.5447 ) (    3000.0412    276.0786     -0.5406 )
   51     1    3051.4294    -23.0527      7.4505        3062.9655    -23.6399      7.6501
          2      -6.7673   2922.7275     54.8279          -7.4326   2933.3509     54.7535
          3       2.6973    220.9394   3162.6768           2.9336    220.9549   3173.0187
          (    3045.6112    366.8334     -0.0579 ) (    3056.4450    366.7077     -0.0645 )
   52     1    3063.6432    -31.6971    -21.1542        3075.1793    -32.2844    -20.9546
          2     -17.1004   2928.1998    -71.1503         -17.7658   2938.8232    -71.2248
          3      -1.4783   -215.4835   3092.7266          -1.2420   -215.4680   3103.0686
          (    3028.1899    333.7874     -0.3473 ) (    3039.0237    333.8132     -0.3541 )
   53     1    3116.9602   -214.8523    -21.2459        3128.4964   -215.4396    -21.0463
          2     -59.2146   2918.9030     11.8553         -59.8800   2929.5264     11.7808
          3     -10.4579     -3.2250   3044.6453         -10.2216     -3.2094   3054.9873
          (    3026.8362    339.9932     -0.1418 ) (    3037.6700    341.4771     -0.1374 )
   54     1    3060.6964    184.0319     14.8967        3072.2325    183.4447     15.0963
          2      51.1170   2897.5648      1.5603          50.4516   2908.1882      1.4859
          3      -8.2915      0.8570   3049.9748          -8.0553      0.8726   3060.3168
          (    3002.7453    286.3627     -0.4930 ) (    3013.5792    285.8747     -0.4886 )
   55     1    7760.1399    325.8414    231.6678        7771.6760    325.2541    231.8674
          2     311.1639   8335.6305    416.3739         310.4986   8346.2540    416.2994
          3     209.3218    403.4902   8111.2814         209.5580    403.5057   8121.6234
          (    8069.0173   1179.7314      0.6842 ) (    8079.8511   1178.3707      0.6862 )
   56     1    8245.8269    428.5756     85.2620        8257.3630    427.9883     85.4616
          2     393.8749   8437.3816    151.3744         393.2095   8448.0051    151.2999
          3     121.4884    200.5104   7874.1291         121.7246    200.5259   7884.4710
          (    8185.7792    985.2035      0.7871 ) (    8196.6130    985.1385      0.7847 )
   57     1    7930.9521    -96.8386    -56.1658        7942.4882    -97.4259    -55.9663
          2    -105.9760   7977.9638    103.7791        -106.6413   7988.5873    103.7046
          3    -192.0663    -82.6708   9142.5895        -191.8301    -82.6552   9152.9315
          (    8350.5018   1311.6690      0.6825 ) (    8361.3356   1311.3544      0.6810 )
   58     1    7920.8525    -62.8091     77.4842        7932.3887    -63.3963     77.6838
          2     -66.3782   7897.8273    -42.0923         -67.0436   7908.4507    -42.1668
          3     206.5184     22.7836   9108.7519         206.7547     22.7991   9119.0939
          (    8309.1439   1287.9782      0.8040 ) (    8319.9778   1287.9820      0.8021 )
   59     1    9261.0881   -135.4414    -40.8857        9272.6243   -136.0286    -40.6861
          2    -107.8827   9363.0362   -128.2862        -108.5481   9373.6596   -128.3607
          3     -37.5357    -80.4421   9216.6967         -37.2994    -80.4266   9227.0386
          (    9280.2737    362.4886      0.0322 ) (    9291.1075    363.2672      0.0341 )
   60     1    9461.7316    -70.7186    168.6684        9473.2677    -71.3058    168.8680
          2     -92.3603   9405.7136     15.8038         -93.0256   9416.3370     15.7293
          3     141.7336    -22.7170   9430.6827         141.9698    -22.7015   9441.0247
          (    9432.7093    352.6590      0.2069 ) (    9443.5431    353.7267      0.2084 )
```

The susceptibility's mean is -514.1. For a cell of 846.1 Å³ that is -1.009×10⁻⁶ by volume, so the sample's own field adds −(8π/3) × (-1.009) = 8.45 ppm. Atom 1's tensor without that term has the diagonal 22.56, 41.67, -64.05, whose mean is 0.06. With the term, and averaged over like atoms, O1 has 8.51 ppm. Like atoms differ by at most 0.00 ppm before they are averaged.

| Site | σ₁₁ | σ₂₂ | σ₃₃ | Isotropic |
| --- | --- | --- | --- | --- |
| O1 | -58.2 | 27.9 | 55.9 | 8.5 |
| O2 | -60.0 | -11.5 | 54.4 | -5.7 |
| O3 | -78.1 | -13.0 | 102.3 | 3.7 |
| O4 | -106.1 | 4.4 | 17.2 | -28.2 |
| O5 | -149.3 | -39.4 | 79.7 | -36.3 |
| O6 | -122.8 | 13.5 | 43.3 | -22.0 |
| O7 | -123.3 | -26.9 | -3.4 | -51.2 |
| O8 | -146.0 | 13.5 | 27.5 | -35.0 |
| O9 | -75.3 | -9.3 | 87.4 | 0.9 |
| O10 | -133.1 | -68.0 | 38.4 | -54.2 |
| O11 | -98.6 | -3.5 | 85.9 | -5.4 |
| O12 | -90.7 | -48.7 | 72.8 | -22.2 |
| O13 | 1.1 | 44.3 | 148.5 | 64.6 |
| O14 | -40.8 | 56.3 | 102.1 | 39.2 |
| O15 | -12.7 | 60.1 | 124.7 | 57.4 |
| O16 | -77.5 | -1.4 | 105.1 | 8.7 |
| O17 | -117.8 | -56.2 | 106.6 | -22.5 |
| O18 | -75.8 | 57.9 | 102.2 | 28.1 |
| O19 | -27.8 | 60.7 | 101.7 | 44.8 |
| O20 | -16.4 | 40.8 | 80.8 | 35.1 |
| O21 | -100.3 | -39.7 | 25.5 | -38.1 |
| O22 | -19.2 | 42.7 | 99.5 | 41.0 |
| O23 | 22.3 | 45.2 | 125.4 | 64.3 |
| O24 | -42.6 | 5.4 | 138.0 | 33.6 |
| O25 | -19.8 | 86.8 | 94.4 | 53.8 |
| O26 | -41.5 | 57.3 | 85.8 | 33.8 |
| O27 | -86.8 | -33.6 | 62.0 | -19.5 |
| O28 | -108.7 | 39.9 | 59.8 | -3.0 |
| O29 | -25.9 | 39.4 | 101.4 | 38.3 |
| O30 | -94.1 | 2.8 | 40.1 | -17.1 |
| O31 | -14.7 | 34.8 | 94.7 | 38.3 |
| O32 | 5.0 | 44.0 | 107.9 | 52.3 |
| O33 | 24.3 | 64.7 | 134.5 | 74.5 |
| O34 | -84.6 | -6.2 | 62.7 | -9.4 |
| O35 | -110.8 | -42.1 | -0.3 | -51.0 |
| O36 | -28.4 | 63.1 | 106.6 | 47.1 |
| K1 | 1127.3 | 1143.5 | 1155.5 | 1142.1 |
| K2 | 1109.8 | 1153.9 | 1160.1 | 1141.2 |
| K3 | 1119.4 | 1140.0 | 1160.1 | 1139.8 |
| K4 | 1100.4 | 1151.3 | 1158.8 | 1136.9 |
| Ag1 | 2771.6 | 3223.7 | 3693.0 | 3229.4 |
| Ag2 | 2726.3 | 2926.3 | 3739.8 | 3130.8 |
| Sb1 | 2846.8 | 3034.1 | 3183.6 | 3021.5 |
| Sb2 | 2832.3 | 3053.9 | 3196.7 | 3027.6 |
| Sb3 | 2844.8 | 3072.2 | 3196.2 | 3037.7 |
| Sb4 | 2826.3 | 3042.9 | 3198.1 | 3022.4 |
| Sb5 | 2843.9 | 3060.8 | 3204.6 | 3036.4 |
| Sb6 | 2863.6 | 3085.2 | 3250.6 | 3066.5 |
| Sb7 | 2863.7 | 3064.5 | 3178.1 | 3035.5 |
| Sb8 | 2834.7 | 3047.5 | 3110.8 | 2997.7 |
| Sb9 | 2866.8 | 3061.8 | 3233.6 | 3054.1 |
| Sb10 | 2850.1 | 3075.9 | 3183.9 | 3036.6 |
| Sb11 | 2856.9 | 3051.0 | 3198.0 | 3035.3 |
| Sb12 | 2844.9 | 3057.8 | 3130.9 | 3011.2 |
| Hg1 | 7622.9 | 7808.0 | 8801.5 | 8077.5 |
| Hg2 | 7830.5 | 7936.4 | 8815.8 | 8194.2 |
| Hg3 | 7852.2 | 8061.1 | 9163.5 | 8359.0 |
| Hg4 | 7845.9 | 7973.1 | 9133.8 | 8317.6 |
| Tl1 | 9109.2 | 9284.6 | 9472.3 | 9288.7 |
| Tl2 | 9276.6 | 9416.7 | 9630.2 | 9441.2 |

| Site | Atoms | Isotropic shielding (ppm) | Span (ppm) | Skew |
| --- | --- | --- | --- | --- |
| O1 | 1 | 19.4 ± 10.9 | 96.8 ± 17.3 | -0.86 |
| O2 | 1 | 7.3 ± 13.0 | 141.1 ± 26.7 | +0.45 |
| O3 | 1 | 31.3 ± 27.5 | 156.2 ± 24.3 | +0.43 |
| O4 | 1 | 3.2 ± 31.4 | 104.9 ± 18.5 | -0.14 |
| O5 | 1 | 17.9 ± 54.2 | 190.1 ± 38.8 | +0.20 |
| O6 | 1 | 13.7 ± 35.7 | 83.5 ± 82.6 | -0.82 |
| O7 | 1 | -33.4 ± 17.8 | 99.6 ± 20.3 | -0.47 |
| O8 | 1 | -13.4 ± 21.6 | 160.2 ± 13.3 | -0.54 |
| O9 | 1 | 46.9 ± 46.0 | 99.1 ± 63.5 | +0.46 |
| O10 | 1 | 8.8 ± 63.1 | 115.6 ± 55.9 | +0.87 |
| O11 | 1 | 57.8 ± 63.2 | 106.7 ± 77.8 | +0.48 |
| O12 | 1 | 17.8 ± 40.0 | 104.1 ± 59.5 | +0.58 |
| O13 | 1 | 62.0 ± 2.7 | 154.5 ± 7.0 | +0.38 |
| O14 | 1 | 36.9 ± 2.3 | 147.4 ± 4.5 | -0.54 |
| O15 | 1 | 58.3 ± 0.9 | 126.4 ± 11.0 | +0.24 |
| O16 | 1 | 20.4 ± 11.7 | 138.7 ± 43.9 | -0.11 |
| O17 | 1 | 3.1 ± 25.6 | 153.3 ± 71.1 | +0.19 |
| O18 | 1 | 52.3 ± 24.2 | 125.0 ± 53.0 | -0.27 |
| O19 | 1 | 35.7 ± 9.2 | 145.2 ± 15.7 | +0.07 |
| O20 | 1 | 30.1 ± 5.0 | 123.1 ± 26.0 | +0.13 |
| O21 | 1 | -5.7 ± 32.4 | 104.9 ± 20.9 | -0.28 |
| O22 | 1 | 51.9 ± 10.9 | 115.1 ± 3.6 | +0.18 |
| O23 | 1 | 67.4 ± 3.1 | 96.6 ± 6.5 | +0.61 |
| O24 | 1 | 48.5 ± 14.9 | 184.2 ± 3.6 | +0.31 |
| O25 | 1 | 40.9 ± 12.9 | 134.4 ± 20.1 | -0.31 |
| O26 | 1 | 29.2 ± 4.6 | 129.7 ± 2.4 | -0.58 |
| O27 | 1 | -2.1 ± 17.4 | 125.6 ± 23.2 | +0.07 |
| O28 | 1 | 17.1 ± 20.1 | 146.6 ± 21.9 | -0.29 |
| O29 | 1 | 50.3 ± 12.0 | 114.3 ± 13.0 | +0.25 |
| O30 | 1 | -1.2 ± 15.9 | 107.1 ± 27.1 | -0.63 |
| O31 | 1 | 23.6 ± 14.7 | 133.2 ± 23.8 | +0.33 |
| O32 | 1 | 36.2 ± 16.0 | 129.0 ± 26.1 | +0.24 |
| O33 | 1 | 63.1 ± 11.4 | 110.2 ± <0.1 | +0.27 |
| O34 | 1 | 3.5 ± 12.9 | 124.1 ± 23.2 | -0.38 |
| O35 | 1 | -28.9 ± 22.1 | 77.5 ± 33.0 | -0.45 |
| O36 | 1 | 45.8 ± 1.3 | 120.9 ± 14.1 | -0.17 |
| K1 | 1 | 1144.3 ± 2.2 | 36.4 ± 8.2 | -0.70 |
| K2 | 1 | 1144.8 ± 3.5 | 50.7 ± 0.4 | -0.56 |
| K3 | 1 | 1146.7 ± 6.9 | 44.0 ± 3.3 | -0.60 |
| K4 | 1 | 1142.4 ± 5.5 | 50.6 ± 7.8 | -0.30 |
| Ag1 | 1 | 3284.8 ± 55.4 | 817.0 ± 104.4 | +0.19 |
| Ag2 | 1 | 3190.2 ± 59.4 | 942.6 ± 70.9 | +0.56 |
| Sb1 | 1 | 2932.3 ± 89.2 | 209.4 ± 127.4 | -0.84 |
| Sb2 | 1 | 2936.1 ± 91.6 | 232.7 ± 131.7 | -0.81 |
| Sb3 | 1 | 2943.9 ± 93.8 | 209.7 ± 141.8 | -0.94 |
| Sb4 | 1 | 2925.8 ± 96.6 | 216.0 ± 155.8 | -0.68 |
| Sb5 | 1 | 2936.9 ± 99.5 | 202.3 ± 158.4 | -0.84 |
| Sb6 | 1 | 2950.2 ± 116.3 | 205.3 ± 181.8 | -0.75 |
| Sb7 | 1 | 2929.4 ± 106.0 | 207.2 ± 107.2 | -0.76 |
| Sb8 | 1 | 2906.9 ± 90.8 | 219.5 ± 56.7 | -0.53 |
| Sb9 | 1 | 2946.9 ± 107.1 | 187.3 ± 179.4 | -0.83 |
| Sb10 | 1 | 2944.6 ± 92.1 | 211.0 ± 122.7 | -0.80 |
| Sb11 | 1 | 2927.6 ± 107.7 | 209.1 ± 132.1 | -0.75 |
| Sb12 | 1 | 2917.9 ± 93.3 | 218.8 ± 67.2 | -0.64 |
| Hg1 | 1 | 8176.8 ± 99.3 | 1052.5 ± 126.1 | +0.82 |
| Hg2 | 1 | 8316.8 ± 122.6 | 934.6 ± 50.6 | +0.87 |
| Hg3 | 1 | 8382.1 ± 23.1 | 1302.9 ± 8.5 | +0.75 |
| Hg4 | 1 | 8355.6 ± 38.0 | 1333.9 ± 45.9 | +0.73 |
| Tl1 | 1 | 9305.4 ± 16.7 | 364.0 ± 0.9 | +0.05 |
| Tl2 | 1 | 9458.9 ± 17.7 | 328.1 ± 25.5 | +0.29 |

### K2TlAgHg2Sb6O18, polymorph F1, ordering F1-26

Within 0.02 Å its space group is P1, and its cell of 60 atoms has these vectors in Å, which fix x, y and z: a₁ = (-7.3627, 0.0000, 0.0000); a₂ = (0.0005, 10.4001, 0.0000); a₃ = (-3.6626, -5.1988, -11.0420). Each atom's number in VASP's tables for this cell (a supercell has its own), its site and its fractional coordinates are:

```
  1 O1    0.01703 0.69221 0.00037
  2 O2    0.01750 0.29885 0.99886
  3 O3    0.28159 0.42957 0.86872
  4 O4    0.75524 0.56362 0.12857
  5 O5    0.14474 0.56843 0.13461
  6 O6    0.88078 0.43199 0.87088
  7 O7    0.51602 0.55782 0.00233
  8 O8    0.51772 0.94907 0.99859
  9 O9    0.25455 0.81477 0.12830
 10 O10   0.78144 0.68767 0.86836
 11 O11   0.38220 0.68703 0.87070
 12 O12   0.64458 0.81535 0.13423
 13 O13   0.67231 0.03773 0.67527
 14 O14   0.67455 0.63844 0.66547
 15 O15   0.93637 0.76936 0.53226
 16 O16   0.41907 0.89797 0.79549
 17 O17   0.80881 0.89758 0.79361
 18 O18   0.54627 0.76662 0.53408
 19 O19   0.17217 0.88653 0.67544
 20 O20   0.17439 0.27636 0.66566
 21 O21   0.91945 0.14617 0.79565
 22 O22   0.43638 0.01218 0.53227
 23 O23   0.04623 0.01681 0.53412
 24 O24   0.30836 0.14487 0.79363
 25 O25   0.34870 0.36272 0.32359
 26 O26   0.34186 0.97302 0.33122
 27 O27   0.60471 0.10256 0.20234
 28 O28   0.08522 0.23253 0.46273
 29 O29   0.46849 0.23640 0.46441
 30 O30   0.21760 0.10167 0.20074
 31 O31   0.84907 0.20992 0.32291
 32 O32   0.84170 0.60777 0.33132
 33 O33   0.58532 0.47931 0.46292
 34 O34   0.10495 0.34977 0.20268
 35 O35   0.71689 0.34922 0.20113
 36 O36   0.96827 0.47721 0.46445
 37 K1    0.24711 0.62144 0.51125
 38 K2    0.38068 0.48112 0.67227
 39 K3    0.88131 0.44063 0.67211
 40 K4    0.74697 0.13918 0.51128
 41 Ag1   0.75950 0.12745 0.99940
 42 Ag2   0.26359 0.12140 0.99887
 43 Sb1   0.93163 0.45698 0.16390
 44 Sb2   0.09652 0.29196 0.83322
 45 Sb3   0.76792 0.62539 0.99827
 46 Sb4   0.26791 0.62210 0.99844
 47 Sb5   0.59661 0.79016 0.83303
 48 Sb6   0.76062 0.62491 0.49852
 49 Sb7   0.42898 0.95494 0.66264
 50 Sb8   0.92906 0.95682 0.66261
 51 Sb9   0.26068 0.12297 0.49862
 52 Sb10  0.43172 0.95623 0.16377
 53 Sb11  0.09427 0.29055 0.33325
 54 Sb12  0.59419 0.29203 0.33321
 55 Hg1   0.56844 0.24166 0.88082
 56 Hg2   0.44842 0.36535 0.11935
 57 Hg3   0.06728 0.88946 0.88109
 58 Hg4   0.94925 0.00400 0.11944
 59 Tl1   0.95966 0.82648 0.30451
 60 Tl2   0.45888 0.72732 0.30405
```

| Site | Atoms in the cell | Neighbours (within 1.2 times either atom's nearest, as they are or scaled by covalent radii, with no atom but hydrogen between; a cation among anions lists only those) |
| --- | --- | --- |
| O1 | 1 | 2 Sb at 1.96–1.98 Å; 2 Hg at 2.94–2.98 Å |
| O2 | 1 | 2 Sb at 1.99–1.99 Å; 2 Ag at 2.59–2.61 Å |
| O3 | 1 | 2 Sb at 1.98–1.99 Å; 1 K at 2.67 Å; 1 Hg at 2.96 Å |
| O4 | 1 | 2 Sb at 1.97–1.99 Å; 1 Tl at 2.60 Å |
| O5 | 1 | 2 Sb at 1.99–2.01 Å; 1 Tl at 2.70 Å |
| O6 | 1 | 2 Sb at 1.97–1.98 Å; 1 K at 2.57 Å |
| O7 | 1 | 2 Sb at 1.97–1.98 Å; 2 Hg at 2.91–2.98 Å |
| O8 | 1 | 2 Sb at 1.99–1.99 Å; 2 Ag at 2.57–2.59 Å |
| O9 | 1 | 2 Sb at 1.97–1.99 Å; 1 Tl at 2.60 Å |
| O10 | 1 | 2 Sb at 1.98 Å; 1 K at 2.66 Å; 1 Hg at 2.96 Å |
| O11 | 1 | 2 Sb at 1.96–1.98 Å; 1 K at 2.56 Å |
| O12 | 1 | 2 Sb at 1.99–2.01 Å; 1 Tl at 2.70 Å |
| O13 | 1 | 2 Sb at 2.01 Å; 1 Hg at 2.50 Å; 1 K at 2.63 Å |
| O14 | 1 | 2 Sb at 1.98 Å; 2 K at 2.60–2.72 Å |
| O15 | 1 | 2 Sb at 1.97–1.98 Å; 1 K at 2.64 Å |
| O16 | 1 | 2 Sb at 1.99–2.00 Å; 1 Hg at 2.52 Å; 1 Ag at 2.61 Å |
| O17 | 1 | 2 Sb at 1.98 Å; 1 Hg at 2.48 Å; 1 Ag at 2.66 Å |
| O18 | 1 | 2 Sb at 1.96–1.98 Å; 1 K at 2.69 Å; 1 Tl at 3.05 Å |
| O19 | 1 | 2 Sb at 2.01 Å; 1 Hg at 2.50 Å; 1 K at 2.63 Å |
| O20 | 1 | 2 Sb at 1.98 Å; 2 K at 2.60–2.71 Å |
| O21 | 1 | 2 Sb at 1.99–2.00 Å; 1 Hg at 2.52 Å; 1 Ag at 2.61 Å |
| O22 | 1 | 2 Sb at 1.97–1.98 Å; 1 K at 2.64 Å |
| O23 | 1 | 2 Sb at 1.96–1.98 Å; 1 K at 2.69 Å; 1 Tl at 3.04 Å |
| O24 | 1 | 2 Sb at 1.98 Å; 1 Hg at 2.49 Å; 1 Ag at 2.65 Å |
| O25 | 1 | 2 Sb at 2.01 Å; 1 Hg at 2.50 Å; 1 K at 2.69 Å |
| O26 | 1 | 2 Sb at 1.97 Å; 1 Tl at 2.55 Å |
| O27 | 1 | 2 Sb at 1.98 Å; 1 Hg at 2.49 Å; 1 Ag at 2.63 Å |
| O28 | 1 | 2 Sb at 1.96–1.99 Å; 2 K at 2.65–2.67 Å |
| O29 | 1 | 2 Sb at 1.97–1.99 Å; 2 K at 2.60–2.73 Å |
| O30 | 1 | 2 Sb at 1.99–2.00 Å; 1 Hg at 2.52 Å; 1 Ag at 2.59 Å |
| O31 | 1 | 2 Sb at 2.01 Å; 1 Hg at 2.49 Å; 1 K at 2.70 Å |
| O32 | 1 | 2 Sb at 1.97–1.98 Å; 1 Tl at 2.55 Å |
| O33 | 1 | 2 Sb at 1.96–1.99 Å; 2 K at 2.65–2.67 Å |
| O34 | 1 | 2 Sb at 1.98 Å; 1 Hg at 2.48 Å; 1 Ag at 2.64 Å |
| O35 | 1 | 2 Sb at 1.99–2.00 Å; 1 Hg at 2.52 Å; 1 Ag at 2.59 Å |
| O36 | 1 | 2 Sb at 1.97–1.99 Å; 2 K at 2.61–2.72 Å |
| K1 | 1 | 6 O at 2.61–2.69 Å |
| K2 | 1 | 6 O at 2.56–2.73 Å |
| K3 | 1 | 6 O at 2.57–2.72 Å |
| K4 | 1 | 6 O at 2.60–2.70 Å |
| Ag1 | 1 | 6 O at 2.57–2.66 Å |
| Ag2 | 1 | 6 O at 2.59–2.65 Å |
| Sb1 | 1 | 6 O at 1.97–2.00 Å |
| Sb2 | 1 | 6 O at 1.97–2.00 Å |
| Sb3 | 1 | 6 O at 1.96–2.01 Å |
| Sb4 | 1 | 6 O at 1.97–2.01 Å |
| Sb5 | 1 | 6 O at 1.96–2.00 Å |
| Sb6 | 1 | 6 O at 1.97–1.99 Å |
| Sb7 | 1 | 6 O at 1.96–2.01 Å |
| Sb8 | 1 | 6 O at 1.96–2.01 Å |
| Sb9 | 1 | 6 O at 1.97–1.99 Å |
| Sb10 | 1 | 6 O at 1.97–2.00 Å |
| Sb11 | 1 | 6 O at 1.96–2.01 Å |
| Sb12 | 1 | 6 O at 1.96–2.01 Å |
| Hg1 | 1 | 3 O at 2.49–2.52 Å; 2 O at 2.96–2.98 Å |
| Hg2 | 1 | 3 O at 2.48–2.52 Å; 1 O at 2.91 Å |
| Hg3 | 1 | 3 O at 2.48–2.52 Å; 2 O at 2.96–2.98 Å |
| Hg4 | 1 | 3 O at 2.49–2.52 Å; 1 O at 2.94 Å |
| Tl1 | 1 | 4 O at 2.55–3.04 Å |
| Tl2 | 1 | 4 O at 2.55–3.05 Å |

The main mesh makes the crystal repeat after at least 12.7 Å, with 4 k-points. On it r²SCAN-L's least direct gap is 1.71 eV. VASP's susceptibility, in 10⁻⁶ cm³ per mole of cells, and its tensors, in ppm, are:

```
Approximate magnetic susceptibility, vGv (10^-6 cm^3/mole)
     1       -597.316996         15.116091         10.154912
     2         17.087500       -476.154144         -5.759899
     3         13.119178          0.201209       -542.443245

CSA tensor (J. Mason, Solid State Nucl. Magn. Reson. 2, 285 (1993))
  for chemical shielding  (including the isotropic core contribution)
  BDIR labels direction of applied magnetic field (i.e. B0)
  For BDIR==1, B0 along x-axis, etc.
  Induced field listed along cartesian directions for each BDIR
 ------------------------------------------------------------------------------------------
                 EXCLUDING G=0 CONTRIBUTION              INCLUDING G=0 CONTRIBUTION
 ------------------------------------------------------------------------------------------
  ion  BDIR            X           Y           Z                X           Y           Z
          (   iso_shield        span        skew ) (   iso_shield        span        skew )
 ------------------------------------------------------------------------------------------
    1     1     -22.4449     14.5264     16.9075         -10.2146     14.2104     16.6888
          2      19.1341     -6.8632     14.0724          18.7425      3.2458     14.2319
          3       2.9583      1.8661    -80.3314           2.6758      1.8486    -69.2525
          (     -36.5465     87.9514     -0.1252 ) (     -25.4071     87.2394     -0.1501 )
    2     1     -50.8579     -4.6899     -3.6541         -38.6275     -5.0059     -3.8728
          2       0.3304    -12.8643      9.1554          -0.0612     -2.7553      9.3149
          3      -2.8312      4.5336    111.3314          -3.1136      4.5161    122.4103
          (      15.8697    162.8096      0.5344 ) (      27.0091    161.7346      0.5563 )
    3     1      19.8788    -11.9771     39.2313          32.1091    -12.2931     39.0126
          2     -18.7129     34.2637    -52.9737         -19.1045     44.3727    -52.8142
          3      20.3457    -65.2200     -9.9678          20.0632    -65.2376      1.1111
          (      14.7249    142.9733      0.0905 ) (      25.8643    142.6666      0.0830 )
    4     1      -3.5125     26.1657      2.5120           8.7179     25.8497      2.2933
          2      19.9982    -16.3852     36.3469          19.6065     -6.2762     36.5064
          3      -7.0939     30.9664    -25.4650          -7.3763     30.9488    -14.3861
          (     -15.1209     83.9696     -0.2250 ) (      -3.9815     83.8709     -0.2592 )
    5     1     -16.5160    -25.3131    -30.2315          -4.2857    -25.6291    -30.4502
          2     -34.6558      3.3527     45.6852         -35.0475     13.4617     45.8447
          3     -35.8979     46.3959    -27.3066         -36.1803     46.3784    -16.2277
          (     -13.4900    124.8547      0.5930 ) (      -2.3506    125.2866      0.5902 )
    6     1      62.2904     20.6119    -15.9593          74.5207     20.2958    -16.1781
          2      29.3360     59.4765    -48.9525          28.9444     69.5854    -48.7930
          3     -10.5119    -47.4590     12.5562         -10.7943    -47.4765     23.6351
          (      44.7743    124.9504      0.0024 ) (      55.9137    124.7757     -0.0141 )
    7     1     -63.4512     -0.8470     16.9659         -51.2209     -1.1631     16.7471
          2     -15.9078      3.2318     13.0044         -16.2994     13.3408     13.1639
          3      16.3228     -1.5906    -84.0401          16.0404     -1.6082    -72.9612
          (     -48.0865     98.5881      0.1957 ) (     -36.9471     97.3062      0.1818 )
    8     1     -81.1414     -8.1203      3.4359         -68.9111     -8.4364      3.2172
          2     -10.7744    -17.4773      2.2704         -11.1661     -7.3684      2.4299
          3      15.4460     -1.7216    102.5049          15.1636     -1.7391    113.5839
          (       1.2954    185.9777      0.2808 ) (      12.4348    184.9323      0.2967 )
    9     1     -25.6811    -36.6299     26.2471         -13.4507    -36.9459     26.0284
          2     -39.5343    -12.9443    -45.5493         -39.9260     -2.8354    -45.3898
          3       8.7735    -20.6628    -20.7940           8.4911    -20.6803     -9.7151
          (     -19.8065    101.8393      0.5905 ) (      -8.6671    102.2339      0.5696 )
   10     1      25.6340     16.0310     25.4462          37.8643     15.7149     25.2275
          2      23.3020     26.3294     66.2910          22.9103     36.4384     66.4505
          3      21.8122     70.0967    -10.0526          21.5298     70.0792      1.0263
          (      13.9703    155.2690      0.0259 ) (      25.1097    155.1141      0.0049 )
   11     1      42.7743    -29.9483    -17.2961          55.0047    -30.2643    -17.5149
          2     -30.2695     48.0779     55.6326         -30.6612     58.1869     55.7921
          3     -10.0354     44.5077      7.5558         -10.3179     44.4901     18.6348
          (      32.8027    127.0702      0.1902 ) (      43.9421    127.6503      0.1820 )
   12     1     -22.3624     35.0236    -37.4948         -10.1320     34.7075    -37.7136
          2      35.9543     11.9048    -44.6176          35.5626     22.0138    -44.4581
          3     -21.3068    -46.5146    -15.6663         -21.5893    -46.5321     -4.5873
          (      -8.7079    119.4115      0.9013 ) (       2.4315    119.2311      0.8835 )
   13     1     100.8404      5.1099      6.7649         113.0708      4.7938      6.5461
          2      11.3492     -4.6883    -25.6598          10.9575      5.4207    -25.5003
          3       8.2860    -19.8937     -4.7726           8.0036    -19.9113      6.3063
          (      30.4598    130.2702      0.2859 ) (      41.5992    131.6747      0.2968 )
   14     1       1.3532      0.7775      7.9863          13.5836      0.4615      7.7676
          2       6.9470     59.2141     19.4317           6.5553     69.3231     19.5912
          3       1.6915      9.6644    111.3807           1.4090      9.6469    122.4596
          (      57.3160    114.4875      0.0463 ) (      68.4554    113.2307      0.0740 )
   15     1      30.3408    -52.1292      8.0377          42.5712    -52.4453      7.8189
          2     -59.6476     77.7634    -21.4828         -60.0392     87.8723    -21.3232
          3       9.5347    -23.9374     62.6992           9.2522    -23.9550     73.7781
          (      56.9345    131.0955      0.0704 ) (      68.0739    130.8386      0.0667 )
   16     1     -13.3005     37.1236    -17.5875          -1.0702     36.8075    -17.8062
          2      41.3457     19.4553     77.0959          40.9541     29.5642     77.2554
          3       6.3024     53.6380      0.2911           6.0200     53.6205     11.3700
          (       2.1486    155.9809      0.1263 ) (      13.2880    155.4573      0.1096 )
   17     1      -1.3010    -40.0717     24.5273          10.9294    -40.3877     24.3086
          2     -40.6317     32.9233     67.2224         -41.0234     43.0322     67.3819
          3       9.4887     58.4544     -8.0767           9.2063     58.4369      3.0023
          (       7.8485    159.1826     -0.0827 ) (      18.9879    159.0785     -0.0928 )
   18     1      21.7896     59.9442     11.6849          34.0199     59.6281     11.4662
          2      57.4704     68.7531    -25.1063          57.0787     78.8621    -24.9468
          3       6.4883    -27.6246     58.4969           6.2059    -27.6421     69.5758
          (      49.6799    138.0612     -0.2080 ) (      60.8193    136.6362     -0.2082 )
   19     1     104.9894     -5.4341     13.7658         117.2198     -5.7502     13.5471
          2     -14.3247     22.6111     32.3845         -14.7164     32.7201     32.5440
          3      17.5164     36.1404     -2.7305          17.2340     36.1228      8.3485
          (      41.6234    136.6837     -0.1062 ) (      52.7628    138.1545     -0.0912 )
   20     1      -6.3784      4.8575      9.7736           5.8519      4.5415      9.5549
          2      10.6090     47.2433      8.2966          10.2174     57.3522      8.4561
          3       6.7176      5.0234    108.6672           6.4352      5.0059    119.7461
          (      49.8440    118.0087      0.0628 ) (      60.9834    116.7405      0.0913 )
   21     1       7.1877    -32.3868     -7.2746          19.4181    -32.7029     -7.4933
          2     -29.4826     -5.9273    -49.8591         -29.8743      4.1816    -49.6996
          3       5.9789    -47.5697      2.7277           5.6964    -47.5872     13.8066
          (       1.3294    115.8453     -0.1334 ) (      12.4688    116.2308     -0.1575 )
   22     1     -16.6931     50.2797     17.7887          -4.4628     49.9637     17.5700
          2      44.0557     69.4318     26.9120          43.6640     79.5407     27.0715
          3      29.2202     32.5519     58.4697          28.9378     32.5344     69.5487
          (      37.0695    153.0565      0.0359 ) (      48.2089    151.2939      0.0442 )
   23     1      18.3991    -48.7421      0.4421          30.6295    -49.0582      0.2233
          2     -34.4555     59.0836     31.0749         -34.8471     69.1926     31.2344
          3       3.5530     31.0871     51.0293           3.2705     31.0695     62.1082
          (      42.8373    112.5086      0.0080 ) (      53.9767    112.3359      0.0071 )
   24     1     -14.8537     40.2531     35.3722          -2.6233     39.9371     35.1534
          2      34.2782      4.9512    -58.3062          33.8865     15.0601    -58.1467
          3      11.8773    -54.4765     -4.4497          11.5948    -54.4941      6.6293
          (      -4.7841    142.3372     -0.3079 ) (       6.3554    141.2952     -0.3177 )
   25     1      97.4518     -4.9790     14.7831         109.6821     -5.2950     14.5643
          2     -10.1224      8.0164     35.7259         -10.5141     18.1254     35.8855
          3      23.8951     50.1629     -9.8273          23.6126     50.1454      1.2516
          (      31.8803    148.3028     -0.2104 ) (      43.0197    149.7679     -0.1985 )
   26     1     -71.7478      1.0631     17.4821         -59.5174      0.7470     17.2634
          2      15.4990     28.9836      9.3494          15.1073     39.0926      9.5089
          3      16.0155      5.9655     51.0439          15.7331      5.9480     62.1228
          (       2.7599    130.6058     -0.5490 ) (      13.8993    129.2465     -0.5318 )
   27     1       1.5830    -40.6858     -2.1649          13.8133    -41.0019     -2.3836
          2     -44.5999      8.5300    -69.0460         -44.9915     18.6390    -68.8865
          3      10.2591    -42.8139     14.9736           9.9767    -42.8314     26.0526
          (       8.3622    141.1839      0.1216 ) (      19.5016    141.4806      0.1015 )
   28     1      22.2877     33.5474     18.1349          34.5181     33.2313     17.9162
          2      31.5407     73.6427     31.9434          31.1490     83.7517     32.1029
          3      18.7263     39.6208     58.8049          18.4438     39.6033     69.8838
          (      51.5784    110.6841      0.5554 ) (      62.7178    109.0316      0.5725 )
   29     1      30.0290    -38.4351     -3.3949          42.2593    -38.7512     -3.6136
          2     -41.5116     75.6270     34.1468         -41.9033     85.7360     34.3063
          3       3.4556     36.1687     57.1748           3.1731     36.1512     68.2537
          (      54.2769    115.2626      0.1869 ) (      65.4163    115.0327      0.1853 )
   30     1      -5.5936     48.8766     12.6973           6.6367     48.5606     12.4786
          2      41.4405      8.1024    -71.1946          41.0488     18.2114    -71.0351
          3       5.2979    -59.3314      7.2857           5.0155    -59.3489     18.3647
          (       3.2649    160.3497     -0.0701 ) (      14.4043    159.5778     -0.0781 )
   31     1     119.3239     11.7163     11.3506         131.5543     11.4003     11.1319
          2       6.6780     -3.9043    -26.1654           6.2864      6.2046    -26.0059
          3       4.4570    -16.6807     -8.8278           4.1746    -16.6982      2.2511
          (      35.5306    149.2282      0.4092 ) (      46.6700    150.5900      0.4187 )
   32     1     -22.8393     -6.7553    -23.1276         -10.6090     -7.0713    -23.3463
          2     -13.6961     42.1298     -5.8772         -14.0878     52.2388     -5.7177
          3     -13.5964     -1.4593     76.3722         -13.8789     -1.4768     87.4511
          (      31.8875    107.5221     -0.3291 ) (      43.0270    106.7551     -0.3074 )
   33     1      28.4012    -36.5514      9.3947          40.6315    -36.8674      9.1760
          2     -50.3729     91.3503    -26.8304         -50.7646    101.4593    -26.6709
          3      12.6163    -30.5181     69.1109          12.3339    -30.5356     80.1898
          (      62.9541    123.0869      0.2248 ) (      74.0936    122.3837      0.2230 )
   34     1      16.3912     36.8665    -15.3229          28.6216     36.5504    -15.5416
          2      41.3625      9.6366     75.7087          40.9708     19.7456     75.8683
          3       1.5722     72.5021     13.9668           1.2897     72.4846     25.0458
          (      13.3316    167.6924     -0.1466 ) (      24.4710    167.4694     -0.1652 )
   35     1      -6.5444    -18.1847     26.6843           5.6860    -18.5007     26.4656
          2     -42.4954      5.1379     61.6541         -42.8870     15.2469     61.8137
          3      -4.6936     73.2629     -0.4030          -4.9760     73.2454     10.6759
          (      -0.6031    149.9034     -0.0672 ) (      10.5363    150.0401     -0.0821 )
   36     1      55.4543     40.2003      5.3854          67.6847     39.8842      5.1666
          2      43.2503     96.4193    -24.9549          42.8586    106.5283    -24.7953
          3       0.2447    -29.9123     65.5592          -0.0377    -29.9298     76.6382
          (      72.4776    108.0294      0.2012 ) (      83.6170    106.6086      0.2036 )
   37     1    1139.7366     -1.4633     -1.8693        1151.9669     -1.7793     -2.0881
          2      -2.2815   1133.9758     -5.9171          -2.6732   1144.0847     -5.7576
          3      -5.6800    -15.1171   1117.1434          -5.9624    -15.1346   1128.2224
          (    1130.2853     28.9046     -0.9074 ) (    1141.4247     30.3660     -0.7738 )
   38     1    1116.8972    -24.4687      4.1709        1129.1275    -24.7847      3.9522
          2     -20.6877   1142.1487     -2.4282         -21.0794   1152.2577     -2.2687
          3       6.1482      0.5968   1156.6329           5.8658      0.5793   1167.7118
          (    1138.5596     56.2842     -0.7529 ) (    1149.6990     55.8122     -0.7577 )
   39     1    1118.8953     28.1702      4.3244        1131.1256     27.8542      4.1057
          2      27.2568   1139.0209      2.0025          26.8651   1149.1299      2.1620
          3       4.6850      3.0431   1155.7797           4.4025      3.0256   1166.8586
          (    1137.8986     62.5935     -0.6918 ) (    1149.0381     61.3708     -0.6936 )
   40     1    1138.1759      5.9066     -3.1363        1150.4063      5.5906     -3.3550
          2       5.2124   1129.4961     20.7724           4.8207   1139.6051     20.9319
          3      -3.1881     17.3524   1114.2269          -3.4705     17.3349   1125.3058
          (    1127.2996     43.5363     -0.7002 ) (    1138.4390     43.3377     -0.7742 )
   41     1    3340.0010    520.1255     17.4743        3352.2313    519.8095     17.2556
          2     455.4335   3131.5700    -18.1302         455.0419   3141.6789    -17.9707
          3      20.5716    -17.6998   3271.2847          20.2892    -17.7173   3282.3636
          (    3247.6185    998.8552     -0.0748 ) (    3258.7580    998.5867     -0.0745 )
   42     1    3347.5276   -524.8587      2.6986        3359.7580   -525.1748      2.4798
          2    -476.7948   3110.3479     18.7680        -477.1865   3120.4569     18.9276
          3      19.0798     16.6197   3264.3810          18.7974     16.6022   3275.4599
          (    3240.7522   1030.1364     -0.0710 ) (    3251.8916   1031.3101     -0.0707 )
   43     1    2972.7970    -12.5557      1.1476        2985.0273    -12.8717      0.9288
          2      -1.0352   2917.8295    -97.4786          -1.4269   2927.9385    -97.3191
          3       2.5332   -108.3313   2871.0250           2.2508   -108.3489   2882.1040
          (    2920.5505    212.5671     -0.7174 ) (    2931.6899    212.3752     -0.7316 )
   44     1    3000.8537     -4.4674      1.8949        3013.0841     -4.7834      1.6762
          2       4.5229   2920.8984    102.4392           4.1312   2931.0074    102.5987
          3      -1.8813    102.1004   2858.8390          -2.1637    102.0829   2869.9180
          (    2926.8637    217.8587     -0.9623 ) (    2938.0032    219.4515     -0.9464 )
   45     1    2898.0748   -124.0306     -5.0781        2910.3052   -124.3467     -5.2968
          2    -102.8569   2921.5211     -6.6976        -103.2485   2931.6301     -6.5381
          3       1.6884     -0.5305   2976.4061           1.4060     -0.5480   2987.4850
          (    2932.0007    228.2212     -0.5840 ) (    2943.1401    228.7088     -0.5823 )
   46     1    2887.0280    127.4462      0.7289        2899.2583    127.1302      0.5102
          2      98.1268   2910.6597      6.7639          97.7351   2920.7686      6.9234
          3      -1.9115      3.1507   2972.2713          -2.1939      3.1331   2983.3502
          (    2923.3196    227.1520     -0.6440 ) (    2934.4591    226.2279     -0.6462 )
   47     1    2985.1003    -11.5827     -9.3913        2997.3307    -11.8987     -9.6101
          2      -9.1161   2919.2065    -90.4676          -9.5077   2929.3155    -90.3081
          3       1.8706    -96.8262   2862.6622           1.5881    -96.8437   2873.7411
          (    2922.3230    200.7437     -0.8751 ) (    2933.4624    201.2467     -0.8766 )
   48     1    3001.2722     -9.8994      2.2726        3013.5025    -10.2154      2.0539
          2     -10.6205   2945.0539    106.8589         -11.0121   2955.1628    107.0184
          3      -1.9080     93.4095   2898.2122          -2.1905     93.3920   2909.2911
          (    2948.1794    208.3735     -0.7322 ) (    2959.3188    208.7043     -0.7409 )
   49     1    2817.5588    -64.4755      1.1911        2829.7892    -64.7916      0.9724
          2     -87.4990   2914.6965     -0.9776         -87.8907   2924.8055     -0.8180
          3       3.3215     -0.9620   2994.4836           3.0391     -0.9795   3005.5625
          (    2908.9130    218.6577     -0.6490 ) (    2920.0524    218.2782     -0.6471 )
   50     1    2801.7210     60.5828     -4.8046        2813.9513     60.2667     -5.0233
          2      88.3856   2907.3687      0.6850          87.9940   2917.4776      0.8445
          3       6.6684      7.4398   2995.1207           6.3859      7.4222   3006.1996
          (    2901.4035    232.2278     -0.5700 ) (    2912.5429    231.2285     -0.5614 )
   51     1    2990.4584     -6.4941     -5.4695        3002.6888     -6.8101     -5.6882
          2      12.1043   2935.0160    -83.6061          11.7127   2945.1250    -83.4466
          3      -1.2231    -85.7475   2899.1479          -1.5055    -85.7651   2910.2268
          (    2941.5408    174.3864     -0.8197 ) (    2952.6802    174.1497     -0.8381 )
   52     1    2981.1653     -6.2383     16.4706        2993.3957     -6.5544     16.2519
          2      -6.2096   2914.4301    110.1334          -6.6013   2924.5391    110.2929
          3      -0.7340    113.9689   2864.7333          -1.0164    113.9514   2875.8122
          (    2920.1096    230.0333     -0.8026 ) (    2931.2490    229.9682     -0.8170 )
   53     1    2820.2466    -70.3020      4.6751        2832.4769    -70.6180      4.4564
          2     -83.3353   2914.4017      2.1122         -83.7270   2924.5106      2.2717
          3       4.7171      5.9625   2992.0486           4.4347      5.9449   3003.1275
          (    2908.8989    215.2071     -0.6758 ) (    2920.0384    214.8623     -0.6737 )
   54     1    2803.5400     66.2267     -0.5415        2815.7704     65.9107     -0.7602
          2      85.0918   2911.1269      4.4951          84.7001   2921.2359      4.6546
          3       7.8290     -0.5384   2995.2109           7.5466     -0.5560   3006.2898
          (    2903.2926    231.0174     -0.6053 ) (    2914.4320    230.0049     -0.5968 )
   55     1    7951.6818     20.9996     29.8284        7963.9122     20.6836     29.6096
          2      21.7687   7968.5207    220.8222          21.3770   7978.6296    220.9817
          3      34.3738    146.5912   8925.8862          34.0913    146.5737   8936.9651
          (    8282.0296   1035.8532      0.9338 ) (    8293.1690   1035.9884      0.9328 )
   56     1    7960.4785      2.6476     -4.0581        7972.7089      2.3315     -4.2768
          2      24.6977   7998.4043   -179.1433          24.3060   8008.5133   -178.9838
          3      -0.1486    -87.4300   8932.3682          -0.4310    -87.4476   8943.4471
          (    8297.0837    997.3131      0.9343 ) (    8308.2231    996.2567      0.9379 )
   57     1    8008.5523     12.4402      9.4508        8020.7827     12.1242      9.2320
          2     -22.0306   8019.0746   -191.4085         -22.4222   8029.1836   -191.2490
          3      33.1259    -96.4847   8948.8652          32.8434    -96.5022   8959.9442
          (    8325.4974    974.0540      0.9770 ) (    8336.6368    974.9989      0.9725 )
   58     1    8050.3558    -16.3634     -9.2852        8062.5862    -16.6795     -9.5040
          2     -52.0891   8064.6868    125.9997         -52.4808   8074.7957    126.1592
          3     -10.9385     71.1179   8983.0749         -11.2209     71.1003   8994.1539
          (    8366.0392    974.5655      0.8644 ) (    8377.1786    974.7711      0.8633 )
   59     1    9453.2719     56.0394   -139.1642        9465.5023     55.7234   -139.3830
          2      58.5484   9694.9933    -26.6613          58.1567   9705.1022    -26.5018
          3    -145.0603    -18.1436   9445.1260        -145.3427    -18.1612   9456.2049
          (    9531.1304    415.6198     -0.2569 ) (    9542.2698    414.3863     -0.2626 )
   60     1    9414.5933    -65.1008   -133.4221        9426.8237    -65.4168   -133.6408
          2     -61.9590   9710.0021     24.9371         -62.3507   9720.1110     25.0967
          3    -129.0036     21.1333   9442.6553        -129.2860     21.1157   9453.7342
          (    9522.4169    438.7942     -0.1214 ) (    9533.5563    437.8870     -0.1237 )
```

The susceptibility's mean is -538.6. For a cell of 845.5 Å³ that is -1.058×10⁻⁶ by volume, so the sample's own field adds −(8π/3) × (-1.058) = 8.86 ppm. Atom 1's tensor without that term has the diagonal -22.44, -6.86, -80.33, whose mean is -36.55. With the term, and averaged over like atoms, O1 has -27.68 ppm. Like atoms differ by at most 0.00 ppm before they are averaged.

| Site | σ₁₁ | σ₂₂ | σ₃₃ | Isotropic |
| --- | --- | --- | --- | --- |
| O1 | -73.4 | -23.5 | 13.8 | -27.7 |
| O2 | -41.3 | -5.3 | 120.7 | 24.7 |
| O3 | -45.8 | 19.6 | 96.9 | 23.6 |
| O4 | -51.8 | 0.9 | 32.1 | -6.3 |
| O5 | -54.8 | -29.3 | 70.2 | -4.6 |
| O6 | -9.0 | 54.1 | 115.8 | 53.6 |
| O7 | -84.9 | -45.1 | 12.4 | -39.2 |
| O8 | -73.3 | -8.2 | 111.9 | 10.2 |
| O9 | -52.3 | -30.4 | 49.9 | -10.9 |
| O10 | -54.5 | 22.4 | 100.6 | 22.8 |
| O11 | -18.2 | 33.9 | 109.2 | 41.7 |
| O12 | -41.8 | -35.1 | 77.4 | 0.2 |
| O13 | -20.0 | 26.4 | 111.6 | 39.3 |
| O14 | 10.8 | 63.4 | 124.3 | 66.2 |
| O15 | 1.8 | 62.9 | 132.6 | 65.8 |
| O16 | -63.9 | 5.2 | 91.6 | 11.0 |
| O17 | -65.2 | 21.6 | 93.7 | 16.7 |
| O18 | -14.7 | 68.2 | 122.2 | 58.5 |
| O19 | -20.6 | 54.7 | 117.3 | 50.5 |
| O20 | 2.0 | 55.2 | 119.0 | 58.7 |
| O21 | -50.9 | 16.2 | 65.3 | 10.2 |
| O22 | -28.8 | 43.8 | 122.8 | 45.9 |
| O23 | -4.3 | 51.5 | 107.9 | 51.7 |
| O24 | -74.2 | 19.1 | 67.3 | 4.1 |
| O25 | -39.0 | 50.7 | 110.6 | 40.7 |
| O26 | -64.6 | 34.6 | 64.9 | 11.6 |
| O27 | -51.0 | 12.3 | 90.4 | 17.2 |
| O28 | 16.2 | 39.7 | 125.4 | 60.4 |
| O29 | 9.2 | 56.1 | 124.1 | 63.1 |
| O30 | -69.8 | 16.3 | 89.9 | 12.1 |
| O31 | -20.4 | 23.5 | 130.1 | 44.4 |
| O32 | -18.2 | 51.7 | 88.8 | 40.7 |
| O33 | 15.2 | 62.7 | 137.5 | 71.8 |
| O34 | -66.1 | 31.3 | 101.4 | 22.2 |
| O35 | -68.7 | 12.3 | 81.2 | 8.3 |
| O36 | 31.5 | 74.2 | 138.3 | 81.3 |
| K1 | 1120.2 | 1147.0 | 1150.3 | 1139.1 |
| K2 | 1112.5 | 1161.5 | 1168.4 | 1147.4 |
| K3 | 1108.8 | 1161.0 | 1170.4 | 1146.8 |
| K4 | 1109.0 | 1147.2 | 1152.3 | 1136.2 |
| Ag1 | 2744.6 | 3281.4 | 3743.4 | 3256.5 |
| Ag2 | 2721.8 | 3274.1 | 3752.9 | 3249.6 |
| Sb1 | 2797.4 | 2981.1 | 3009.8 | 2929.4 |
| Sb2 | 2791.5 | 3005.0 | 3010.7 | 2935.7 |
| Sb3 | 2804.3 | 2985.4 | 3032.9 | 2940.9 |
| Sb4 | 2794.6 | 2981.0 | 3021.0 | 2932.2 |
| Sb5 | 2801.2 | 2990.0 | 3002.3 | 2931.2 |
| Sb6 | 2827.0 | 3008.5 | 3035.6 | 2957.0 |
| Sb7 | 2785.1 | 2964.7 | 3003.5 | 2917.8 |
| Sb8 | 2772.8 | 2953.6 | 3004.4 | 2910.3 |
| Sb9 | 2839.1 | 2998.9 | 3013.2 | 2950.4 |
| Sb10 | 2782.8 | 2991.5 | 3012.7 | 2929.0 |
| Sb11 | 2786.2 | 2965.9 | 3001.2 | 2917.8 |
| Sb12 | 2774.1 | 2958.0 | 3004.4 | 2912.2 |
| Hg1 | 7933.9 | 7968.7 | 8970.1 | 8290.9 |
| Hg2 | 7963.4 | 7994.5 | 8959.9 | 8305.9 |
| Hg3 | 8004.9 | 8018.2 | 8980.0 | 8334.4 |
| Hg4 | 8027.8 | 8094.2 | 9002.7 | 8374.9 |
| Tl1 | 9314.7 | 9576.2 | 9729.1 | 9540.0 |
| Tl2 | 9303.4 | 9549.3 | 9741.1 | 9531.3 |

The coarser mesh makes the crystal repeat after at least 10.4 Å, with 2 k-points. On it r²SCAN-L's least direct gap is 1.71 eV. VASP's susceptibility, in 10⁻⁶ cm³ per mole of cells, and its tensors, in ppm, are:

```
Approximate magnetic susceptibility, vGv (10^-6 cm^3/mole)
     1       -533.269972         42.427961          4.222999
     2         43.847575       -488.015855         -7.870033
     3          4.475157         -6.229753       -482.296341

CSA tensor (J. Mason, Solid State Nucl. Magn. Reson. 2, 285 (1993))
  for chemical shielding  (including the isotropic core contribution)
  BDIR labels direction of applied magnetic field (i.e. B0)
  For BDIR==1, B0 along x-axis, etc.
  Induced field listed along cartesian directions for each BDIR
 ------------------------------------------------------------------------------------------
                 EXCLUDING G=0 CONTRIBUTION              INCLUDING G=0 CONTRIBUTION
 ------------------------------------------------------------------------------------------
  ion  BDIR            X           Y           Z                X           Y           Z
          (   iso_shield        span        skew ) (   iso_shield        span        skew )
 ------------------------------------------------------------------------------------------
    1     1     -40.7786     20.2367     -1.3633         -29.6772     19.3971     -1.4053
          2      20.4203     -1.8457     22.5576          19.4886      8.3726     22.7609
          3     -13.8559      1.5067   -124.9901         -13.9379      1.6087   -114.6809
          (     -55.8715    134.5795     -0.1820 ) (     -45.3285    134.0286     -0.2063 )
    2     1     -41.1722    -10.1253    -12.9112         -30.0707    -10.9650    -12.9532
          2      -4.6632     -8.5039     18.4456          -5.5949      1.7144     18.6490
          3     -17.3290      9.3937    104.8510         -17.4110      9.4957    115.1601
          (      18.3916    151.9930      0.5464 ) (      28.9346    151.6473      0.5485 )
    3     1      -1.4288    -27.0632      3.9218           9.6726    -27.9029      3.8798
          2     -16.7331     53.9700    -39.6458         -17.6647     64.1883    -39.4425
          3      -1.5480    -62.4473    -75.7915          -1.6300    -62.3453    -65.4824
          (      -7.7501    171.1761     -0.0187 ) (       2.7929    171.4483     -0.0207 )
    4     1     -60.8112     38.3627    -52.9315         -49.7097     37.5231    -52.9735
          2       2.6984     -3.0452     16.5605           1.7667      7.1732     16.7638
          3     -37.0317     56.2023    -98.9312         -37.1137     56.3043    -88.6221
          (     -54.2625    151.0046     -0.4580 ) (     -43.7195    150.5018     -0.4649 )
    5     1     -89.1465    -31.6264     -5.2089         -78.0450    -32.4661     -5.2509
          2     -23.1859      3.4519     41.4224         -24.1176     13.6702     41.6257
          3     -23.9647     96.1152   -100.3505         -24.0467     96.2171    -90.0414
          (     -62.0150    179.5158      0.5732 ) (     -51.4720    180.0971      0.5690 )
    6     1      39.7909     33.5224     12.9759          50.8923     32.6828     12.9338
          2      30.0794     70.5625    -40.1569          29.1477     80.7808    -39.9536
          3       8.4985    -58.2837    -53.9319           8.4165    -58.1818    -43.6228
          (      18.8071    174.7538     -0.2167 ) (      29.3501    173.8773     -0.2325 )
    7     1    -121.6406      9.0166      0.0008        -110.5391      8.1769     -0.0412
          2      -5.8261     19.2166     30.1590          -6.7577     29.4350     30.3623
          3      15.0833      1.2855   -133.7893          15.0013      1.3875   -123.4802
          (     -78.7378    159.4317      0.7480 ) (     -68.1948    159.2703      0.7399 )
    8     1    -103.0581    -13.6022      4.1353         -91.9567    -14.4419      4.0933
          2     -11.1336    -21.1548      2.5698         -12.0652    -10.9365      2.7731
          3      11.3991     -4.8462     87.6608          11.3171     -4.7443     97.9699
          (     -12.1841    193.1796      0.1117 ) (      -1.6411    192.6619      0.1125 )
    9     1    -101.2269    -48.4868    -11.0581         -90.1254    -49.3264    -11.1001
          2     -28.0100     -2.9826    -27.0020         -28.9417      7.2357    -26.7987
          3     -15.9115    -37.4009    -98.7233         -15.9935    -37.2990    -88.4141
          (     -67.6443    149.0472      0.3786 ) (     -57.1013    149.4807      0.3745 )
   10     1       6.6180     36.6233    -19.7943          17.7194     35.7836    -19.8363
          2      26.3372     37.2564     65.0629          25.4056     47.4747     65.2663
          3      -0.7281     76.2870    -78.2933          -0.8101     76.3890    -67.9842
          (     -11.4730    195.1922     -0.2171 ) (      -0.9300    194.7761     -0.2307 )
   11     1      -0.1323    -43.0959      7.3544          10.9692    -43.9356      7.3124
          2     -26.6309     42.2196     56.6703         -27.5625     52.4379     56.8736
          3       7.2614     54.9324    -62.9009           7.1794     55.0344    -52.5917
          (      -6.9379    169.4679     -0.0073 ) (       3.6051    170.4077     -0.0073 )
   12     1    -100.9385     49.9583    -19.9614         -89.8371     49.1187    -20.0034
          2      28.6830     16.4349    -36.3312          27.7513     26.6532    -36.1278
          3       7.3596    -94.5048    -83.3651           7.2775    -94.4028    -73.0560
          (     -55.9563    182.7007      0.7412 ) (     -45.4133    181.3215      0.7457 )
   13     1      95.8627      5.7459     -5.5562         106.9641      4.9062     -5.5982
          2      -1.3672      0.7102    -25.2655          -2.2989     10.9285    -25.0622
          3      -8.6429    -32.1054     25.5091          -8.7249    -32.0034     35.8182
          (      40.6940    115.0484     -0.0703 ) (      51.2370    115.7016     -0.0628 )
   14     1      56.6917     -3.6511     -1.8356          67.7931     -4.4908     -1.8776
          2      14.6625     66.9308     36.2718          13.7308     77.1491     36.4752
          3      -2.3296     19.1969    150.9492          -2.4116     19.2989    161.2584
          (      91.5239    107.5838      0.7788 ) (     102.0669    106.4688      0.8097 )
   15     1      48.9293    -51.0575     -0.8918          60.0308    -51.8972     -0.9338
          2     -72.1120     91.3254    -14.8459         -73.0436    101.5437    -14.6425
          3     -10.9575    -18.3034     69.2572         -11.0395    -18.2015     79.5663
          (      69.8373    134.9271     -0.0227 ) (      80.3803    136.2180     -0.0191 )
   16     1     -42.9249     31.9265    -22.5280         -31.8234     31.0869    -22.5700
          2      50.9890     50.4919     90.5177          50.0574     60.7103     90.7210
          3     -11.9782     73.4123    -18.9193         -12.0602     73.5142     -8.6102
          (      -3.7841    208.4319      0.2505 ) (       6.7589    207.6613      0.2509 )
   17     1     -14.4906    -28.1825      8.5667          -3.3892    -29.0222      8.5247
          2     -46.7120     58.9099     74.1091         -47.6437     69.1282     74.3125
          3      17.8142     75.2956    -17.3903          17.7322     75.3975     -7.0812
          (       9.0096    188.6389      0.2095 ) (      19.5526    189.4127      0.2024 )
   18     1      21.2430     68.4082     19.0009          32.3445     67.5686     18.9589
          2      75.9745     78.5871    -15.4082          75.0429     88.8055    -15.2049
          3      20.8629    -25.8857     67.4730          20.7809    -25.7838     77.7822
          (      55.7677    163.6576     -0.3440 ) (      66.3107    161.6954     -0.3445 )
   19     1     102.6034     -1.8180      7.9669         113.7049     -2.6576      7.9249
          2      -5.2787     53.6832     37.9979          -6.2104     63.9015     38.2012
          3      12.7047     68.8523     28.7990          12.6227     68.9543     39.1081
          (      61.6952    119.5139     -0.8263 ) (      72.2382    120.0971     -0.8326 )
   20     1      42.1716      9.4325      3.1603          53.2731      8.5929      3.1183
          2      14.9658     45.6502     16.6051          14.0342     55.8686     16.8084
          3       4.7107      9.7451    148.4725           4.6287      9.8471    158.7816
          (      78.7648    119.1102      0.6090 ) (      89.3078    117.8855      0.6357 )
   21     1      -4.2150    -19.5891     -1.8748           6.8865    -20.4288     -1.9168
          2     -27.7787      1.1871    -36.6201         -28.7103     11.4055    -36.4167
          3     -12.4542    -59.1476    -14.1040         -12.5362    -59.0457     -3.7949
          (      -5.7106    108.5285     -0.1450 ) (       4.8323    109.0088     -0.1568 )
   22     1     -26.4445     47.9433     15.2853         -15.3430     47.1036     15.2433
          2      42.2763     76.6286     26.1831          41.3446     86.8470     26.3864
          3      22.8820     38.6315     64.5062          22.7999     38.7334     74.8153
          (      38.2301    162.7485     -0.0250 ) (      48.7731    161.2023     -0.0158 )
   23     1       7.4722    -44.7705     -2.1795          18.5737    -45.6101     -2.2215
          2     -32.2905     59.2254     27.4487         -33.2222     69.4438     27.6520
          3      14.8263     37.5273     52.7288          14.7443     37.6293     63.0379
          (      39.8088    116.0781     -0.0750 ) (      50.3518    116.9433     -0.0782 )
   24     1     -28.3481     24.2494     31.1991         -17.2466     23.4097     31.1571
          2      36.2578      4.3664    -57.2831          35.3261     14.5847    -57.0798
          3      22.6255    -59.3678    -12.0320          22.5434    -59.2658     -1.7229
          (     -12.0046    144.7287     -0.2036 ) (      -1.4616    143.5361     -0.2022 )
   25     1      63.9203     10.8086      1.7355          75.0217      9.9689      1.6935
          2      -0.0193     31.8359     44.6118          -0.9510     42.0543     44.8151
          3      12.2601     69.5106    -11.8520          12.1781     69.6125     -1.5429
          (      27.9681    127.8378     -0.7144 ) (      38.5110    127.6340     -0.7404 )
   26     1     -84.0900     -3.6333     36.1859         -72.9886     -4.4730     36.1439
          2      15.4013     26.7909     -2.4696          14.4696     37.0092     -2.2663
          3      27.7295     -4.0424     13.4467          27.6475     -3.9404     23.7558
          (     -14.6175    121.5805     -0.9168 ) (      -4.0745    120.6310     -0.9170 )
   27     1     -47.2904    -45.1502     -6.3138         -36.1889    -45.9899     -6.3558
          2     -34.4150     15.6004    -46.9101         -35.3467     25.8187    -46.7068
          3      -9.5967    -48.2236    -40.2353          -9.6787    -48.1217    -29.9262
          (     -23.9751    141.1657      0.2617 ) (     -13.4321    141.7608      0.2534 )
   28     1       1.6214     36.2129    -23.1623          12.7229     35.3733    -23.2043
          2      21.5506     75.7794     29.0134          20.6190     85.9978     29.2168
          3     -21.0844     35.2719     17.1653         -21.1664     35.3739     27.4744
          (      31.5220    124.6780     -0.0054 ) (      42.0650    123.6266     -0.0057 )
   29     1      -4.1231    -40.3597      9.0287           6.9784    -41.1994      8.9866
          2     -37.8937     71.0984     30.8053         -38.8253     81.3168     31.0086
          3      18.4113     33.9610     35.7632          18.3293     34.0630     46.0724
          (      34.2462    129.3458     -0.0329 ) (      44.7892    130.0352     -0.0337 )
   30     1     -49.7676     73.8606     10.4105         -38.6661     73.0209     10.3685
          2      33.7020     12.5867    -59.3524          32.7704     22.8051    -59.1491
          3      32.2858    -73.2856    -38.5104          32.2038    -73.1836    -28.2013
          (     -25.2304    188.1439     -0.0196 ) (     -14.6874    186.6491     -0.0204 )
   31     1     100.4687      2.1432     -4.1770         111.5702      1.3035     -4.2190
          2      -4.8101     12.4013    -21.2506          -5.7418     22.6197    -21.0473
          3     -16.1117     -7.2620     -6.2798         -16.1937     -7.1601      4.0294
          (      35.5301    116.2025      0.4024 ) (      46.0731    116.9763      0.4092 )
   32     1      13.4114     -3.9555    -39.7361          24.5128     -4.7952    -39.7781
          2      -3.8803     53.7241     20.5900          -4.8120     63.9424     20.7934
          3     -22.6243     13.2627     48.7676         -22.7063     13.3647     59.0768
          (      38.6344     83.5240     -0.1511 ) (      49.1773     83.5304     -0.1222 )
   33     1      17.5615    -40.5150    -35.4478          28.6630    -41.3546    -35.4898
          2     -53.3453    109.6553    -14.8990         -54.2769    119.8737    -14.6957
          3     -27.8982    -12.3058     35.4806         -27.9802    -12.2038     45.7897
          (      54.2325    151.9540     -0.0337 ) (      64.7754    152.6161     -0.0290 )
   34     1     -20.9213     41.8207    -39.7460          -9.8199     40.9811    -39.7881
          2      33.8249     22.2429     64.4155          32.8932     32.4612     64.6189
          3     -28.2161    102.0526    -41.1095         -28.2981    102.1546    -30.8004
          (     -13.2627    203.8927     -0.2199 ) (      -2.7197    203.4001     -0.2234 )
   35     1     -46.8065    -20.9121     37.5583         -35.7051    -21.7517     37.5163
          2     -35.8681     10.5458     47.7490         -36.7998     20.7642     47.9523
          3      13.8622    104.8454    -58.5238          13.7802    104.9473    -48.2147
          (     -31.5948    186.0441     -0.0218 ) (     -21.0519    186.6254     -0.0309 )
   36     1      37.7770     48.9612     23.9701          48.8785     48.1215     23.9280
          2      44.0234    111.3150    -10.1939          43.0917    121.5333     -9.9906
          3      13.8705    -20.6509     55.1440          13.7885    -20.5489     65.4531
          (      68.0787    130.0925      0.0518 ) (      78.6216    128.2874      0.0546 )
   37     1    1130.3430     -0.7662      0.0338        1141.4445     -1.6058     -0.0082
          2      -0.2620   1140.0110      8.7205          -1.1937   1150.2294      8.9239
          3      -9.2215    -12.5132   1122.8770          -9.3035    -12.4112   1133.1861
          (    1131.0770     19.7194     -0.2186 ) (    1141.6200     19.6656     -0.2859 )
   38     1    1107.1651    -17.0351      2.4129        1118.2666    -17.8748      2.3708
          2     -16.5834   1147.5524     -1.1098         -17.5151   1157.7708     -0.9065
          3       5.5629      3.6617   1154.1803           5.4808      3.7637   1164.4894
          (    1136.2993     53.7782     -0.9654 ) (    1146.8423     53.6598     -0.9884 )
   39     1    1110.9410     25.2897      2.3922        1122.0425     24.4501      2.3502
          2      30.4605   1142.2686      1.7278          29.5289   1152.4870      1.9312
          3       3.1749      3.8337   1152.1520           3.0929      3.9356   1162.4612
          (    1135.1206     65.7369     -0.6973 ) (    1145.6635     63.9551     -0.6962 )
   40     1    1124.3965     12.0366     -2.5993        1135.4980     11.1969     -2.6413
          2       7.9374   1131.6200     22.5104           7.0058   1141.8384     22.7137
          3      -2.7084     19.8301   1117.7227          -2.7905     19.9321   1128.0319
          (    1124.5798     49.1099     -0.0402 ) (    1135.1227     48.6445     -0.0735 )
   41     1    3296.8488    523.0371      9.6219        3307.9503    522.1975      9.5799
          2     438.0483   3153.9141     10.4736         437.1166   3164.1325     10.6770
          3       9.1816    -13.0512   3102.9423           9.0996    -12.9493   3113.2514
          (    3184.5684    971.8601      0.2517 ) (    3195.1114    970.2341      0.2529 )
   42     1    3313.5516   -536.5399    -10.4768        3324.6531   -537.3796    -10.5188
          2    -473.6012   3114.5408     -0.6311        -474.5329   3124.7591     -0.4277
          3       5.5924     10.5193   3076.2634           5.5104     10.6212   3086.5726
          (    3168.1186   1029.6107      0.2677 ) (    3178.6616   1031.5226      0.2679 )
   43     1    3024.8070    -25.0062     -1.0431        3035.9085    -25.8458     -1.0851
          2      -5.6871   2921.7670    -69.2247          -6.6188   2931.9853    -69.0214
          3       5.8221   -224.3275   3105.3121           5.7401   -224.2255   3115.6212
          (    3017.2954    347.5845     -0.0670 ) (    3027.8383    347.5286     -0.0724 )
   44     1    3054.6858    -13.6884      5.8593        3065.7873    -14.5281      5.8173
          2       2.5218   2914.9266     81.7346           1.5902   2925.1450     81.9380
          3       1.1227    226.1697   3092.0497           1.0406    226.2717   3102.3589
          (    3020.5541    355.4045     -0.2897 ) (    3031.0970    355.7582     -0.2945 )
   45     1    3118.4368   -253.9387     -2.1346        3129.5383   -254.7783     -2.1766
          2     -69.4478   2929.2130     -5.5781         -70.3795   2939.4313     -5.3748
          3       5.6136      1.9655   3049.4813           5.5316      2.0675   3059.7904
          (    3032.3770    374.7173     -0.1367 ) (    3042.9200    376.6875     -0.1341 )
   46     1    3099.6783    260.1498     10.2903        3110.7797    259.3101     10.2483
          2      57.3106   2907.5745      2.8475          56.3789   2917.7929      3.0509
          3       0.2607      3.0397   3041.7343           0.1787      3.1417   3052.0435
          (    3016.3290    371.3063     -0.2033 ) (    3026.8720    370.2539     -0.2019 )
   47     1    3022.4163    -20.6522    -14.1190        3033.5178    -21.4919    -14.1610
          2     -13.8492   2909.9623    -61.5612         -14.7808   2920.1806    -61.3578
          3       6.0054   -222.2336   3098.7697           5.9234   -222.1316   3109.0788
          (    3010.3828    342.5442     -0.1177 ) (    3020.9257    342.5059     -0.1236 )
   48     1    3080.7187    -20.4353      6.7182        3091.8202    -21.2749      6.6762
          2      -4.6447   2936.7196     88.8593          -5.5764   2946.9380     89.0626
          3      -6.1318    224.8263   3187.6614          -6.2138    224.9283   3197.9706
          (    3068.3666    402.4500     -0.0954 ) (    3078.9096    402.8515     -0.0999 )
   49     1    3086.3094   -182.5024      3.6399        3097.4109   -183.3420      3.5979
          2     -56.0030   2920.6123      0.4136         -56.9347   2930.8306      0.6170
          3      -7.9853      2.8203   3051.6452          -8.0673      2.9223   3061.9543
          (    3019.5223    290.4887     -0.3310 ) (    3030.0653    292.4540     -0.3263 )
   50     1    3052.4167    169.8595    -11.8406        3063.5182    169.0198    -11.8826
          2      51.4628   2906.8932     -2.6053          50.5311   2917.1116     -2.4019
          3      -2.9914      4.9126   3054.3820          -3.0734      5.0146   3064.6911
          (    3004.5640    265.5917     -0.5569 ) (    3015.1070    264.6103     -0.5564 )
   51     1    3056.7138    -14.0255    -12.6220        3067.8153    -14.8651    -12.6640
          2       2.5146   2921.2139    -47.8172           1.5829   2931.4322    -47.6139
          3      -3.9125   -215.4871   3188.2566          -3.9945   -215.3852   3198.5657
          (    3055.3947    375.5596     -0.0123 ) (    3065.9377    375.4717     -0.0175 )
   52     1    3044.4244    -16.2844     27.6821        3055.5258    -17.1241     27.6400
          2     -12.5783   2912.1367     86.6656         -13.5100   2922.3550     86.8689
          3      -3.4847    227.9054   3092.3034          -3.5667    228.0074   3102.6125
          (    3016.2881    364.1176     -0.2438 ) (    3026.8311    364.5219     -0.2493 )
   53     1    3065.9280   -190.1304     11.7750        3077.0294   -190.9700     11.7330
          2     -47.7691   2915.8282      8.0725         -48.7007   2926.0466      8.2759
          3       3.9687      8.6189   3055.5090           3.8866      8.7209   3065.8182
          (    3012.4217    282.0014     -0.4636 ) (    3022.9647    283.9688     -0.4581 )
   54     1    3035.8754    183.6372     -1.5183        3046.9769    182.7976     -1.5603
          2      47.7731   2904.8207      2.3280          46.8415   2915.0390      2.5313
          3       6.3224     -1.9739   3059.5318           6.2404     -1.8719   3069.8409
          (    3000.0760    266.0556     -0.6693 ) (    3010.6189    264.9561     -0.6693 )
   55     1    7890.4889     48.0503     20.7541        7901.5904     47.2107     20.7120
          2      31.3007   7962.3080    230.7198          30.3690   7972.5264    230.9231
          3       8.2694    133.2222   8863.7628           8.1873    133.3242   8874.0720
          (    8238.8532   1031.7087      0.8425 ) (    8249.3962   1030.4435      0.8461 )
   56     1    7689.9100      9.6378    -14.9858        7701.0115      8.7981    -15.0278
          2     -11.8681   8011.7912   -213.9173         -12.7997   8022.0096   -213.7139
          3     -25.2228    -80.9310   8802.1043         -25.3048    -80.8290   8812.4134
          (    8167.9352   1139.5462      0.4809 ) (    8178.4781   1138.7223      0.4819 )
   57     1    7979.0333     19.6434    -24.2270        7990.1347     18.8038    -24.2690
          2     -13.6365   8062.0740   -181.2999         -14.5681   8072.2924   -181.0966
          3       8.4356    -37.6515   8893.8546           8.3536    -37.5495   8904.1637
          (    8311.6540    929.1901      0.8514 ) (    8322.1969    928.3168      0.8532 )
   58     1    7858.4493     -4.3594    -27.6663        7869.5508     -5.1991    -27.7083
          2     -28.3865   8132.2478    126.0630         -29.3182   8142.4661    126.2663
          3     -49.7066     83.4150   8880.5026         -49.7887     83.5169   8890.8117
          (    8290.3999   1040.0654      0.4963 ) (    8300.9429   1039.4203      0.4975 )
   59     1    9398.5334     48.8936   -158.1667        9409.6349     48.0539   -158.2087
          2      64.0604   9701.0454    -23.4425          63.1288   9711.2637    -23.2391
          3    -163.8519    -54.2683   9400.8802        -163.9339    -54.1664   9411.1893
          (    9500.1530    490.0996     -0.2053 ) (    9510.6960    489.1934     -0.2096 )
   60     1    9322.7268    -65.4705   -149.1748        9333.8283    -66.3101   -149.2169
          2     -64.2660   9732.7517     19.6948         -65.1977   9742.9701     19.8982
          3    -128.8439     54.3294   9409.7078        -128.9259     54.4313   9420.0169
          (    9488.3954    535.0183     -0.0244 ) (    9498.9384    534.9914     -0.0228 )
```

The susceptibility's mean is -501.2. For a cell of 845.5 Å³ that is -0.984×10⁻⁶ by volume, so the sample's own field adds −(8π/3) × (-0.984) = 8.25 ppm. Atom 1's tensor without that term has the diagonal -40.78, -1.85, -124.99, whose mean is -55.87. With the term, and averaged over like atoms, O1 has -47.63 ppm. Like atoms differ by at most 0.00 ppm before they are averaged.

| Site | σ₁₁ | σ₂₂ | σ₃₃ | Isotropic |
| --- | --- | --- | --- | --- |
| O1 | -119.3 | -38.5 | 15.0 | -47.6 |
| O2 | -35.3 | -1.0 | 116.2 | 26.6 |
| O3 | -85.9 | 1.7 | 85.6 | 0.5 |
| O4 | -133.0 | -22.7 | 17.7 | -46.0 |
| O5 | -126.8 | -87.9 | 53.3 | -53.8 |
| O6 | -66.7 | 40.4 | 107.5 | 27.1 |
| O7 | -130.5 | -109.8 | 28.9 | -70.5 |
| O8 | -96.6 | -11.1 | 95.9 | -3.9 |
| O9 | -124.8 | -78.1 | 24.7 | -59.4 |
| O10 | -108.1 | 11.7 | 86.8 | -3.2 |
| O11 | -84.1 | 1.8 | 86.2 | 1.3 |
| O12 | -116.0 | -92.8 | 65.7 | -47.7 |
| O13 | -10.1 | 51.4 | 105.6 | 48.9 |
| O14 | 60.8 | 71.3 | 167.3 | 99.8 |
| O15 | 9.7 | 78.9 | 145.7 | 78.1 |
| O16 | -90.8 | -12.9 | 117.0 | 4.5 |
| O17 | -71.0 | 4.4 | 118.3 | 17.3 |
| O18 | -26.3 | 82.5 | 135.8 | 64.0 |
| O19 | -6.7 | 103.2 | 113.3 | 69.9 |
| O20 | 40.4 | 62.3 | 158.4 | 87.0 |
| O21 | -54.8 | 8.2 | 54.2 | 2.5 |
| O22 | -34.7 | 47.4 | 126.7 | 46.5 |
| O23 | -11.8 | 51.0 | 104.9 | 48.1 |
| O24 | -80.5 | 6.0 | 63.3 | -3.8 |
| O25 | -43.3 | 67.6 | 84.4 | 36.2 |
| O26 | -85.2 | 30.5 | 35.6 | -6.4 |
| O27 | -80.6 | -27.8 | 61.1 | -15.7 |
| O28 | -22.3 | 40.0 | 101.6 | 39.8 |
| O29 | -23.1 | 43.9 | 106.7 | 42.5 |
| O30 | -111.1 | -15.8 | 75.9 | -17.0 |
| O31 | -6.8 | 27.9 | 110.2 | 43.8 |
| O32 | 3.3 | 50.5 | 86.8 | 46.9 |
| O33 | -14.5 | 63.9 | 138.0 | 62.5 |
| O34 | -114.4 | 10.1 | 89.2 | -5.0 |
| O35 | -117.5 | -21.5 | 69.0 | -23.3 |
| O36 | 13.2 | 73.9 | 141.9 | 76.3 |
| K1 | 1128.5 | 1141.2 | 1148.3 | 1139.3 |
| K2 | 1109.0 | 1162.2 | 1162.5 | 1144.5 |
| K3 | 1103.8 | 1158.2 | 1168.1 | 1143.4 |
| K4 | 1107.9 | 1134.0 | 1156.6 | 1132.8 |
| Ag1 | 2748.5 | 3110.9 | 3719.0 | 3192.8 |
| Ag2 | 2706.9 | 3084.2 | 3738.0 | 3176.4 |
| Sb1 | 2847.6 | 3033.9 | 3195.1 | 3025.5 |
| Sb2 | 2833.6 | 3063.7 | 3189.2 | 3028.8 |
| Sb3 | 2844.1 | 3057.4 | 3220.4 | 3040.6 |
| Sb4 | 2826.9 | 3049.4 | 3197.4 | 3024.6 |
| Sb5 | 2840.4 | 3032.7 | 3182.8 | 3018.6 |
| Sb6 | 2868.6 | 3090.0 | 3271.3 | 3076.6 |
| Sb7 | 2865.9 | 3059.5 | 3157.9 | 3027.8 |
| Sb8 | 2855.9 | 3061.8 | 3120.7 | 3012.8 |
| Sb9 | 2874.9 | 3065.8 | 3250.3 | 3063.6 |
| Sb10 | 2827.2 | 3054.8 | 3191.6 | 3024.5 |
| Sb11 | 2857.2 | 3064.0 | 3140.8 | 3020.7 |
| Sb12 | 2846.2 | 3067.4 | 3111.4 | 3008.3 |
| Hg1 | 7877.0 | 7956.7 | 8907.6 | 8247.1 |
| Hg2 | 7698.3 | 7993.4 | 8836.9 | 8176.2 |
| Hg3 | 7987.7 | 8056.0 | 8916.0 | 8319.9 |
| Hg4 | 7865.1 | 8126.4 | 8904.5 | 8298.6 |
| Tl1 | 9246.6 | 9542.4 | 9736.1 | 9508.4 |
| Tl2 | 9227.1 | 9500.7 | 9762.1 | 9496.6 |

| Site | Atoms | Isotropic shielding (ppm) | Span (ppm) | Skew |
| --- | --- | --- | --- | --- |
| O1 | 1 | -27.7 ± 19.9 | 87.2 ± 47.1 | -0.14 |
| O2 | 1 | 24.7 ± 1.9 | 162.0 ± 10.4 | +0.56 |
| O3 | 1 | 23.6 ± 23.1 | 142.7 ± 28.9 | +0.08 |
| O4 | 1 | -6.3 ± 39.8 | 83.9 ± 66.8 | -0.25 |
| O5 | 1 | -4.6 ± 49.1 | 125.1 ± 55.0 | +0.59 |
| O6 | 1 | 53.6 ± 26.6 | 124.8 ± 49.4 | -0.01 |
| O7 | 1 | -39.2 ± 31.3 | 97.3 ± 62.2 | +0.18 |
| O8 | 1 | 10.2 ± 14.1 | 185.2 ± 7.4 | +0.30 |
| O9 | 1 | -10.9 ± 48.5 | 102.2 ± 47.3 | +0.57 |
| O10 | 1 | 22.8 ± 26.1 | 155.1 ± 39.9 | +0.01 |
| O11 | 1 | 41.7 ± 40.4 | 127.4 ± 42.9 | +0.18 |
| O12 | 1 | 0.2 ± 47.9 | 119.2 ± 62.4 | +0.89 |
| O13 | 1 | 39.3 ± 9.6 | 131.5 ± 15.9 | +0.30 |
| O14 | 1 | 66.2 ± 33.6 | 113.5 ± 7.0 | +0.07 |
| O15 | 1 | 65.8 ± 12.3 | 130.8 ± 5.2 | +0.07 |
| O16 | 1 | 11.0 ± 6.5 | 155.5 ± 52.3 | +0.11 |
| O17 | 1 | 16.7 ± 0.5 | 159.0 ± 30.3 | -0.09 |
| O18 | 1 | 58.5 ± 5.5 | 136.9 ± 25.2 | -0.21 |
| O19 | 1 | 50.5 ± 19.5 | 137.9 ± 17.9 | -0.09 |
| O20 | 1 | 58.7 ± 28.3 | 117.0 ± 0.9 | +0.09 |
| O21 | 1 | 10.2 ± 7.7 | 116.2 ± 7.2 | -0.16 |
| O22 | 1 | 45.9 ± 0.5 | 151.5 ± 9.9 | +0.04 |
| O23 | 1 | 51.7 ± 3.6 | 112.3 ± 4.5 | +0.00 |
| O24 | 1 | 4.1 ± 7.8 | 141.5 ± 2.3 | -0.32 |
| O25 | 1 | 40.7 ± 4.5 | 149.6 ± 21.8 | -0.20 |
| O26 | 1 | 11.6 ± 18.0 | 129.5 ± 8.7 | -0.53 |
| O27 | 1 | 17.2 ± 33.0 | 141.4 ± 0.3 | +0.10 |
| O28 | 1 | 60.4 ± 20.7 | 109.3 ± 14.6 | +0.57 |
| O29 | 1 | 63.1 ± 20.6 | 114.9 ± 14.9 | +0.18 |
| O30 | 1 | 12.1 ± 29.1 | 159.7 ± 27.2 | -0.08 |
| O31 | 1 | 44.4 ± 0.6 | 150.5 ± 33.5 | +0.42 |
| O32 | 1 | 40.7 ± 6.1 | 106.9 ± 23.4 | -0.31 |
| O33 | 1 | 71.8 ± 9.3 | 122.4 ± 30.1 | +0.22 |
| O34 | 1 | 22.2 ± 27.2 | 167.5 ± 36.0 | -0.16 |
| O35 | 1 | 8.3 ± 31.6 | 150.0 ± 36.6 | -0.08 |
| O36 | 1 | 81.3 ± 5.0 | 106.8 ± 21.8 | +0.20 |
| K1 | 1 | 1139.1 ± 0.2 | 30.1 ± 10.3 | -0.79 |
| K2 | 1 | 1147.4 ± 2.9 | 55.9 ± 2.4 | -0.75 |
| K3 | 1 | 1146.8 ± 3.4 | 61.6 ± 2.6 | -0.69 |
| K4 | 1 | 1136.2 ± 3.3 | 43.3 ± 5.5 | -0.76 |
| Ag1 | 1 | 3256.5 ± 63.7 | 998.7 ± 28.2 | -0.07 |
| Ag2 | 1 | 3249.6 ± 73.2 | 1031.1 ± <0.1 | -0.07 |
| Sb1 | 1 | 2929.4 ± 96.1 | 212.4 ± 135.1 | -0.73 |
| Sb2 | 1 | 2935.7 ± 93.1 | 219.2 ± 136.4 | -0.95 |
| Sb3 | 1 | 2940.9 ± 99.8 | 228.5 ± 147.8 | -0.58 |
| Sb4 | 1 | 2932.2 ± 92.4 | 226.4 ± 144.1 | -0.65 |
| Sb5 | 1 | 2931.2 ± 87.4 | 201.1 ± 141.3 | -0.88 |
| Sb6 | 1 | 2957.0 ± 119.6 | 208.5 ± 194.1 | -0.74 |
| Sb7 | 1 | 2917.8 ± 110.0 | 218.4 ± 73.7 | -0.65 |
| Sb8 | 1 | 2910.3 ± 102.5 | 231.5 ± 33.3 | -0.56 |
| Sb9 | 1 | 2950.4 ± 113.2 | 174.2 ± 201.2 | -0.84 |
| Sb10 | 1 | 2929.0 ± 95.6 | 229.9 ± 134.5 | -0.82 |
| Sb11 | 1 | 2917.8 ± 102.9 | 215.0 ± 68.6 | -0.67 |
| Sb12 | 1 | 2912.2 ± 96.2 | 230.3 ± 34.9 | -0.60 |
| Hg1 | 1 | 8290.9 ± 43.8 | 1036.2 ± 5.7 | +0.93 |
| Hg2 | 1 | 8305.9 ± 129.8 | 996.6 ± 142.1 | +0.94 |
| Hg3 | 1 | 8334.4 ± 14.5 | 975.1 ± 46.8 | +0.97 |
| Hg4 | 1 | 8374.9 ± 76.3 | 974.9 ± 64.5 | +0.86 |
| Tl1 | 1 | 9540.0 ± 31.6 | 414.4 ± 75.1 | -0.26 |
| Tl2 | 1 | 9531.3 ± 34.6 | 437.8 ± 97.3 | -0.12 |

### Hg2Sb2O7, a competing phase

It has no shieldings, since its least direct gap is under 1 eV, where the response converges too slowly with the k-mesh to be trusted.

### KSbO3, a competing phase

Within 0.02 Å its space group is Pn-3, and its cell of 60 atoms has these vectors in Å, which fix x, y and z: a₁ = (9.5936, 0.0000, 0.0000); a₂ = (0.0000, 9.5936, 0.0000); a₃ = (0.0000, 0.0000, 9.5936). Each atom's number in VASP's tables for this cell (a supercell has its own), its site and its fractional coordinates are:

```
  1 O1    0.84326 0.49664 0.20966
  2 O1    0.15674 0.50336 0.20966
  3 O1    0.15674 0.49664 0.79034
  4 O1    0.20966 0.15674 0.50336
  5 O1    0.49664 0.79034 0.15674
  6 O1    0.50336 0.20966 0.15674
  7 O1    0.20966 0.84326 0.49664
  8 O1    0.49664 0.20966 0.84326
  9 O1    0.79034 0.15674 0.49664
 10 O1    0.79034 0.84326 0.50336
 11 O1    0.50336 0.79034 0.84326
 12 O1    0.84326 0.50336 0.79034
 13 O1    0.65674 0.00336 0.29034
 14 O1    0.34326 0.99664 0.29034
 15 O2    0.50000 0.50000 0.13861
 16 O1    0.34326 0.00336 0.70966
 17 O1    0.00336 0.70966 0.34326
 18 O1    0.99664 0.29034 0.34326
 19 O1    0.29034 0.65674 0.00336
 20 O1    0.00336 0.29034 0.65674
 21 O1    0.70966 0.34326 0.00336
 22 O1    0.70966 0.65674 0.99664
 23 O1    0.99664 0.70966 0.65674
 24 O1    0.65674 0.99664 0.70966
 25 O2    0.00000 0.00000 0.63861
 26 O2    0.00000 0.63861 0.00000
 27 O2    0.63861 0.00000 0.00000
 28 O2    0.00000 0.36139 0.00000
 29 O2    0.36139 0.00000 0.00000
 30 O2    0.00000 0.00000 0.36139
 31 O2    0.50000 0.50000 0.86139
 32 O2    0.50000 0.86139 0.50000
 33 O2    0.86139 0.50000 0.50000
 34 O2    0.50000 0.13861 0.50000
 35 O2    0.13861 0.50000 0.50000
 36 O1    0.29034 0.34326 0.99664
 37 K1    0.25000 0.25000 0.25000
 38 K1    0.25000 0.75000 0.75000
 39 K1    0.75000 0.75000 0.25000
 40 K1    0.75000 0.25000 0.75000
 41 K2    0.84678 0.84678 0.84678
 42 K2    0.84678 0.15322 0.15322
 43 K2    0.15322 0.15322 0.84678
 44 K2    0.15322 0.84678 0.15322
 45 K2    0.65322 0.65322 0.65322
 46 K2    0.65322 0.34678 0.34678
 47 K2    0.34678 0.34678 0.65322
 48 K2    0.34678 0.65322 0.34678
 49 Sb1   0.00000 0.50000 0.65798
 50 Sb1   0.50000 0.65798 0.00000
 51 Sb1   0.65798 0.00000 0.50000
 52 Sb1   0.50000 0.34202 0.00000
 53 Sb1   0.34202 0.00000 0.50000
 54 Sb1   0.00000 0.50000 0.34202
 55 Sb1   0.50000 0.00000 0.84202
 56 Sb1   0.00000 0.84202 0.50000
 57 Sb1   0.84202 0.50000 0.00000
 58 Sb1   0.00000 0.15798 0.50000
 59 Sb1   0.15798 0.50000 0.00000
 60 Sb1   0.50000 0.00000 0.15798
```

| Site | Atoms in the cell | Neighbours (within 1.2 times either atom's nearest, as they are or scaled by covalent radii, with no atom but hydrogen between; a cation among anions lists only those) |
| --- | --- | --- |
| O1 | 24 | 2 Sb at 1.97–2.01 Å; 2 K at 2.62–2.67 Å |
| O2 | 12 | 2 Sb at 2.02 Å; 2 K at 2.88 Å |
| K1 | 4 | 6 O at 2.62 Å |
| K2 | 8 | 6 O at 2.67–2.88 Å |
| Sb1 | 12 | 6 O at 1.97–2.02 Å |

The main mesh makes the crystal repeat after at least 19.2 Å, with 8 k-points. On it r²SCAN-L's least direct gap is 3.20 eV. VASP's susceptibility, in 10⁻⁶ cm³ per mole of cells, and its tensors, in ppm, are:

```
Approximate magnetic susceptibility, vGv (10^-6 cm^3/mole)
     1       -532.798728         -0.000000         -0.000000
     2         -0.000000       -532.798728          0.000000
     3          0.000000          0.000000       -532.798728

CSA tensor (J. Mason, Solid State Nucl. Magn. Reson. 2, 285 (1993))
  for chemical shielding  (including the isotropic core contribution)
  BDIR labels direction of applied magnetic field (i.e. B0)
  For BDIR==1, B0 along x-axis, etc.
  Induced field listed along cartesian directions for each BDIR
 ------------------------------------------------------------------------------------------
                 EXCLUDING G=0 CONTRIBUTION              INCLUDING G=0 CONTRIBUTION
 ------------------------------------------------------------------------------------------
  ion  BDIR            X           Y           Z                X           Y           Z
          (   iso_shield        span        skew ) (   iso_shield        span        skew )
 ------------------------------------------------------------------------------------------
    1     1      64.3793      2.1870     22.5714          73.8351      2.1870     22.5714
          2       2.9485     25.8938     -2.7075           2.9485     35.3496     -2.7075
          3      30.8641     -2.4864    113.0997          30.8641     -2.4864    122.5554
          (      67.7909     99.4634      0.4459 ) (      77.2467     99.4634      0.4459 )
    2     1      64.3793      2.1870    -22.5714          73.8351      2.1870    -22.5714
          2       2.9485     25.8938      2.7075           2.9485     35.3496      2.7075
          3     -30.8641      2.4864    113.0997         -30.8641      2.4864    122.5554
          (      67.7909     99.4634      0.4459 ) (      77.2467     99.4634      0.4459 )
    3     1      64.3793     -2.1870     22.5714          73.8351     -2.1870     22.5714
          2      -2.9485     25.8938      2.7075          -2.9485     35.3496      2.7075
          3      30.8641      2.4864    113.0997          30.8641      2.4864    122.5554
          (      67.7909     99.4634      0.4459 ) (      77.2467     99.4634      0.4459 )
    4     1     113.0997    -30.8641      2.4864         122.5554    -30.8641      2.4864
          2     -22.5714     64.3793      2.1870         -22.5714     73.8351      2.1870
          3       2.7075      2.9485     25.8938           2.7075      2.9485     35.3496
          (      67.7909     99.4634      0.4459 ) (      77.2467     99.4634      0.4459 )
    5     1      25.8938      2.7075     -2.9485          35.3496      2.7075     -2.9485
          2       2.4864    113.0997     30.8641           2.4864    122.5554     30.8641
          3      -2.1870     22.5714     64.3793          -2.1870     22.5714     73.8351
          (      67.7909     99.4634      0.4459 ) (      77.2467     99.4634      0.4459 )
    6     1      25.8938      2.7075      2.9485          35.3496      2.7075      2.9485
          2       2.4864    113.0997    -30.8641           2.4864    122.5554    -30.8641
          3       2.1870    -22.5714     64.3793           2.1870    -22.5714     73.8351
          (      67.7909     99.4634      0.4459 ) (      77.2467     99.4634      0.4459 )
    7     1     113.0997     30.8641     -2.4864         122.5554     30.8641     -2.4864
          2      22.5714     64.3793      2.1870          22.5714     73.8351      2.1870
          3      -2.7075      2.9485     25.8938          -2.7075      2.9485     35.3496
          (      67.7909     99.4634      0.4459 ) (      77.2467     99.4634      0.4459 )
    8     1      25.8938     -2.7075      2.9485          35.3496     -2.7075      2.9485
          2      -2.4864    113.0997     30.8641          -2.4864    122.5554     30.8641
          3       2.1870     22.5714     64.3793           2.1870     22.5714     73.8351
          (      67.7909     99.4634      0.4459 ) (      77.2467     99.4634      0.4459 )
    9     1     113.0997     30.8641      2.4864         122.5554     30.8641      2.4864
          2      22.5714     64.3793     -2.1870          22.5714     73.8351     -2.1870
          3       2.7075     -2.9485     25.8938           2.7075     -2.9485     35.3496
          (      67.7909     99.4634      0.4459 ) (      77.2467     99.4634      0.4459 )
   10     1     113.0997    -30.8641     -2.4864         122.5554    -30.8641     -2.4864
          2     -22.5714     64.3793     -2.1870         -22.5714     73.8351     -2.1870
          3      -2.7075     -2.9485     25.8938          -2.7075     -2.9485     35.3496
          (      67.7909     99.4634      0.4459 ) (      77.2467     99.4634      0.4459 )
   11     1      25.8938     -2.7075     -2.9485          35.3496     -2.7075     -2.9485
          2      -2.4864    113.0997    -30.8641          -2.4864    122.5554    -30.8641
          3      -2.1870    -22.5714     64.3793          -2.1870    -22.5714     73.8351
          (      67.7909     99.4634      0.4459 ) (      77.2467     99.4634      0.4459 )
   12     1      64.3793     -2.1870    -22.5714          73.8351     -2.1870    -22.5714
          2      -2.9485     25.8938     -2.7075          -2.9485     35.3496     -2.7075
          3     -30.8641     -2.4864    113.0997         -30.8641     -2.4864    122.5554
          (      67.7909     99.4634      0.4459 ) (      77.2467     99.4634      0.4459 )
   13     1      64.3793      2.1870     22.5714          73.8351      2.1870     22.5714
          2       2.9485     25.8938     -2.7075           2.9485     35.3496     -2.7075
          3      30.8641     -2.4864    113.0997          30.8641     -2.4864    122.5554
          (      67.7909     99.4634      0.4459 ) (      77.2467     99.4634      0.4459 )
   14     1      64.3793      2.1870    -22.5714          73.8351      2.1870    -22.5714
          2       2.9485     25.8938      2.7075           2.9485     35.3496      2.7075
          3     -30.8641      2.4864    113.0997         -30.8641      2.4864    122.5554
          (      67.7909     99.4634      0.4459 ) (      77.2467     99.4634      0.4459 )
   15     1     -86.8298    -13.3477     -0.0000         -77.3741    -13.3477     -0.0000
          2      -7.6631     66.9749     -0.0000          -7.6631     76.4307     -0.0000
          3      -0.0000      0.0000     20.8802          -0.0000      0.0000     30.3360
          (       0.3418    155.2333     -0.3969 ) (       9.7975    155.2333     -0.3969 )
   16     1      64.3793     -2.1870     22.5714          73.8351     -2.1870     22.5714
          2      -2.9485     25.8938      2.7075          -2.9485     35.3496      2.7075
          3      30.8641      2.4864    113.0997          30.8641      2.4864    122.5554
          (      67.7909     99.4634      0.4459 ) (      77.2467     99.4634      0.4459 )
   17     1      25.8938      2.7075     -2.9485          35.3496      2.7075     -2.9485
          2       2.4864    113.0997     30.8641           2.4864    122.5554     30.8641
          3      -2.1870     22.5714     64.3793          -2.1870     22.5714     73.8351
          (      67.7909     99.4634      0.4459 ) (      77.2467     99.4634      0.4459 )
   18     1      25.8938      2.7075      2.9485          35.3496      2.7075      2.9485
          2       2.4864    113.0997    -30.8641           2.4864    122.5554    -30.8641
          3       2.1870    -22.5714     64.3793           2.1870    -22.5714     73.8351
          (      67.7909     99.4634      0.4459 ) (      77.2467     99.4634      0.4459 )
   19     1     113.0997     30.8641     -2.4864         122.5554     30.8641     -2.4864
          2      22.5714     64.3793      2.1870          22.5714     73.8351      2.1870
          3      -2.7075      2.9485     25.8938          -2.7075      2.9485     35.3496
          (      67.7909     99.4634      0.4459 ) (      77.2467     99.4634      0.4459 )
   20     1      25.8938     -2.7075      2.9485          35.3496     -2.7075      2.9485
          2      -2.4864    113.0997     30.8641          -2.4864    122.5554     30.8641
          3       2.1870     22.5714     64.3793           2.1870     22.5714     73.8351
          (      67.7909     99.4634      0.4459 ) (      77.2467     99.4634      0.4459 )
   21     1     113.0997     30.8641      2.4864         122.5554     30.8641      2.4864
          2      22.5714     64.3793     -2.1870          22.5714     73.8351     -2.1870
          3       2.7075     -2.9485     25.8938           2.7075     -2.9485     35.3496
          (      67.7909     99.4634      0.4459 ) (      77.2467     99.4634      0.4459 )
   22     1     113.0997    -30.8641     -2.4864         122.5554    -30.8641     -2.4864
          2     -22.5714     64.3793     -2.1870         -22.5714     73.8351     -2.1870
          3      -2.7075     -2.9485     25.8938          -2.7075     -2.9485     35.3496
          (      67.7909     99.4634      0.4459 ) (      77.2467     99.4634      0.4459 )
   23     1      25.8938     -2.7075     -2.9485          35.3496     -2.7075     -2.9485
          2      -2.4864    113.0997    -30.8641          -2.4864    122.5554    -30.8641
          3      -2.1870    -22.5714     64.3793          -2.1870    -22.5714     73.8351
          (      67.7909     99.4634      0.4459 ) (      77.2467     99.4634      0.4459 )
   24     1      64.3793     -2.1870    -22.5714          73.8351     -2.1870    -22.5714
          2      -2.9485     25.8938     -2.7075          -2.9485     35.3496     -2.7075
          3     -30.8641     -2.4864    113.0997         -30.8641     -2.4864    122.5554
          (      67.7909     99.4634      0.4459 ) (      77.2467     99.4634      0.4459 )
   25     1     -86.8298     13.3477      0.0000         -77.3741     13.3477      0.0000
          2       7.6631     66.9749     -0.0000           7.6631     76.4307     -0.0000
          3       0.0000     -0.0000     20.8802           0.0000     -0.0000     30.3360
          (       0.3418    155.2333     -0.3969 ) (       9.7975    155.2333     -0.3969 )
   26     1      66.9749     -0.0000      7.6631          76.4307     -0.0000      7.6631
          2      -0.0000     20.8802      0.0000          -0.0000     30.3360      0.0000
          3      13.3477      0.0000    -86.8298          13.3477      0.0000    -77.3741
          (       0.3418    155.2333     -0.3969 ) (       9.7975    155.2333     -0.3969 )
   27     1      20.8802      0.0000     -0.0000          30.3360      0.0000     -0.0000
          2      -0.0000    -86.8298     13.3477          -0.0000    -77.3741     13.3477
          3      -0.0000      7.6631     66.9749          -0.0000      7.6631     76.4307
          (       0.3418    155.2333     -0.3969 ) (       9.7975    155.2333     -0.3969 )
   28     1      66.9749     -0.0000     -7.6631          76.4307     -0.0000     -7.6631
          2       0.0000     20.8802     -0.0000           0.0000     30.3360     -0.0000
          3     -13.3477      0.0000    -86.8298         -13.3477      0.0000    -77.3741
          (       0.3418    155.2333     -0.3969 ) (       9.7975    155.2333     -0.3969 )
   29     1      20.8802      0.0000      0.0000          30.3360      0.0000      0.0000
          2       0.0000    -86.8298    -13.3477           0.0000    -77.3741    -13.3477
          3      -0.0000     -7.6631     66.9749          -0.0000     -7.6631     76.4307
          (       0.3418    155.2333     -0.3969 ) (       9.7975    155.2333     -0.3969 )
   30     1     -86.8298    -13.3477     -0.0000         -77.3741    -13.3477     -0.0000
          2      -7.6631     66.9749      0.0000          -7.6631     76.4307     -0.0000
          3      -0.0000      0.0000     20.8802          -0.0000      0.0000     30.3360
          (       0.3418    155.2333     -0.3969 ) (       9.7975    155.2333     -0.3969 )
   31     1     -86.8298     13.3477      0.0000         -77.3741     13.3477     -0.0000
          2       7.6631     66.9749     -0.0000           7.6631     76.4307     -0.0000
          3       0.0000     -0.0000     20.8802           0.0000     -0.0000     30.3360
          (       0.3418    155.2333     -0.3969 ) (       9.7975    155.2333     -0.3969 )
   32     1      66.9749     -0.0000      7.6631          76.4307     -0.0000      7.6631
          2       0.0000     20.8802     -0.0000           0.0000     30.3360     -0.0000
          3      13.3477      0.0000    -86.8298          13.3477      0.0000    -77.3741
          (       0.3418    155.2333     -0.3969 ) (       9.7975    155.2333     -0.3969 )
   33     1      20.8802      0.0000     -0.0000          30.3360     -0.0000     -0.0000
          2       0.0000    -86.8298     13.3477           0.0000    -77.3741     13.3477
          3      -0.0000      7.6631     66.9749          -0.0000      7.6631     76.4307
          (       0.3418    155.2333     -0.3969 ) (       9.7975    155.2333     -0.3969 )
   34     1      66.9749     -0.0000     -7.6631          76.4307     -0.0000     -7.6631
          2      -0.0000     20.8802      0.0000          -0.0000     30.3360      0.0000
          3     -13.3477     -0.0000    -86.8298         -13.3477     -0.0000    -77.3741
          (       0.3418    155.2333     -0.3969 ) (       9.7975    155.2333     -0.3969 )
   35     1      20.8802      0.0000     -0.0000          30.3360      0.0000     -0.0000
          2      -0.0000    -86.8298    -13.3477          -0.0000    -77.3741    -13.3477
          3      -0.0000     -7.6631     66.9749          -0.0000     -7.6631     76.4307
          (       0.3418    155.2333     -0.3969 ) (       9.7975    155.2333     -0.3969 )
   36     1     113.0997    -30.8641      2.4864         122.5554    -30.8641      2.4864
          2     -22.5714     64.3793      2.1870         -22.5714     73.8351      2.1870
          3       2.7075      2.9485     25.8938           2.7075      2.9485     35.3496
          (      67.7909     99.4634      0.4459 ) (      77.2467     99.4634      0.4459 )
   37     1    1124.2406    -22.2343    -22.8724        1133.6964    -22.2343    -22.8724
          2     -22.8724   1124.2406    -22.2343         -22.8724   1133.6964    -22.2343
          3     -22.2343    -22.8724   1124.2406         -22.2343    -22.8724   1133.6964
          (    1124.2406     67.6602     -1.0000 ) (    1133.6964     67.6602     -1.0000 )
   38     1    1124.2406     22.2343     22.8724        1133.6964     22.2343     22.8724
          2      22.8724   1124.2406    -22.2343          22.8724   1133.6964    -22.2343
          3      22.2343    -22.8724   1124.2406          22.2343    -22.8724   1133.6964
          (    1124.2406     67.6602     -1.0000 ) (    1133.6964     67.6602     -1.0000 )
   39     1    1124.2406    -22.2343     22.8724        1133.6964    -22.2343     22.8724
          2     -22.8724   1124.2406     22.2343         -22.8724   1133.6964     22.2343
          3      22.2343     22.8724   1124.2406          22.2343     22.8724   1133.6964
          (    1124.2406     67.6602     -1.0000 ) (    1133.6964     67.6602     -1.0000 )
   40     1    1124.2406     22.2343    -22.8724        1133.6964     22.2343    -22.8724
          2      22.8724   1124.2406     22.2343          22.8724   1133.6964     22.2343
          3     -22.2343     22.8724   1124.2406         -22.2343     22.8724   1133.6964
          (    1124.2406     67.6602     -1.0000 ) (    1133.6964     67.6602     -1.0000 )
   41     1    1186.2896    -13.3302    -10.8125        1195.7454    -13.3302    -10.8125
          2     -10.8125   1186.2896    -13.3302         -10.8125   1195.7454    -13.3302
          3     -13.3302    -10.8125   1186.2896         -13.3302    -10.8125   1195.7454
          (    1186.2896     36.2140     -1.0000 ) (    1195.7454     36.2140     -1.0000 )
   42     1    1186.2896     13.3302     10.8125        1195.7454     13.3302     10.8125
          2      10.8125   1186.2896    -13.3302          10.8125   1195.7454    -13.3302
          3      13.3302    -10.8125   1186.2896          13.3302    -10.8125   1195.7454
          (    1186.2896     36.2140     -1.0000 ) (    1195.7454     36.2140     -1.0000 )
   43     1    1186.2896    -13.3302     10.8125        1195.7454    -13.3302     10.8125
          2     -10.8125   1186.2896     13.3302         -10.8125   1195.7454     13.3302
          3      13.3302     10.8125   1186.2896          13.3302     10.8125   1195.7454
          (    1186.2896     36.2140     -1.0000 ) (    1195.7454     36.2140     -1.0000 )
   44     1    1186.2896     13.3302    -10.8125        1195.7454     13.3302    -10.8125
          2      10.8125   1186.2896     13.3302          10.8125   1195.7454     13.3302
          3     -13.3302     10.8125   1186.2896         -13.3302     10.8125   1195.7454
          (    1186.2896     36.2140     -1.0000 ) (    1195.7454     36.2140     -1.0000 )
   45     1    1186.2896    -13.3302    -10.8125        1195.7454    -13.3302    -10.8125
          2     -10.8125   1186.2896    -13.3302         -10.8125   1195.7454    -13.3302
          3     -13.3302    -10.8125   1186.2896         -13.3302    -10.8125   1195.7454
          (    1186.2896     36.2140     -1.0000 ) (    1195.7454     36.2140     -1.0000 )
   46     1    1186.2896     13.3302     10.8125        1195.7454     13.3302     10.8125
          2      10.8125   1186.2896    -13.3302          10.8125   1195.7454    -13.3302
          3      13.3302    -10.8125   1186.2896          13.3302    -10.8125   1195.7454
          (    1186.2896     36.2140     -1.0000 ) (    1195.7454     36.2140     -1.0000 )
   47     1    1186.2896    -13.3302     10.8125        1195.7454    -13.3302     10.8125
          2     -10.8125   1186.2896     13.3302         -10.8125   1195.7454     13.3302
          3      13.3302     10.8125   1186.2896          13.3302     10.8125   1195.7454
          (    1186.2896     36.2140     -1.0000 ) (    1195.7454     36.2140     -1.0000 )
   48     1    1186.2896     13.3302    -10.8125        1195.7454     13.3302    -10.8125
          2      10.8125   1186.2896     13.3302          10.8125   1195.7454     13.3302
          3     -13.3302     10.8125   1186.2896         -13.3302     10.8125   1195.7454
          (    1186.2896     36.2140     -1.0000 ) (    1195.7454     36.2140     -1.0000 )
   49     1    2867.8488      3.5447      0.0000        2877.3046      3.5447      0.0000
          2       4.2279   2798.2505     -0.0000           4.2279   2807.7062     -0.0000
          3       0.0000     -0.0000   2796.3007           0.0000     -0.0000   2805.7565
          (    2820.8000     71.7644      0.9517 ) (    2830.2558     71.7644      0.9517 )
   50     1    2798.2505      0.0000      4.2279        2807.7062      0.0000      4.2279
          2      -0.0000   2796.3007     -0.0000          -0.0000   2805.7565     -0.0000
          3       3.5447      0.0000   2867.8488           3.5447      0.0000   2877.3046
          (    2820.8000     71.7644      0.9517 ) (    2830.2558     71.7644      0.9517 )
   51     1    2796.3007      0.0000      0.0000        2805.7565     -0.0000      0.0000
          2       0.0000   2867.8488      3.5447           0.0000   2877.3046      3.5447
          3      -0.0000      4.2279   2798.2505          -0.0000      4.2279   2807.7062
          (    2820.8000     71.7644      0.9517 ) (    2830.2558     71.7644      0.9517 )
   52     1    2798.2505      0.0000     -4.2279        2807.7062     -0.0000     -4.2279
          2       0.0000   2796.3007      0.0000           0.0000   2805.7565     -0.0000
          3      -3.5447      0.0000   2867.8488          -3.5447      0.0000   2877.3046
          (    2820.8000     71.7644      0.9517 ) (    2830.2558     71.7644      0.9517 )
   53     1    2796.3007      0.0000      0.0000        2805.7565      0.0000      0.0000
          2       0.0000   2867.8488     -3.5447           0.0000   2877.3046     -3.5447
          3      -0.0000     -4.2279   2798.2505          -0.0000     -4.2279   2807.7062
          (    2820.8000     71.7644      0.9517 ) (    2830.2558     71.7644      0.9517 )
   54     1    2867.8488     -3.5447     -0.0000        2877.3046     -3.5447     -0.0000
          2      -4.2279   2798.2505     -0.0000          -4.2279   2807.7062     -0.0000
          3       0.0000      0.0000   2796.3007           0.0000      0.0000   2805.7565
          (    2820.8000     71.7644      0.9517 ) (    2830.2558     71.7644      0.9517 )
   55     1    2867.8488      3.5447      0.0000        2877.3046      3.5447     -0.0000
          2       4.2279   2798.2505      0.0000           4.2279   2807.7062      0.0000
          3       0.0000     -0.0000   2796.3007           0.0000     -0.0000   2805.7565
          (    2820.8000     71.7644      0.9517 ) (    2830.2558     71.7644      0.9517 )
   56     1    2798.2505      0.0000      4.2279        2807.7062      0.0000      4.2279
          2       0.0000   2796.3007     -0.0000           0.0000   2805.7565     -0.0000
          3       3.5447      0.0000   2867.8488           3.5447      0.0000   2877.3046
          (    2820.8000     71.7644      0.9517 ) (    2830.2558     71.7644      0.9517 )
   57     1    2796.3007      0.0000      0.0000        2805.7565      0.0000     -0.0000
          2       0.0000   2867.8488      3.5447          -0.0000   2877.3046      3.5447
          3      -0.0000      4.2279   2798.2505          -0.0000      4.2279   2807.7062
          (    2820.8000     71.7644      0.9517 ) (    2830.2558     71.7644      0.9517 )
   58     1    2798.2505      0.0000     -4.2279        2807.7062      0.0000     -4.2279
          2       0.0000   2796.3007     -0.0000           0.0000   2805.7565     -0.0000
          3      -3.5447      0.0000   2867.8488          -3.5447      0.0000   2877.3046
          (    2820.8000     71.7644      0.9517 ) (    2830.2558     71.7644      0.9517 )
   59     1    2796.3007      0.0000      0.0000        2805.7565     -0.0000      0.0000
          2      -0.0000   2867.8488     -3.5447          -0.0000   2877.3046     -3.5447
          3      -0.0000     -4.2279   2798.2505          -0.0000     -4.2279   2807.7062
          (    2820.8000     71.7644      0.9517 ) (    2830.2558     71.7644      0.9517 )
   60     1    2867.8488     -3.5447      0.0000        2877.3046     -3.5447      0.0000
          2      -4.2279   2798.2505     -0.0000          -4.2279   2807.7062     -0.0000
          3       0.0000      0.0000   2796.3007           0.0000      0.0000   2805.7565
          (    2820.8000     71.7644      0.9517 ) (    2830.2558     71.7644      0.9517 )
```

The susceptibility's mean is -532.8. For a cell of 883.0 Å³ that is -1.002×10⁻⁶ by volume, so the sample's own field adds −(8π/3) × (-1.002) = 8.39 ppm. Atom 1's tensor without that term has the diagonal 64.38, 25.89, 113.10, whose mean is 67.79. With the term, and averaged over like atoms, O1 has 76.19 ppm. Like atoms differ by at most 0.00 ppm before they are averaged.

| Site | σ₁₁ | σ₂₂ | σ₃₃ | Isotropic |
| --- | --- | --- | --- | --- |
| O1 | 33.8 | 61.4 | 133.3 | 76.2 |
| O2 | -79.1 | 29.3 | 76.1 | 8.7 |
| K1 | 1087.5 | 1155.2 | 1155.2 | 1132.6 |
| K2 | 1170.5 | 1206.8 | 1206.8 | 1194.7 |
| Sb1 | 2804.7 | 2806.4 | 2876.5 | 2829.2 |

The coarser mesh makes the crystal repeat after at least 9.6 Å, with 1 k-points. On it r²SCAN-L's least direct gap is 4.38 eV. The ground state ran out of cycles before it met its tolerance, and is used because its last five changed the energy by at most 0.78 μeV per atom. VASP's susceptibility, in 10⁻⁶ cm³ per mole of cells, and its tensors, in ppm, are:

```
Approximate magnetic susceptibility, vGv (10^-6 cm^3/mole)
     1       -454.005650          0.000000         -0.000000
     2          0.000000       -454.005650          0.000000
     3         -0.000000          0.000000       -454.005650

CSA tensor (J. Mason, Solid State Nucl. Magn. Reson. 2, 285 (1993))
  for chemical shielding  (including the isotropic core contribution)
  BDIR labels direction of applied magnetic field (i.e. B0)
  For BDIR==1, B0 along x-axis, etc.
  Induced field listed along cartesian directions for each BDIR
 ------------------------------------------------------------------------------------------
                 EXCLUDING G=0 CONTRIBUTION              INCLUDING G=0 CONTRIBUTION
 ------------------------------------------------------------------------------------------
  ion  BDIR            X           Y           Z                X           Y           Z
          (   iso_shield        span        skew ) (   iso_shield        span        skew )
 ------------------------------------------------------------------------------------------
    1     1     131.5409      4.6286    -64.8767         139.2336      4.6286    -64.8767
          2       3.7610     58.6886      1.5440           3.7610     66.3813      1.5440
          3     -19.7543      0.6697    221.4565         -19.7543      0.6697    229.1492
          (     137.2287    179.8818      0.3693 ) (     144.9214    179.8818      0.3693 )
    2     1     131.5409      4.6286     64.8767         139.2336      4.6286     64.8767
          2       3.7610     58.6886     -1.5440           3.7610     66.3813     -1.5440
          3      19.7543     -0.6697    221.4565          19.7543     -0.6697    229.1492
          (     137.2287    179.8818      0.3693 ) (     144.9214    179.8818      0.3693 )
    3     1     131.5409     -4.6286    -64.8767         139.2336     -4.6286    -64.8767
          2      -3.7610     58.6886     -1.5440          -3.7610     66.3813     -1.5440
          3     -19.7543     -0.6697    221.4565         -19.7543     -0.6697    229.1492
          (     137.2287    179.8818      0.3693 ) (     144.9214    179.8818      0.3693 )
    4     1     221.4565     19.7543     -0.6697         229.1492     19.7543     -0.6697
          2      64.8767    131.5409      4.6286          64.8767    139.2336      4.6286
          3      -1.5440      3.7610     58.6886          -1.5440      3.7610     66.3813
          (     137.2287    179.8818      0.3693 ) (     144.9214    179.8818      0.3693 )
    5     1      58.6886     -1.5440     -3.7610          66.3813     -1.5440     -3.7610
          2      -0.6697    221.4565    -19.7543          -0.6697    229.1492    -19.7543
          3      -4.6286    -64.8767    131.5409          -4.6286    -64.8767    139.2336
          (     137.2287    179.8818      0.3693 ) (     144.9214    179.8818      0.3693 )
    6     1      58.6886     -1.5440      3.7610          66.3813     -1.5440      3.7610
          2      -0.6697    221.4565     19.7543          -0.6697    229.1492     19.7543
          3       4.6286     64.8767    131.5409           4.6286     64.8767    139.2336
          (     137.2287    179.8818      0.3693 ) (     144.9214    179.8818      0.3693 )
    7     1     221.4565    -19.7543      0.6697         229.1492    -19.7543      0.6697
          2     -64.8767    131.5409      4.6286         -64.8767    139.2336      4.6286
          3       1.5440      3.7610     58.6886           1.5440      3.7610     66.3813
          (     137.2287    179.8818      0.3693 ) (     144.9214    179.8818      0.3693 )
    8     1      58.6886      1.5440      3.7610          66.3813      1.5440      3.7610
          2       0.6697    221.4565    -19.7543           0.6697    229.1492    -19.7543
          3       4.6286    -64.8767    131.5409           4.6286    -64.8767    139.2336
          (     137.2287    179.8818      0.3693 ) (     144.9214    179.8818      0.3693 )
    9     1     221.4565    -19.7543     -0.6697         229.1492    -19.7543     -0.6697
          2     -64.8767    131.5409     -4.6286         -64.8767    139.2336     -4.6286
          3      -1.5440     -3.7610     58.6886          -1.5440     -3.7610     66.3813
          (     137.2287    179.8818      0.3693 ) (     144.9214    179.8818      0.3693 )
   10     1     221.4565     19.7543      0.6697         229.1492     19.7543      0.6697
          2      64.8767    131.5409     -4.6286          64.8767    139.2336     -4.6286
          3       1.5440     -3.7610     58.6886           1.5440     -3.7610     66.3813
          (     137.2287    179.8818      0.3693 ) (     144.9214    179.8818      0.3693 )
   11     1      58.6886      1.5440     -3.7610          66.3813      1.5440     -3.7610
          2       0.6697    221.4565     19.7543           0.6697    229.1492     19.7543
          3      -4.6286     64.8767    131.5409          -4.6286     64.8767    139.2336
          (     137.2287    179.8818      0.3693 ) (     144.9214    179.8818      0.3693 )
   12     1     131.5409     -4.6286     64.8767         139.2336     -4.6286     64.8767
          2      -3.7610     58.6886      1.5440          -3.7610     66.3813      1.5440
          3      19.7543      0.6697    221.4565          19.7543      0.6697    229.1492
          (     137.2287    179.8818      0.3693 ) (     144.9214    179.8818      0.3693 )
   13     1     131.5409      4.6286    -64.8767         139.2336      4.6286    -64.8767
          2       3.7610     58.6886      1.5440           3.7610     66.3813      1.5440
          3     -19.7543      0.6697    221.4565         -19.7543      0.6697    229.1492
          (     137.2287    179.8818      0.3693 ) (     144.9214    179.8818      0.3693 )
   14     1     131.5409      4.6286     64.8767         139.2336      4.6286     64.8767
          2       3.7610     58.6886     -1.5440           3.7610     66.3813     -1.5440
          3      19.7543     -0.6697    221.4565          19.7543     -0.6697    229.1492
          (     137.2287    179.8818      0.3693 ) (     144.9214    179.8818      0.3693 )
   15     1     -83.7166    -14.6408      0.0000         -76.0239    -14.6408      0.0000
          2      -9.3785    136.0495      0.0000          -9.3785    143.7422      0.0000
          3       0.0000      0.0000     91.2911          -0.0000      0.0000     98.9838
          (      47.8746    221.0748     -0.5892 ) (      55.5673    221.0748     -0.5892 )
   16     1     131.5409     -4.6286    -64.8767         139.2336     -4.6286    -64.8767
          2      -3.7610     58.6886     -1.5440          -3.7610     66.3813     -1.5440
          3     -19.7543     -0.6697    221.4565         -19.7543     -0.6697    229.1492
          (     137.2287    179.8818      0.3693 ) (     144.9214    179.8818      0.3693 )
   17     1      58.6886     -1.5440     -3.7610          66.3813     -1.5440     -3.7610
          2      -0.6697    221.4565    -19.7543          -0.6697    229.1492    -19.7543
          3      -4.6286    -64.8767    131.5409          -4.6286    -64.8767    139.2336
          (     137.2287    179.8818      0.3693 ) (     144.9214    179.8818      0.3693 )
   18     1      58.6886     -1.5440      3.7610          66.3813     -1.5440      3.7610
          2      -0.6697    221.4565     19.7543          -0.6697    229.1492     19.7543
          3       4.6286     64.8767    131.5409           4.6286     64.8767    139.2336
          (     137.2287    179.8818      0.3693 ) (     144.9214    179.8818      0.3693 )
   19     1     221.4565    -19.7543      0.6697         229.1492    -19.7543      0.6697
          2     -64.8767    131.5409      4.6286         -64.8767    139.2336      4.6286
          3       1.5440      3.7610     58.6886           1.5440      3.7610     66.3813
          (     137.2287    179.8818      0.3693 ) (     144.9214    179.8818      0.3693 )
   20     1      58.6886      1.5440      3.7610          66.3813      1.5440      3.7610
          2       0.6697    221.4565    -19.7543           0.6697    229.1492    -19.7543
          3       4.6286    -64.8767    131.5409           4.6286    -64.8767    139.2336
          (     137.2287    179.8818      0.3693 ) (     144.9214    179.8818      0.3693 )
   21     1     221.4565    -19.7543     -0.6697         229.1492    -19.7543     -0.6697
          2     -64.8767    131.5409     -4.6286         -64.8767    139.2336     -4.6286
          3      -1.5440     -3.7610     58.6886          -1.5440     -3.7610     66.3813
          (     137.2287    179.8818      0.3693 ) (     144.9214    179.8818      0.3693 )
   22     1     221.4565     19.7543      0.6697         229.1492     19.7543      0.6697
          2      64.8767    131.5409     -4.6286          64.8767    139.2336     -4.6286
          3       1.5440     -3.7610     58.6886           1.5440     -3.7610     66.3813
          (     137.2287    179.8818      0.3693 ) (     144.9214    179.8818      0.3693 )
   23     1      58.6886      1.5440     -3.7610          66.3813      1.5440     -3.7610
          2       0.6697    221.4565     19.7543           0.6697    229.1492     19.7543
          3      -4.6286     64.8767    131.5409          -4.6286     64.8767    139.2336
          (     137.2287    179.8818      0.3693 ) (     144.9214    179.8818      0.3693 )
   24     1     131.5409     -4.6286     64.8767         139.2336     -4.6286     64.8767
          2      -3.7610     58.6886      1.5440          -3.7610     66.3813      1.5440
          3      19.7543      0.6697    221.4565          19.7543      0.6697    229.1492
          (     137.2287    179.8818      0.3693 ) (     144.9214    179.8818      0.3693 )
   25     1     -83.7166     14.6408      0.0000         -76.0239     14.6408     -0.0000
          2       9.3785    136.0495      0.0000           9.3785    143.7422      0.0000
          3       0.0000      0.0000     91.2911          -0.0000      0.0000     98.9838
          (      47.8746    221.0748     -0.5892 ) (      55.5673    221.0748     -0.5892 )
   26     1     136.0495      0.0000      9.3785         143.7422      0.0000      9.3785
          2      -0.0000     91.2911      0.0000          -0.0000     98.9838      0.0000
          3      14.6408      0.0000    -83.7166          14.6408      0.0000    -76.0239
          (      47.8746    221.0748     -0.5892 ) (      55.5673    221.0748     -0.5892 )
   27     1      91.2911      0.0000      0.0000          98.9838      0.0000     -0.0000
          2       0.0000    -83.7166     14.6408           0.0000    -76.0239     14.6408
          3       0.0000      9.3785    136.0495          -0.0000      9.3785    143.7422
          (      47.8746    221.0748     -0.5892 ) (      55.5673    221.0748     -0.5892 )
   28     1     136.0495     -0.0000     -9.3785         143.7422     -0.0000     -9.3785
          2       0.0000     91.2911     -0.0000           0.0000     98.9838     -0.0000
          3     -14.6408      0.0000    -83.7166         -14.6408      0.0000    -76.0239
          (      47.8746    221.0748     -0.5892 ) (      55.5673    221.0748     -0.5892 )
   29     1      91.2911      0.0000     -0.0000          98.9838      0.0000     -0.0000
          2      -0.0000    -83.7166    -14.6408          -0.0000    -76.0239    -14.6408
          3       0.0000     -9.3785    136.0495          -0.0000     -9.3785    143.7422
          (      47.8746    221.0748     -0.5892 ) (      55.5673    221.0748     -0.5892 )
   30     1     -83.7166    -14.6408      0.0000         -76.0239    -14.6408      0.0000
          2      -9.3785    136.0495      0.0000          -9.3785    143.7422      0.0000
          3       0.0000      0.0000     91.2911          -0.0000      0.0000     98.9838
          (      47.8746    221.0748     -0.5892 ) (      55.5673    221.0748     -0.5892 )
   31     1     -83.7166     14.6408      0.0000         -76.0239     14.6408      0.0000
          2       9.3785    136.0495     -0.0000           9.3785    143.7422     -0.0000
          3       0.0000      0.0000     91.2911          -0.0000      0.0000     98.9838
          (      47.8746    221.0748     -0.5892 ) (      55.5673    221.0748     -0.5892 )
   32     1     136.0495     -0.0000      9.3785         143.7422     -0.0000      9.3785
          2      -0.0000     91.2911      0.0000          -0.0000     98.9838      0.0000
          3      14.6408      0.0000    -83.7166          14.6408      0.0000    -76.0239
          (      47.8746    221.0748     -0.5892 ) (      55.5673    221.0748     -0.5892 )
   33     1      91.2911      0.0000      0.0000          98.9838      0.0000     -0.0000
          2      -0.0000    -83.7166     14.6408          -0.0000    -76.0239     14.6408
          3       0.0000      9.3785    136.0495          -0.0000      9.3785    143.7422
          (      47.8746    221.0748     -0.5892 ) (      55.5673    221.0748     -0.5892 )
   34     1     136.0495      0.0000     -9.3785         143.7422     -0.0000     -9.3785
          2       0.0000     91.2911     -0.0000           0.0000     98.9838     -0.0000
          3     -14.6408      0.0000    -83.7166         -14.6408      0.0000    -76.0239
          (      47.8746    221.0748     -0.5892 ) (      55.5673    221.0748     -0.5892 )
   35     1      91.2911      0.0000     -0.0000          98.9838      0.0000     -0.0000
          2       0.0000    -83.7166    -14.6408           0.0000    -76.0239    -14.6408
          3       0.0000     -9.3785    136.0495          -0.0000     -9.3785    143.7422
          (      47.8746    221.0748     -0.5892 ) (      55.5673    221.0748     -0.5892 )
   36     1     221.4565     19.7543     -0.6697         229.1492     19.7543     -0.6697
          2      64.8767    131.5409      4.6286          64.8767    139.2336      4.6286
          3      -1.5440      3.7610     58.6886          -1.5440      3.7610     66.3813
          (     137.2287    179.8818      0.3693 ) (     144.9214    179.8818      0.3693 )
   37     1    1147.6122    -19.1560    -17.6513        1155.3049    -19.1560    -17.6513
          2     -17.6513   1147.6122    -19.1560         -17.6513   1155.3049    -19.1560
          3     -19.1560    -17.6513   1147.6122         -19.1560    -17.6513   1155.3049
          (    1147.6122     55.2109     -1.0000 ) (    1155.3049     55.2109     -1.0000 )
   38     1    1147.6122     19.1560     17.6513        1155.3049     19.1560     17.6513
          2      17.6513   1147.6122    -19.1560          17.6513   1155.3049    -19.1560
          3      19.1560    -17.6513   1147.6122          19.1560    -17.6513   1155.3049
          (    1147.6122     55.2109     -1.0000 ) (    1155.3049     55.2109     -1.0000 )
   39     1    1147.6122    -19.1560     17.6513        1155.3049    -19.1560     17.6513
          2     -17.6513   1147.6122     19.1560         -17.6513   1155.3049     19.1560
          3      19.1560     17.6513   1147.6122          19.1560     17.6513   1155.3049
          (    1147.6122     55.2109     -1.0000 ) (    1155.3049     55.2109     -1.0000 )
   40     1    1147.6122     19.1560    -17.6513        1155.3049     19.1560    -17.6513
          2      17.6513   1147.6122     19.1560          17.6513   1155.3049     19.1560
          3     -19.1560     17.6513   1147.6122         -19.1560     17.6513   1155.3049
          (    1147.6122     55.2109     -1.0000 ) (    1155.3049     55.2109     -1.0000 )
   41     1    1209.8367     -6.3621     -6.1389        1217.5294     -6.3621     -6.1389
          2      -6.1389   1209.8367     -6.3621          -6.1389   1217.5294     -6.3621
          3      -6.3621     -6.1389   1209.8367          -6.3621     -6.1389   1217.5294
          (    1209.8367     18.7514     -1.0000 ) (    1217.5294     18.7514     -1.0000 )
   42     1    1209.8367      6.3621      6.1389        1217.5294      6.3621      6.1389
          2       6.1389   1209.8367     -6.3621           6.1389   1217.5294     -6.3621
          3       6.3621     -6.1389   1209.8367           6.3621     -6.1389   1217.5294
          (    1209.8367     18.7514     -1.0000 ) (    1217.5294     18.7514     -1.0000 )
   43     1    1209.8367     -6.3621      6.1389        1217.5294     -6.3621      6.1389
          2      -6.1389   1209.8367      6.3621          -6.1389   1217.5294      6.3621
          3       6.3621      6.1389   1209.8367           6.3621      6.1389   1217.5294
          (    1209.8367     18.7514     -1.0000 ) (    1217.5294     18.7514     -1.0000 )
   44     1    1209.8367      6.3621     -6.1389        1217.5294      6.3621     -6.1389
          2       6.1389   1209.8367      6.3621           6.1389   1217.5294      6.3621
          3      -6.3621      6.1389   1209.8367          -6.3621      6.1389   1217.5294
          (    1209.8367     18.7514     -1.0000 ) (    1217.5294     18.7514     -1.0000 )
   45     1    1209.8367     -6.3621     -6.1389        1217.5294     -6.3621     -6.1389
          2      -6.1389   1209.8367     -6.3621          -6.1389   1217.5294     -6.3621
          3      -6.3621     -6.1389   1209.8367          -6.3621     -6.1389   1217.5294
          (    1209.8367     18.7514     -1.0000 ) (    1217.5294     18.7514     -1.0000 )
   46     1    1209.8367      6.3621      6.1389        1217.5294      6.3621      6.1389
          2       6.1389   1209.8367     -6.3621           6.1389   1217.5294     -6.3621
          3       6.3621     -6.1389   1209.8367           6.3621     -6.1389   1217.5294
          (    1209.8367     18.7514     -1.0000 ) (    1217.5294     18.7514     -1.0000 )
   47     1    1209.8367     -6.3621      6.1389        1217.5294     -6.3621      6.1389
          2      -6.1389   1209.8367      6.3621          -6.1389   1217.5294      6.3621
          3       6.3621      6.1389   1209.8367           6.3621      6.1389   1217.5294
          (    1209.8367     18.7514     -1.0000 ) (    1217.5294     18.7514     -1.0000 )
   48     1    1209.8367      6.3621     -6.1389        1217.5294      6.3621     -6.1389
          2       6.1389   1209.8367      6.3621           6.1389   1217.5294      6.3621
          3      -6.3621      6.1389   1209.8367          -6.3621      6.1389   1217.5294
          (    1209.8367     18.7514     -1.0000 ) (    1217.5294     18.7514     -1.0000 )
   49     1    3040.5982      7.1798      0.0000        3048.2909      7.1798      0.0000
          2       7.9033   2814.1219      0.0000           7.9033   2821.8146      0.0000
          3      -0.0000      0.0000   2936.5714          -0.0000      0.0000   2944.2641
          (    2930.4305    226.9780     -0.0812 ) (    2938.1232    226.9780     -0.0812 )
   50     1    2814.1219     -0.0000      7.9033        2821.8146     -0.0000      7.9033
          2      -0.0000   2936.5714     -0.0000          -0.0000   2944.2641     -0.0000
          3       7.1798      0.0000   3040.5982           7.1798      0.0000   3048.2909
          (    2930.4305    226.9780     -0.0812 ) (    2938.1232    226.9780     -0.0812 )
   51     1    2936.5714     -0.0000     -0.0000        2944.2641     -0.0000     -0.0000
          2       0.0000   3040.5982      7.1798           0.0000   3048.2909      7.1798
          3       0.0000      7.9033   2814.1219           0.0000      7.9033   2821.8146
          (    2930.4305    226.9780     -0.0812 ) (    2938.1232    226.9780     -0.0812 )
   52     1    2814.1219      0.0000     -7.9033        2821.8146     -0.0000     -7.9033
          2      -0.0000   2936.5714      0.0000          -0.0000   2944.2641      0.0000
          3      -7.1798     -0.0000   3040.5982          -7.1798     -0.0000   3048.2909
          (    2930.4305    226.9780     -0.0812 ) (    2938.1232    226.9780     -0.0812 )
   53     1    2936.5714      0.0000     -0.0000        2944.2641      0.0000     -0.0000
          2      -0.0000   3040.5982     -7.1798          -0.0000   3048.2909     -7.1798
          3       0.0000     -7.9033   2814.1219           0.0000     -7.9033   2821.8146
          (    2930.4305    226.9780     -0.0812 ) (    2938.1232    226.9780     -0.0812 )
   54     1    3040.5982     -7.1798     -0.0000        3048.2909     -7.1798     -0.0000
          2      -7.9033   2814.1219     -0.0000          -7.9033   2821.8146     -0.0000
          3      -0.0000     -0.0000   2936.5714          -0.0000     -0.0000   2944.2641
          (    2930.4305    226.9780     -0.0812 ) (    2938.1232    226.9780     -0.0812 )
   55     1    3040.5982      7.1798     -0.0000        3048.2909      7.1798     -0.0000
          2       7.9033   2814.1219      0.0000           7.9033   2821.8146      0.0000
          3       0.0000      0.0000   2936.5714          -0.0000      0.0000   2944.2641
          (    2930.4305    226.9780     -0.0812 ) (    2938.1232    226.9780     -0.0812 )
   56     1    2814.1219     -0.0000      7.9033        2821.8146     -0.0000      7.9033
          2       0.0000   2936.5714     -0.0000           0.0000   2944.2641     -0.0000
          3       7.1798      0.0000   3040.5982           7.1798      0.0000   3048.2909
          (    2930.4305    226.9780     -0.0812 ) (    2938.1232    226.9780     -0.0812 )
   57     1    2936.5714     -0.0000      0.0000        2944.2641     -0.0000      0.0000
          2      -0.0000   3040.5982      7.1798          -0.0000   3048.2909      7.1798
          3      -0.0000      7.9033   2814.1219          -0.0000      7.9033   2821.8146
          (    2930.4305    226.9780     -0.0812 ) (    2938.1232    226.9780     -0.0812 )
   58     1    2814.1219      0.0000     -7.9033        2821.8146     -0.0000     -7.9033
          2       0.0000   2936.5714      0.0000           0.0000   2944.2641      0.0000
          3      -7.1798     -0.0000   3040.5982          -7.1798     -0.0000   3048.2909
          (    2930.4305    226.9780     -0.0812 ) (    2938.1232    226.9780     -0.0812 )
   59     1    2936.5714     -0.0000     -0.0000        2944.2641     -0.0000     -0.0000
          2      -0.0000   3040.5982     -7.1798          -0.0000   3048.2909     -7.1798
          3       0.0000     -7.9033   2814.1219           0.0000     -7.9033   2821.8146
          (    2930.4305    226.9780     -0.0812 ) (    2938.1232    226.9780     -0.0812 )
   60     1    3040.5982     -7.1798     -0.0000        3048.2909     -7.1798     -0.0000
          2      -7.9033   2814.1219      0.0000          -7.9033   2821.8146      0.0000
          3      -0.0000     -0.0000   2936.5714          -0.0000     -0.0000   2944.2641
          (    2930.4305    226.9780     -0.0812 ) (    2938.1232    226.9780     -0.0812 )
```

The susceptibility's mean is -454.0. For a cell of 883.0 Å³ that is -0.854×10⁻⁶ by volume, so the sample's own field adds −(8π/3) × (-0.854) = 7.15 ppm. Atom 1's tensor without that term has the diagonal 131.54, 58.69, 221.46, whose mean is 137.23. With the term, and averaged over like atoms, O1 has 144.38 ppm. Like atoms differ by at most 0.00 ppm before they are averaged.

| Site | σ₁₁ | σ₂₂ | σ₃₃ | Isotropic |
| --- | --- | --- | --- | --- |
| O1 | 65.5 | 122.2 | 245.4 | 144.4 |
| O2 | -77.2 | 98.4 | 143.9 | 55.0 |
| K1 | 1118.0 | 1173.2 | 1173.2 | 1154.8 |
| K2 | 1204.5 | 1223.2 | 1223.2 | 1217.0 |
| Sb1 | 2821.0 | 2943.7 | 3048.0 | 2937.6 |

| Site | Atoms | Isotropic shielding (ppm) | Span (ppm) | Skew |
| --- | --- | --- | --- | --- |
| O1 | 24 | 76.2 ± 68.2 | 99.5 ± 80.4 | +0.45 |
| O2 | 12 | 8.7 ± 46.3 | 155.2 ± 65.8 | -0.40 |
| K1 | 4 | 1132.6 ± 22.1 | 67.7 ± 12.4 | -1.00 |
| K2 | 8 | 1194.7 ± 22.3 | 36.2 ± 17.5 | -1.00 |
| Sb1 | 12 | 2829.2 ± 108.4 | 71.8 ± 155.2 | +0.95 |

### KSb5O13, a competing phase

Within 0.02 Å its space group is Cmcm, and its cell of 38 atoms has these vectors in Å, which fix x, y and z: a₁ = (3.2984, -4.4758, 0.0000); a₂ = (3.2984, 4.4758, 0.0000); a₃ = (0.0000, 0.0000, 16.8225). Each atom's number in VASP's tables for this cell (a supercell has its own), its site and its fractional coordinates are:

```
  1 O1    0.81570 0.18430 0.25000
  2 O1    0.18430 0.81570 0.75000
  3 O2    0.44724 0.55276 0.84928
  4 O2    0.55276 0.44724 0.15072
  5 O2    0.44724 0.55276 0.65072
  6 O2    0.55276 0.44724 0.34928
  7 O3    0.98452 0.01548 0.11312
  8 O3    0.01548 0.98452 0.88688
  9 O3    0.98452 0.01548 0.38688
 10 O3    0.01548 0.98452 0.61312
 11 O4    0.31038 0.31038 0.00000
 12 O4    0.31038 0.31038 0.50000
 13 O4    0.68962 0.68962 0.00000
 14 O4    0.68962 0.68962 0.50000
 15 O5    0.47472 0.93190 0.13260
 16 O5    0.93190 0.47472 0.86740
 17 O5    0.47472 0.93190 0.36740
 18 O5    0.93190 0.47472 0.63260
 19 O5    0.52528 0.06810 0.86740
 20 O5    0.06810 0.52528 0.13260
 21 O5    0.52528 0.06810 0.63260
 22 O5    0.06810 0.52528 0.36740
 23 O6    0.77402 0.22598 0.01003
 24 O6    0.22598 0.77402 0.98997
 25 O6    0.77402 0.22598 0.48997
 26 O6    0.22598 0.77402 0.51003
 27 K1    0.12745 0.87255 0.25000
 28 K1    0.87255 0.12745 0.75000
 29 Sb1   0.38529 0.61471 0.07755
 30 Sb1   0.61471 0.38529 0.92246
 31 Sb1   0.38529 0.61471 0.42246
 32 Sb1   0.61471 0.38529 0.57754
 33 Sb2   0.00000 0.00000 0.00000
 34 Sb2   0.00000 0.00000 0.50000
 35 Sb3   0.23250 0.76750 0.86162
 36 Sb3   0.76750 0.23250 0.13838
 37 Sb3   0.23250 0.76750 0.63838
 38 Sb3   0.76750 0.23250 0.36162
```

| Site | Atoms in the cell | Neighbours (within 1.2 times either atom's nearest, as they are or scaled by covalent radii, with no atom but hydrogen between; a cation among anions lists only those) |
| --- | --- | --- |
| O1 | 2 | 2 Sb at 1.93 Å; 1 K at 2.79 Å |
| O2 | 4 | 2 Sb at 1.93–1.94 Å |
| O3 | 4 | 2 Sb at 1.91–1.99 Å; 1 K at 2.63 Å |
| O4 | 4 | 3 Sb at 2.05–2.08 Å |
| O5 | 8 | 2 Sb at 1.92–1.96 Å; 1 K at 2.71 Å |
| O6 | 4 | 3 Sb at 2.03–2.16 Å |
| K1 | 2 | 7 O at 2.63–2.79 Å |
| Sb1 | 4 | 6 O at 1.92–2.08 Å |
| Sb2 | 2 | 6 O at 1.91–2.05 Å |
| Sb3 | 4 | 6 O at 1.93–2.16 Å |

The main mesh makes the crystal repeat after at least 26.9 Å, with 60 k-points. On it r²SCAN-L's least direct gap is 1.80 eV. VASP's susceptibility, in 10⁻⁶ cm³ per mole of cells, and its tensors, in ppm, are:

```
Approximate magnetic susceptibility, vGv (10^-6 cm^3/mole)
     1       -289.395013          0.000000          0.000000
     2          0.000000       -291.524711          0.000000
     3          0.000000         -0.000000       -298.028385

CSA tensor (J. Mason, Solid State Nucl. Magn. Reson. 2, 285 (1993))
  for chemical shielding  (including the isotropic core contribution)
  BDIR labels direction of applied magnetic field (i.e. B0)
  For BDIR==1, B0 along x-axis, etc.
  Induced field listed along cartesian directions for each BDIR
 ------------------------------------------------------------------------------------------
                 EXCLUDING G=0 CONTRIBUTION              INCLUDING G=0 CONTRIBUTION
 ------------------------------------------------------------------------------------------
  ion  BDIR            X           Y           Z                X           Y           Z
          (   iso_shield        span        skew ) (   iso_shield        span        skew )
 ------------------------------------------------------------------------------------------
    1     1     132.8164      0.0000     -0.0000         142.4990      0.0000     -0.0000
          2       0.0000    129.4032      0.0000           0.0000    139.2342      0.0000
          3       0.0000      0.0000    216.3275           0.0000      0.0000    226.3437
          (     159.5157     86.9243      0.9215 ) (     169.3589     87.1095      0.9250 )
    2     1     132.8164      0.0000     -0.0000         142.4990      0.0000     -0.0000
          2       0.0000    129.4032     -0.0000           0.0000    139.2342     -0.0000
          3       0.0000      0.0000    216.3275           0.0000      0.0000    226.3437
          (     159.5157     86.9243      0.9215 ) (     169.3589     87.1095      0.9250 )
    3     1      42.3910      0.0000      0.0000          52.0735      0.0000      0.0000
          2       0.0000    152.2780    -30.9176           0.0000    162.1090    -30.9176
          3       0.0000    -28.0935     65.8346           0.0000    -28.0935     75.8507
          (      86.8345    118.9978      0.7591 ) (      96.6777    119.1624      0.7541 )
    4     1      42.3910      0.0000      0.0000          52.0735      0.0000      0.0000
          2       0.0000    152.2780    -30.9176           0.0000    162.1090    -30.9176
          3       0.0000    -28.0935     65.8346           0.0000    -28.0935     75.8507
          (      86.8345    118.9978      0.7591 ) (      96.6777    119.1624      0.7541 )
    5     1      42.3910      0.0000     -0.0000          52.0735      0.0000     -0.0000
          2       0.0000    152.2780     30.9176           0.0000    162.1090     30.9176
          3       0.0000     28.0935     65.8346           0.0000     28.0935     75.8507
          (      86.8345    118.9978      0.7591 ) (      96.6777    119.1624      0.7541 )
    6     1      42.3910      0.0000     -0.0000          52.0735      0.0000     -0.0000
          2       0.0000    152.2780     30.9176           0.0000    162.1090     30.9176
          3       0.0000     28.0935     65.8346           0.0000     28.0935     75.8507
          (      86.8345    118.9978      0.7591 ) (      96.6777    119.1624      0.7541 )
    7     1     -15.7693      0.0000     -0.0000          -6.0868      0.0000     -0.0000
          2       0.0000     35.7518     23.2374           0.0000     45.5828     23.2374
          3       0.0000      3.4233     14.2438           0.0000      3.4233     24.2600
          (      11.4088     57.8945      0.1833 ) (      21.2520     58.0776      0.1756 )
    8     1     -15.7693      0.0000     -0.0000          -6.0868      0.0000     -0.0000
          2       0.0000     35.7518     23.2374           0.0000     45.5828     23.2374
          3       0.0000      3.4233     14.2438           0.0000      3.4233     24.2600
          (      11.4088     57.8945      0.1833 ) (      21.2520     58.0776      0.1756 )
    9     1     -15.7693      0.0000      0.0000          -6.0868      0.0000      0.0000
          2      -0.0000     35.7518    -23.2374          -0.0000     45.5828    -23.2374
          3      -0.0000     -3.4233     14.2438          -0.0000     -3.4233     24.2600
          (      11.4088     57.8945      0.1833 ) (      21.2520     58.0776      0.1756 )
   10     1     -15.7693      0.0000      0.0000          -6.0868      0.0000      0.0000
          2      -0.0000     35.7518    -23.2374          -0.0000     45.5828    -23.2374
          3      -0.0000     -3.4233     14.2438          -0.0000     -3.4233     24.2600
          (      11.4088     57.8945      0.1833 ) (      21.2520     58.0776      0.1756 )
   11     1      53.4291     -0.0000     -0.0000          63.1116     -0.0000     -0.0000
          2       0.0000    -22.6941     36.2104           0.0000    -12.8632     36.2104
          3      -0.0000     40.0400     20.3495          -0.0000     40.0400     30.3657
          (      17.0281     98.3817     -0.7800 ) (      26.8714     98.1863     -0.7854 )
   12     1      53.4291      0.0000      0.0000          63.1116      0.0000      0.0000
          2      -0.0000    -22.6941    -36.2104          -0.0000    -12.8632    -36.2104
          3       0.0000    -40.0400     20.3495           0.0000    -40.0400     30.3657
          (      17.0281     98.3817     -0.7800 ) (      26.8714     98.1863     -0.7854 )
   13     1      53.4291     -0.0000     -0.0000          63.1116     -0.0000     -0.0000
          2       0.0000    -22.6941     36.2104           0.0000    -12.8632     36.2104
          3      -0.0000     40.0400     20.3495          -0.0000     40.0400     30.3657
          (      17.0281     98.3817     -0.7800 ) (      26.8714     98.1863     -0.7854 )
   14     1      53.4291      0.0000      0.0000          63.1116      0.0000      0.0000
          2      -0.0000    -22.6941    -36.2104          -0.0000    -12.8632    -36.2104
          3       0.0000    -40.0400     20.3495           0.0000    -40.0400     30.3657
          (      17.0281     98.3817     -0.7800 ) (      26.8714     98.1863     -0.7854 )
   15     1     139.9301     25.1566     36.8463         149.6126     25.1566     36.8463
          2      28.1118     69.4069     27.9559          28.1118     79.2379     27.9559
          3      27.2054     26.4284     41.8650          27.2054     26.4284     51.8812
          (      83.7340    138.5846      0.3800 ) (      93.5772    138.3446      0.3812 )
   16     1     139.9301    -25.1566    -36.8463         149.6126    -25.1566    -36.8463
          2     -28.1118     69.4069     27.9559         -28.1118     79.2379     27.9559
          3     -27.2054     26.4284     41.8650         -27.2054     26.4284     51.8812
          (      83.7340    138.5846      0.3800 ) (      93.5772    138.3446      0.3812 )
   17     1     139.9301     25.1566    -36.8463         149.6126     25.1566    -36.8463
          2      28.1118     69.4069    -27.9559          28.1118     79.2379    -27.9559
          3     -27.2054    -26.4284     41.8650         -27.2054    -26.4284     51.8812
          (      83.7340    138.5846      0.3800 ) (      93.5772    138.3446      0.3812 )
   18     1     139.9301    -25.1566     36.8463         149.6126    -25.1566     36.8463
          2     -28.1118     69.4069    -27.9559         -28.1118     79.2379    -27.9559
          3      27.2054    -26.4284     41.8650          27.2054    -26.4284     51.8812
          (      83.7340    138.5846      0.3800 ) (      93.5772    138.3446      0.3812 )
   19     1     139.9301     25.1566     36.8463         149.6126     25.1566     36.8463
          2      28.1118     69.4069     27.9559          28.1118     79.2379     27.9559
          3      27.2054     26.4284     41.8650          27.2054     26.4284     51.8812
          (      83.7340    138.5846      0.3800 ) (      93.5772    138.3446      0.3812 )
   20     1     139.9301    -25.1566    -36.8463         149.6126    -25.1566    -36.8463
          2     -28.1118     69.4069     27.9559         -28.1118     79.2379     27.9559
          3     -27.2054     26.4284     41.8650         -27.2054     26.4284     51.8812
          (      83.7340    138.5846      0.3800 ) (      93.5772    138.3446      0.3812 )
   21     1     139.9301     25.1566    -36.8463         149.6126     25.1566    -36.8463
          2      28.1118     69.4069    -27.9559          28.1118     79.2379    -27.9559
          3     -27.2054    -26.4284     41.8650         -27.2054    -26.4284     51.8812
          (      83.7340    138.5846      0.3800 ) (      93.5772    138.3446      0.3812 )
   22     1     139.9301    -25.1566     36.8463         149.6126    -25.1566     36.8463
          2     -28.1118     69.4069    -27.9559         -28.1118     79.2379    -27.9559
          3      27.2054    -26.4284     41.8650          27.2054    -26.4284     51.8812
          (      83.7340    138.5846      0.3800 ) (      93.5772    138.3446      0.3812 )
   23     1    -106.8062     -0.0000     -0.0000         -97.1237     -0.0000     -0.0000
          2       0.0000     30.2456    -36.0539           0.0000     40.0765    -36.0539
          3       0.0000    -32.6443     68.9318           0.0000    -32.6443     78.9480
          (      -2.5430    195.8159     -0.1947 ) (       7.3003    196.1025     -0.1950 )
   24     1    -106.8062     -0.0000     -0.0000         -97.1237     -0.0000     -0.0000
          2       0.0000     30.2456    -36.0539           0.0000     40.0765    -36.0539
          3       0.0000    -32.6443     68.9318           0.0000    -32.6443     78.9480
          (      -2.5430    195.8159     -0.1947 ) (       7.3003    196.1025     -0.1950 )
   25     1    -106.8062      0.0000     -0.0000         -97.1237      0.0000     -0.0000
          2       0.0000     30.2456     36.0539           0.0000     40.0765     36.0539
          3       0.0000     32.6443     68.9318           0.0000     32.6443     78.9480
          (      -2.5430    195.8159     -0.1947 ) (       7.3003    196.1025     -0.1950 )
   26     1    -106.8062      0.0000      0.0000         -97.1237      0.0000      0.0000
          2       0.0000     30.2456     36.0539           0.0000     40.0765     36.0539
          3       0.0000     32.6443     68.9318           0.0000     32.6443     78.9480
          (      -2.5430    195.8159     -0.1947 ) (       7.3003    196.1025     -0.1950 )
   27     1    1166.0661      0.0000      0.0000        1175.7486      0.0000      0.0000
          2       0.0000   1183.9577      0.0000           0.0000   1193.7887      0.0000
          3       0.0000      0.0000   1209.8723           0.0000      0.0000   1219.8885
          (    1186.6320     43.8062      0.1831 ) (    1196.4753     44.1399      0.1826 )
   28     1    1166.0661      0.0000      0.0000        1175.7486      0.0000      0.0000
          2       0.0000   1183.9577      0.0000           0.0000   1193.7887      0.0000
          3       0.0000      0.0000   1209.8723           0.0000      0.0000   1219.8885
          (    1186.6320     43.8062      0.1831 ) (    1196.4753     44.1399      0.1826 )
   29     1    2952.8530     -0.0000     -0.0000        2962.5355     -0.0000     -0.0000
          2       0.0000   2986.1298    -84.2639           0.0000   2995.9608    -84.2639
          3       0.0000     -8.6952   2882.2346           0.0000     -8.6952   2892.2507
          (    2940.4058    139.4117     -0.2679 ) (    2950.2490    139.2737     -0.2647 )
   30     1    2952.8530     -0.0000     -0.0000        2962.5355     -0.0000     -0.0000
          2       0.0000   2986.1298    -84.2639           0.0000   2995.9608    -84.2639
          3       0.0000     -8.6952   2882.2346           0.0000     -8.6952   2892.2507
          (    2940.4058    139.4117     -0.2679 ) (    2950.2490    139.2737     -0.2647 )
   31     1    2952.8530     -0.0000      0.0000        2962.5355     -0.0000      0.0000
          2       0.0000   2986.1298     84.2639           0.0000   2995.9608     84.2639
          3      -0.0000      8.6952   2882.2346          -0.0000      8.6952   2892.2507
          (    2940.4058    139.4117     -0.2679 ) (    2950.2490    139.2737     -0.2647 )
   32     1    2952.8530     -0.0000      0.0000        2962.5355     -0.0000      0.0000
          2       0.0000   2986.1298     84.2639           0.0000   2995.9608     84.2639
          3      -0.0000      8.6952   2882.2346          -0.0000      8.6952   2892.2507
          (    2940.4058    139.4117     -0.2679 ) (    2950.2490    139.2737     -0.2647 )
   33     1    2732.7359      0.0000      0.0000        2742.4184      0.0000      0.0000
          2       0.0000   2738.7792    106.7583           0.0000   2748.6102    106.7583
          3       0.0000     -6.1276   3084.2006           0.0000     -6.1276   3094.2167
          (    2851.9052    359.7811      0.9937 ) (    2861.7485    359.9589      0.9945 )
   34     1    2732.7359      0.0000      0.0000        2742.4184      0.0000      0.0000
          2       0.0000   2738.7792   -106.7583           0.0000   2748.6102   -106.7583
          3       0.0000      6.1276   3084.2006           0.0000      6.1276   3094.2167
          (    2851.9052    359.7811      0.9937 ) (    2861.7485    359.9589      0.9945 )
   35     1    2942.8657     -0.0000      0.0000        2952.5483     -0.0000      0.0000
          2       0.0000   2978.1286     30.9117           0.0000   2987.9596     30.9117
          3       0.0000    -85.9107   2835.8697           0.0000    -85.9107   2845.8859
          (    2918.9547    152.5204     -0.4703 ) (    2928.7979    152.3477     -0.4677 )
   36     1    2942.8657     -0.0000      0.0000        2952.5483     -0.0000      0.0000
          2       0.0000   2978.1286     30.9117           0.0000   2987.9596     30.9117
          3       0.0000    -85.9107   2835.8697           0.0000    -85.9107   2845.8859
          (    2918.9547    152.5204     -0.4703 ) (    2928.7979    152.3477     -0.4677 )
   37     1    2942.8657     -0.0000     -0.0000        2952.5483     -0.0000     -0.0000
          2       0.0000   2978.1286    -30.9117           0.0000   2987.9596    -30.9117
          3       0.0000     85.9107   2835.8697           0.0000     85.9107   2845.8859
          (    2918.9547    152.5204     -0.4703 ) (    2928.7979    152.3477     -0.4677 )
   38     1    2942.8657     -0.0000     -0.0000        2952.5483     -0.0000     -0.0000
          2       0.0000   2978.1286    -30.9117           0.0000   2987.9596    -30.9117
          3       0.0000     85.9107   2835.8697           0.0000     85.9107   2845.8859
          (    2918.9547    152.5204     -0.4703 ) (    2928.7979    152.3477     -0.4677 )
```

The susceptibility's mean is -293.0. For a cell of 496.7 Å³ that is -0.979×10⁻⁶ by volume, so the sample's own field adds −(8π/3) × (-0.979) = 8.21 ppm. Atom 1's tensor without that term has the diagonal 132.82, 129.40, 216.33, whose mean is 159.52. With the term, and averaged over like atoms, O1 has 167.72 ppm. Like atoms differ by at most 0.00 ppm before they are averaged.

| Site | σ₁₁ | σ₂₂ | σ₃₃ | Isotropic |
| --- | --- | --- | --- | --- |
| O1 | 137.6 | 140.9 | 224.7 | 167.7 |
| O2 | 50.5 | 65.1 | 169.6 | 95.0 |
| O3 | -7.7 | 16.2 | 50.3 | 19.6 |
| O4 | -36.7 | 50.9 | 61.5 | 25.2 |
| O5 | 31.5 | 74.4 | 169.9 | 91.9 |
| O6 | -98.7 | 18.4 | 97.3 | 5.7 |
| K1 | 1174.2 | 1192.1 | 1218.2 | 1194.8 |
| Sb1 | 2872.8 | 2961.0 | 3012.1 | 2948.6 |
| Sb2 | 2739.8 | 2740.8 | 3099.7 | 2860.1 |
| Sb3 | 2839.1 | 2951.0 | 2991.4 | 2927.2 |

The coarser mesh makes the crystal repeat after at least 19.8 Å, with 36 k-points. On it r²SCAN-L's least direct gap is 1.99 eV. VASP's susceptibility, in 10⁻⁶ cm³ per mole of cells, and its tensors, in ppm, are:

```
Approximate magnetic susceptibility, vGv (10^-6 cm^3/mole)
     1       -311.563720          0.000000          0.000000
     2          0.000000       -294.101203          0.000000
     3          0.000000         -0.000000       -302.134751

CSA tensor (J. Mason, Solid State Nucl. Magn. Reson. 2, 285 (1993))
  for chemical shielding  (including the isotropic core contribution)
  BDIR labels direction of applied magnetic field (i.e. B0)
  For BDIR==1, B0 along x-axis, etc.
  Induced field listed along cartesian directions for each BDIR
 ------------------------------------------------------------------------------------------
                 EXCLUDING G=0 CONTRIBUTION              INCLUDING G=0 CONTRIBUTION
 ------------------------------------------------------------------------------------------
  ion  BDIR            X           Y           Z                X           Y           Z
          (   iso_shield        span        skew ) (   iso_shield        span        skew )
 ------------------------------------------------------------------------------------------
    1     1     132.4670      0.0000      0.0000         142.7441      0.0000      0.0000
          2      -0.0000    133.4473      0.0000          -0.0000    143.2605      0.0000
          3       0.0000     -0.0000    219.2913           0.0000     -0.0000    229.2623
          (     161.7352     86.8243      0.9774 ) (     171.7556     86.5182      0.9881 )
    2     1     132.4670      0.0000      0.0000         142.7441      0.0000      0.0000
          2      -0.0000    133.4473      0.0000          -0.0000    143.2605      0.0000
          3       0.0000     -0.0000    219.2913           0.0000     -0.0000    229.2623
          (     161.7352     86.8243      0.9774 ) (     171.7556     86.5182      0.9881 )
    3     1      41.7775      0.0000      0.0000          52.0546      0.0000      0.0000
          2      -0.0000    155.1136    -31.7637          -0.0000    164.9268    -31.7637
          3       0.0000    -30.6281     70.7665           0.0000    -30.6281     80.7375
          (      89.2192    123.6201      0.6974 ) (      99.2396    123.1717      0.7015 )
    4     1      41.7775      0.0000      0.0000          52.0546      0.0000      0.0000
          2      -0.0000    155.1136    -31.7637          -0.0000    164.9268    -31.7637
          3       0.0000    -30.6281     70.7665           0.0000    -30.6281     80.7375
          (      89.2192    123.6201      0.6974 ) (      99.2396    123.1717      0.7015 )
    5     1      41.7775      0.0000      0.0000          52.0546      0.0000      0.0000
          2      -0.0000    155.1136     31.7637          -0.0000    164.9268     31.7637
          3       0.0000     30.6281     70.7665           0.0000     30.6281     80.7375
          (      89.2192    123.6201      0.6974 ) (      99.2396    123.1717      0.7015 )
    6     1      41.7775      0.0000      0.0000          52.0546      0.0000      0.0000
          2      -0.0000    155.1136     31.7637          -0.0000    164.9268     31.7637
          3       0.0000     30.6281     70.7665           0.0000     30.6281     80.7375
          (      89.2192    123.6201      0.6974 ) (      99.2396    123.1717      0.7015 )
    7     1     -16.2970     -0.0000     -0.0000          -6.0198     -0.0000     -0.0000
          2      -0.0000     39.3005     24.0803          -0.0000     49.1137     24.0803
          3       0.0000      4.3742     19.7151           0.0000      4.3742     29.6862
          (      14.2396     63.0764      0.0953 ) (      24.2600     62.6468      0.0999 )
    8     1     -16.2970     -0.0000     -0.0000          -6.0198     -0.0000     -0.0000
          2      -0.0000     39.3005     24.0803          -0.0000     49.1137     24.0803
          3       0.0000      4.3742     19.7151           0.0000      4.3742     29.6862
          (      14.2396     63.0764      0.0953 ) (      24.2600     62.6468      0.0999 )
    9     1     -16.2970     -0.0000      0.0000          -6.0198     -0.0000      0.0000
          2       0.0000     39.3005    -24.0803           0.0000     49.1137    -24.0803
          3       0.0000     -4.3742     19.7151           0.0000     -4.3742     29.6862
          (      14.2396     63.0764      0.0953 ) (      24.2600     62.6468      0.0999 )
   10     1     -16.2970     -0.0000      0.0000          -6.0198     -0.0000      0.0000
          2       0.0000     39.3005    -24.0803           0.0000     49.1137    -24.0803
          3       0.0000     -4.3742     19.7151           0.0000     -4.3742     29.6862
          (      14.2396     63.0764      0.0953 ) (      24.2600     62.6468      0.0999 )
   11     1      53.3072      0.0000      0.0000          63.5843      0.0000      0.0000
          2       0.0000    -22.0607     36.1204           0.0000    -12.2475     36.1204
          3       0.0000     39.8804     21.5591           0.0000     39.8804     31.5301
          (      17.6019     97.3723     -0.7999 ) (      27.6223     97.7967     -0.7937 )
   12     1      53.3072      0.0000      0.0000          63.5843      0.0000      0.0000
          2      -0.0000    -22.0607    -36.1204          -0.0000    -12.2475    -36.1204
          3       0.0000    -39.8804     21.5591           0.0000    -39.8804     31.5301
          (      17.6019     97.3723     -0.7999 ) (      27.6223     97.7967     -0.7937 )
   13     1      53.3072      0.0000      0.0000          63.5843      0.0000      0.0000
          2       0.0000    -22.0607     36.1204           0.0000    -12.2475     36.1204
          3       0.0000     39.8804     21.5591           0.0000     39.8804     31.5301
          (      17.6019     97.3723     -0.7999 ) (      27.6223     97.7967     -0.7937 )
   14     1      53.3072      0.0000      0.0000          63.5843      0.0000      0.0000
          2      -0.0000    -22.0607    -36.1204          -0.0000    -12.2475    -36.1204
          3       0.0000    -39.8804     21.5591           0.0000    -39.8804     31.5301
          (      17.6019     97.3723     -0.7999 ) (      27.6223     97.7967     -0.7937 )
   15     1     139.3229     25.0406     36.9207         149.6000     25.0406     36.9207
          2      28.2816     71.6480     27.9188          28.2816     81.4612     27.9188
          3      27.7398     26.7905     45.1236          27.7398     26.7905     55.0946
          (      85.3648    136.1734      0.3841 ) (      95.3853    136.4130      0.3855 )
   16     1     139.3229    -25.0406    -36.9207         149.6000    -25.0406    -36.9207
          2     -28.2816     71.6480     27.9188         -28.2816     81.4612     27.9188
          3     -27.7398     26.7905     45.1236         -27.7398     26.7905     55.0946
          (      85.3648    136.1734      0.3841 ) (      95.3853    136.4130      0.3855 )
   17     1     139.3229     25.0406    -36.9207         149.6000     25.0406    -36.9207
          2      28.2816     71.6480    -27.9188          28.2816     81.4612    -27.9188
          3     -27.7398    -26.7905     45.1236         -27.7398    -26.7905     55.0946
          (      85.3648    136.1734      0.3841 ) (      95.3853    136.4130      0.3855 )
   18     1     139.3229    -25.0406     36.9207         149.6000    -25.0406     36.9207
          2     -28.2816     71.6480    -27.9188         -28.2816     81.4612    -27.9188
          3      27.7398    -26.7905     45.1236          27.7398    -26.7905     55.0946
          (      85.3648    136.1734      0.3841 ) (      95.3853    136.4130      0.3855 )
   19     1     139.3229     25.0406     36.9207         149.6000     25.0406     36.9207
          2      28.2816     71.6480     27.9188          28.2816     81.4612     27.9188
          3      27.7398     26.7905     45.1236          27.7398     26.7905     55.0946
          (      85.3648    136.1734      0.3841 ) (      95.3853    136.4130      0.3855 )
   20     1     139.3229    -25.0406    -36.9207         149.6000    -25.0406    -36.9207
          2     -28.2816     71.6480     27.9188         -28.2816     81.4612     27.9188
          3     -27.7398     26.7905     45.1236         -27.7398     26.7905     55.0946
          (      85.3648    136.1734      0.3841 ) (      95.3853    136.4130      0.3855 )
   21     1     139.3229     25.0406    -36.9207         149.6000     25.0406    -36.9207
          2      28.2816     71.6480    -27.9188          28.2816     81.4612    -27.9188
          3     -27.7398    -26.7905     45.1236         -27.7398    -26.7905     55.0946
          (      85.3648    136.1734      0.3841 ) (      95.3853    136.4130      0.3855 )
   22     1     139.3229    -25.0406     36.9207         149.6000    -25.0406     36.9207
          2     -28.2816     71.6480    -27.9188         -28.2816     81.4612    -27.9188
          3      27.7398    -26.7905     45.1236          27.7398    -26.7905     55.0946
          (      85.3648    136.1734      0.3841 ) (      95.3853    136.4130      0.3855 )
   23     1    -107.2082      0.0000      0.0000         -96.9310      0.0000      0.0000
          2      -0.0000     32.3467    -36.0048          -0.0000     42.1599    -36.0048
          3      -0.0000    -32.6686     70.3529          -0.0000    -32.6686     80.3239
          (      -1.5028    197.8025     -0.2064 ) (       8.5176    197.4557     -0.2042 )
   24     1    -107.2082      0.0000      0.0000         -96.9310      0.0000      0.0000
          2      -0.0000     32.3467    -36.0048          -0.0000     42.1599    -36.0048
          3      -0.0000    -32.6686     70.3529          -0.0000    -32.6686     80.3239
          (      -1.5028    197.8025     -0.2064 ) (       8.5176    197.4557     -0.2042 )
   25     1    -107.2082      0.0000      0.0000         -96.9310      0.0000      0.0000
          2       0.0000     32.3467     36.0048           0.0000     42.1599     36.0048
          3       0.0000     32.6686     70.3529           0.0000     32.6686     80.3239
          (      -1.5028    197.8025     -0.2064 ) (       8.5176    197.4557     -0.2042 )
   26     1    -107.2082      0.0000      0.0000         -96.9310      0.0000      0.0000
          2       0.0000     32.3467     36.0048           0.0000     42.1599     36.0048
          3       0.0000     32.6686     70.3529           0.0000     32.6686     80.3239
          (      -1.5028    197.8025     -0.2064 ) (       8.5176    197.4557     -0.2042 )
   27     1    1165.7678      0.0000     -0.0000        1176.0449      0.0000     -0.0000
          2       0.0000   1184.6750      0.0000           0.0000   1194.4882      0.0000
          3       0.0000      0.0000   1210.0876           0.0000      0.0000   1220.0587
          (    1186.8435     44.3198      0.1468 ) (    1196.8639     44.0137      0.1619 )
   28     1    1165.7678      0.0000     -0.0000        1176.0449      0.0000     -0.0000
          2       0.0000   1184.6750      0.0000           0.0000   1194.4882      0.0000
          3       0.0000      0.0000   1210.0876           0.0000      0.0000   1220.0587
          (    1186.8435     44.3198      0.1468 ) (    1196.8639     44.0137      0.1619 )
   29     1    2951.7881     -0.0000     -0.0000        2962.0652     -0.0000     -0.0000
          2      -0.0000   2985.7521    -84.9528          -0.0000   2995.5653    -84.9528
          3       0.0000     -9.3342   2881.7984           0.0000     -9.3342   2891.7694
          (    2939.7795    140.3439     -0.2567 ) (    2949.8000    140.2270     -0.2624 )
   30     1    2951.7881     -0.0000     -0.0000        2962.0652     -0.0000     -0.0000
          2      -0.0000   2985.7521    -84.9528          -0.0000   2995.5653    -84.9528
          3       0.0000     -9.3342   2881.7984           0.0000     -9.3342   2891.7694
          (    2939.7795    140.3439     -0.2567 ) (    2949.8000    140.2270     -0.2624 )
   31     1    2951.7881      0.0000     -0.0000        2962.0652      0.0000     -0.0000
          2      -0.0000   2985.7521     84.9528          -0.0000   2995.5653     84.9528
          3       0.0000      9.3342   2881.7984           0.0000      9.3342   2891.7694
          (    2939.7795    140.3439     -0.2567 ) (    2949.8000    140.2270     -0.2624 )
   32     1    2951.7881      0.0000     -0.0000        2962.0652      0.0000     -0.0000
          2      -0.0000   2985.7521     84.9528          -0.0000   2995.5653     84.9528
          3       0.0000      9.3342   2881.7984           0.0000      9.3342   2891.7694
          (    2939.7795    140.3439     -0.2567 ) (    2949.8000    140.2270     -0.2624 )
   33     1    2731.0666      0.0000      0.0000        2741.3438      0.0000      0.0000
          2       0.0000   2737.9179    106.2945           0.0000   2747.7311    106.2945
          3       0.0000     -6.7644   3083.7517           0.0000     -6.7644   3093.7228
          (    2850.9121    359.8712      0.9991 ) (    2860.9325    360.0229      0.9965 )
   34     1    2731.0666      0.0000      0.0000        2741.3438      0.0000      0.0000
          2       0.0000   2737.9179   -106.2945           0.0000   2747.7311   -106.2945
          3       0.0000      6.7644   3083.7517           0.0000      6.7644   3093.7228
          (    2850.9121    359.8712      0.9991 ) (    2860.9325    360.0229      0.9965 )
   35     1    2941.4173      0.0000     -0.0000        2951.6945      0.0000     -0.0000
          2       0.0000   2977.5859     31.1925           0.0000   2987.3991     31.1925
          3       0.0000    -86.5277   2836.8002           0.0000    -86.5277   2846.7713
          (    2918.6011    151.2699     -0.4525 ) (    2928.6216    151.1230     -0.4580 )
   36     1    2941.4173      0.0000     -0.0000        2951.6945      0.0000     -0.0000
          2       0.0000   2977.5859     31.1925           0.0000   2987.3991     31.1925
          3       0.0000    -86.5277   2836.8002           0.0000    -86.5277   2846.7713
          (    2918.6011    151.2699     -0.4525 ) (    2928.6216    151.1230     -0.4580 )
   37     1    2941.4173      0.0000      0.0000        2951.6945      0.0000      0.0000
          2       0.0000   2977.5859    -31.1925           0.0000   2987.3991    -31.1925
          3      -0.0000     86.5277   2836.8002          -0.0000     86.5277   2846.7713
          (    2918.6011    151.2699     -0.4525 ) (    2928.6216    151.1230     -0.4580 )
   38     1    2941.4173      0.0000      0.0000        2951.6945      0.0000      0.0000
          2       0.0000   2977.5859    -31.1925           0.0000   2987.3991    -31.1925
          3      -0.0000     86.5277   2836.8002          -0.0000     86.5277   2846.7713
          (    2918.6011    151.2699     -0.4525 ) (    2928.6216    151.1230     -0.4580 )
```

The susceptibility's mean is -302.6. For a cell of 496.7 Å³ that is -1.012×10⁻⁶ by volume, so the sample's own field adds −(8π/3) × (-1.012) = 8.48 ppm. Atom 1's tensor without that term has the diagonal 132.47, 133.45, 219.29, whose mean is 161.74. With the term, and averaged over like atoms, O1 has 170.21 ppm. Like atoms differ by at most 0.00 ppm before they are averaged.

| Site | σ₁₁ | σ₂₂ | σ₃₃ | Isotropic |
| --- | --- | --- | --- | --- |
| O1 | 141.2 | 141.7 | 227.8 | 170.2 |
| O2 | 50.5 | 68.9 | 173.7 | 97.7 |
| O3 | -7.6 | 20.6 | 55.1 | 22.7 |
| O4 | -35.8 | 52.0 | 62.0 | 26.1 |
| O5 | 34.4 | 76.3 | 170.8 | 93.8 |
| O6 | -98.5 | 20.4 | 99.0 | 7.0 |
| K1 | 1174.5 | 1192.9 | 1218.5 | 1195.3 |
| Sb1 | 2872.0 | 2960.5 | 3012.2 | 2948.3 |
| Sb2 | 2739.1 | 2739.8 | 3099.2 | 2859.4 |
| Sb3 | 2840.0 | 2950.1 | 2991.1 | 2927.1 |

| Site | Atoms | Isotropic shielding (ppm) | Span (ppm) | Skew |
| --- | --- | --- | --- | --- |
| O1 | 2 | 167.7 ± 2.5 | 87.1 ± 0.5 | +0.92 |
| O2 | 4 | 95.0 ± 2.7 | 119.1 ± 4.1 | +0.76 |
| O3 | 4 | 19.6 ± 3.1 | 58.0 ± 4.6 | +0.18 |
| O4 | 4 | 25.2 ± 0.8 | 98.3 ± 0.5 | -0.78 |
| O5 | 8 | 91.9 ± 1.9 | 138.4 ± 2.0 | +0.38 |
| O6 | 4 | 5.7 ± 1.3 | 196.0 ± 1.5 | -0.19 |
| K1 | 2 | 1194.8 ± 0.5 | 44.0 ± <0.1 | +0.18 |
| Sb1 | 4 | 2948.6 ± 0.4 | 139.3 ± 0.9 | -0.27 |
| Sb2 | 2 | 2860.1 ± 0.7 | 360.0 ± 0.1 | +0.99 |
| Sb3 | 4 | 2927.2 ± 0.1 | 152.4 ± 1.3 | -0.47 |

### TlSbO3, a competing phase

Within 0.02 Å its space group is R-3, and its cell of 10 atoms has these vectors in Å, which fix x, y and z: a₁ = (5.3295, 0.0000, 0.0000); a₂ = (2.6648, 4.6155, 0.0000); a₃ = (0.0000, -3.0770, 7.0420). Each atom's number in VASP's tables for this cell (a supercell has its own), its site and its fractional coordinates are:

```
  1 O1    0.17149 0.89474 0.34231
  2 O1    0.55243 0.27608 0.34231
  3 O1    0.93377 0.51380 0.34231
  4 O1    0.82851 0.10526 0.65769
  5 O1    0.06623 0.48620 0.65769
  6 O1    0.44757 0.72392 0.65769
  7 Sb1   0.16653 0.66693 0.50040
  8 Sb1   0.83347 0.33306 0.49960
  9 Tl1   0.37545 0.24910 0.87365
 10 Tl1   0.62455 0.75090 0.12634
```

| Site | Atoms in the cell | Neighbours (within 1.2 times either atom's nearest, as they are or scaled by covalent radii, with no atom but hydrogen between; a cation among anions lists only those) |
| --- | --- | --- |
| O1 | 6 | 2 Sb at 2.00 Å; 1 Tl at 2.54 Å |
| Sb1 | 2 | 6 O at 2.00 Å |
| Tl1 | 2 | 3 O at 2.54 Å |

The main mesh makes the crystal repeat after at least 26.6 Å, with 150 k-points. On it r²SCAN-L's least direct gap is 2.99 eV. VASP's susceptibility, in 10⁻⁶ cm³ per mole of cells, and its tensors, in ppm, are:

```
Approximate magnetic susceptibility, vGv (10^-6 cm^3/mole)
     1       -101.451449          0.128121         -4.657350
     2         -0.120597       -101.712345         -0.056261
     3         -4.431397          0.590494        -93.081056

CSA tensor (J. Mason, Solid State Nucl. Magn. Reson. 2, 285 (1993))
  for chemical shielding  (including the isotropic core contribution)
  BDIR labels direction of applied magnetic field (i.e. B0)
  For BDIR==1, B0 along x-axis, etc.
  Induced field listed along cartesian directions for each BDIR
 ------------------------------------------------------------------------------------------
                 EXCLUDING G=0 CONTRIBUTION              INCLUDING G=0 CONTRIBUTION
 ------------------------------------------------------------------------------------------
  ion  BDIR            X           Y           Z                X           Y           Z
          (   iso_shield        span        skew ) (   iso_shield        span        skew )
 ------------------------------------------------------------------------------------------
    1     1     -77.7921     -1.2033   -106.3951         -66.6944     -1.2268   -106.2049
          2      -1.5340     52.4000     -3.0978          -1.5120     63.5254     -3.0888
          3    -113.2901     -7.8911     -6.0923        -113.0985     -7.9483      4.4399
          (     -10.4948    231.7901     -0.8073 ) (       0.4236    231.2740     -0.8115 )
    2     1      21.2518    -55.6760     50.5200          32.3495    -55.6995     50.7103
          2     -55.9887    -46.5984     93.7610         -55.9667    -35.4730     93.7701
          3      49.6253    101.9854     -5.9706          49.8169    101.9282      4.5616
          (     -10.4391    231.8182     -0.8095 ) (       0.4794    231.7352     -0.8127 )
    3     1      18.8605     57.3934     55.8836          29.9582     57.3699     56.0738
          2      56.9661    -44.1797    -90.6295          56.9881    -33.0543    -90.6204
          3      63.3127    -93.9925     -6.0393          63.5043    -94.0497      4.4929
          (     -10.4529    231.6735     -0.8098 ) (       0.4656    231.7623     -0.8113 )
    4     1     -77.7921     -1.2033   -106.3951         -66.6944     -1.2268   -106.2049
          2      -1.5340     52.4000     -3.0978          -1.5120     63.5254     -3.0888
          3    -113.2901     -7.8911     -6.0923        -113.0985     -7.9483      4.4399
          (     -10.4948    231.7901     -0.8073 ) (       0.4236    231.2740     -0.8115 )
    5     1      18.8605     57.3934     55.8836          29.9582     57.3699     56.0738
          2      56.9661    -44.1797    -90.6295          56.9881    -33.0543    -90.6204
          3      63.3127    -93.9925     -6.0393          63.5043    -94.0497      4.4929
          (     -10.4529    231.6735     -0.8098 ) (       0.4656    231.7623     -0.8113 )
    6     1      21.2518    -55.6760     50.5200          32.3495    -55.6995     50.7103
          2     -55.9887    -46.5984     93.7610         -55.9667    -35.4730     93.7701
          3      49.6253    101.9854     -5.9706          49.8169    101.9282      4.5616
          (     -10.4391    231.8182     -0.8095 ) (       0.4794    231.7352     -0.8127 )
    7     1    2770.2577     -3.7013     -0.0376        2781.3554     -3.7249      0.1526
          2       3.7739   2769.9087     -0.0127           3.7959   2781.0342     -0.0036
          3      -0.0350      0.1099   2651.8307           0.1567      0.0527   2662.3629
          (    2730.6657    118.4308     -0.9940 ) (    2741.5841    118.9968     -0.9945 )
    8     1    2770.2577     -3.7013     -0.0376        2781.3554     -3.7249      0.1526
          2       3.7739   2769.9087     -0.0127           3.7959   2781.0342     -0.0036
          3      -0.0350      0.1099   2651.8307           0.1567      0.0527   2662.3629
          (    2730.6657    118.4308     -0.9940 ) (    2741.5841    118.9968     -0.9945 )
    9     1    9414.1337     -3.2742      0.0436        9425.2314     -3.2977      0.2338
          2       3.4085   9413.3267      0.0754           3.4305   9424.4521      0.0844
          3      -0.0350      0.1292   9616.6413           0.1566      0.0720   9627.1735
          (    9481.3672    203.3203      0.9920 ) (    9492.2857    202.7272      0.9922 )
   10     1    9414.1337     -3.2742      0.0436        9425.2314     -3.2977      0.2338
          2       3.4085   9413.3267      0.0754           3.4305   9424.4521      0.0844
          3      -0.0350      0.1292   9616.6413           0.1566      0.0720   9627.1735
          (    9481.3672    203.3203      0.9920 ) (    9492.2857    202.7272      0.9922 )
```

The susceptibility's mean is -98.7. For a cell of 173.2 Å³ that is -0.947×10⁻⁶ by volume, so the sample's own field adds −(8π/3) × (-0.947) = 7.93 ppm. Atom 1's tensor without that term has the diagonal -77.79, 52.40, -6.09, whose mean is -10.49. With the term, and averaged over like atoms, O1 has -2.53 ppm. Like atoms differ by at most 0.06 ppm before they are averaged.

| Site | σ₁₁ | σ₂₂ | σ₃₃ | Isotropic |
| --- | --- | --- | --- | --- |
| O1 | -149.7 | 60.2 | 81.9 | -2.5 |
| Sb1 | 2659.3 | 2778.2 | 2778.2 | 2738.6 |
| Tl1 | 9421.9 | 9421.9 | 9624.1 | 9489.3 |

The coarser mesh makes the crystal repeat after at least 21.1 Å, with 48 k-points. On it r²SCAN-L's least direct gap is 3.04 eV. VASP's susceptibility, in 10⁻⁶ cm³ per mole of cells, and its tensors, in ppm, are:

```
Approximate magnetic susceptibility, vGv (10^-6 cm^3/mole)
     1        -99.110086         -0.236936         -3.294830
     2         -0.006462        -98.936669          0.975247
     3         -3.891916          0.358174        -99.973727

CSA tensor (J. Mason, Solid State Nucl. Magn. Reson. 2, 285 (1993))
  for chemical shielding  (including the isotropic core contribution)
  BDIR labels direction of applied magnetic field (i.e. B0)
  For BDIR==1, B0 along x-axis, etc.
  Induced field listed along cartesian directions for each BDIR
 ------------------------------------------------------------------------------------------
                 EXCLUDING G=0 CONTRIBUTION              INCLUDING G=0 CONTRIBUTION
 ------------------------------------------------------------------------------------------
  ion  BDIR            X           Y           Z                X           Y           Z
          (   iso_shield        span        skew ) (   iso_shield        span        skew )
 ------------------------------------------------------------------------------------------
    1     1     -77.7162     -1.3147   -105.3593         -66.7656     -1.3112   -105.3022
          2      -1.7903     50.8539     -3.0381          -1.7808     61.8093     -3.1208
          3    -112.3282     -7.4187     -5.7003        -112.2011     -7.4361      5.3935
          (     -10.8542    229.8732     -0.8001 ) (       0.1457    229.7578     -0.7997 )
    2     1      22.1785    -56.2611     50.1886          33.1291    -56.2576     50.2457
          2     -56.4951    -46.4329     93.9928         -56.4856    -35.4776     93.9101
          3      49.8743    101.9313     -6.5372          50.0014    101.9139      4.5567
          (     -10.2639    231.8461     -0.8221 ) (       0.7361    231.8571     -0.8218 )
    3     1      19.8600     57.9296     55.0658          30.8107     57.9331     55.1230
          2      57.5900    -43.8896    -90.9092          57.5995    -32.9343    -90.9919
          3      63.7351    -92.9591     -5.9363          63.8622    -92.9765      5.1576
          (      -9.9886    230.9692     -0.8226 ) (       1.0113    231.1954     -0.8211 )
    4     1     -77.7162     -1.3147   -105.3593         -66.7656     -1.3112   -105.3022
          2      -1.7903     50.8539     -3.0381          -1.7808     61.8093     -3.1208
          3    -112.3282     -7.4187     -5.7003        -112.2011     -7.4361      5.3935
          (     -10.8542    229.8732     -0.8001 ) (       0.1457    229.7578     -0.7997 )
    5     1      19.8600     57.9296     55.0658          30.8107     57.9331     55.1230
          2      57.5900    -43.8896    -90.9092          57.5995    -32.9343    -90.9919
          3      63.7351    -92.9591     -5.9363          63.8622    -92.9765      5.1576
          (      -9.9886    230.9692     -0.8226 ) (       1.0113    231.1954     -0.8211 )
    6     1      22.1785    -56.2611     50.1886          33.1291    -56.2576     50.2457
          2     -56.4951    -46.4329     93.9928         -56.4856    -35.4776     93.9101
          3      49.8743    101.9313     -6.5372          50.0014    101.9139      4.5567
          (     -10.2639    231.8461     -0.8221 ) (       0.7361    231.8571     -0.8218 )
    7     1    2769.7867     -3.9731     -0.0047        2780.7373     -3.9696      0.0525
          2       3.5928   2768.9757      0.5503           3.6023   2779.9310      0.4675
          3      -0.3375      0.7260   2651.3352          -0.2104      0.7086   2662.4290
          (    2730.0325    118.4984     -0.9849 ) (    2741.0325    118.3515     -0.9851 )
    8     1    2769.7867     -3.9731     -0.0047        2780.7373     -3.9696      0.0525
          2       3.5928   2768.9757      0.5503           3.6023   2779.9310      0.4675
          3      -0.3375      0.7260   2651.3352          -0.2104      0.7086   2662.4290
          (    2730.0325    118.4984     -0.9849 ) (    2741.0325    118.3515     -0.9851 )
    9     1    9413.8585     -4.5284      0.1210        9424.8092     -4.5249      0.1782
          2       3.1661   9413.0321     -1.6420           3.1756   9423.9874     -1.7248
          3       0.0262      0.3002   9617.7616           0.1533      0.2829   9628.8555
          (    9481.5507    205.1167      0.9845 ) (    9492.5507    205.2513      0.9846 )
   10     1    9413.8585     -4.5284      0.1210        9424.8092     -4.5249      0.1782
          2       3.1661   9413.0321     -1.6420           3.1756   9423.9874     -1.7248
          3       0.0262      0.3002   9617.7616           0.1533      0.2829   9628.8555
          (    9481.5507    205.1167      0.9845 ) (    9492.5507    205.2513      0.9846 )
```

The susceptibility's mean is -99.3. For a cell of 173.2 Å³ that is -0.952×10⁻⁶ by volume, so the sample's own field adds −(8π/3) × (-0.952) = 7.98 ppm. Atom 1's tensor without that term has the diagonal -77.72, 50.85, -5.70, whose mean is -10.85. With the term, and averaged over like atoms, O1 has -2.39 ppm. Like atoms differ by at most 0.87 ppm before they are averaged.

| Site | σ₁₁ | σ₂₂ | σ₃₃ | Isotropic |
| --- | --- | --- | --- | --- |
| O1 | -149.2 | 60.3 | 81.7 | -2.4 |
| Sb1 | 2659.4 | 2777.3 | 2777.3 | 2738.0 |
| Tl1 | 9421.4 | 9421.4 | 9625.8 | 9489.5 |

| Site | Atoms | Isotropic shielding (ppm) | Span (ppm) | Skew |
| --- | --- | --- | --- | --- |
| O1 | 6 | -2.5 ± 0.1 | 231.6 ± 0.6 | -0.81 |
| Sb1 | 2 | 2738.6 ± 0.6 | 118.9 ± 1.0 | -1.00 |
| Tl1 | 2 | 9489.3 ± 0.2 | 202.2 ± 2.2 | +1.00 |

### Ag7Hg3, a competing phase

It has no shieldings, since it has next to no gap in r²SCAN.

### Ag5Hg3, a competing phase

It has no shieldings, since it has next to no gap in r²SCAN.

### Shifts

O's mean shielding in KSbO3 is 53.7 ppm, so O1 has a shift of 53.7 − (19.4) = +34.3 ppm. The others follow in the same way.

| Element | Reference | Its mean shielding (ppm) |
| --- | --- | --- |
| O | KSbO3 | 53.7 |
| K | KSbO3 | 1174.0 |
| Sb | KSbO3 | 2829.2 |
| Tl | TlSbO3 | 9489.3 |

| Phase | Site | Reference | Shift (ppm) |
| --- | --- | --- | --- |
| F1-1 | O1 | KSbO3 | +34.3 ± 71.8 |
| F1-1 | O2 | KSbO3 | +46.4 ± 73.9 |
| F1-1 | O3 | KSbO3 | +22.4 ± 88.4 |
| F1-1 | O4 | KSbO3 | +50.5 ± 92.3 |
| F1-1 | O5 | KSbO3 | +35.8 ± 115.1 |
| F1-1 | O6 | KSbO3 | +40.0 ± 96.6 |
| F1-1 | O7 | KSbO3 | +87.1 ± 78.7 |
| F1-1 | O8 | KSbO3 | +67.1 ± 82.5 |
| F1-1 | O9 | KSbO3 | +6.8 ± 106.9 |
| F1-1 | O10 | KSbO3 | +44.9 ± 124.0 |
| F1-1 | O11 | KSbO3 | -4.1 ± 124.1 |
| F1-1 | O12 | KSbO3 | +35.9 ± 100.9 |
| F1-1 | O13 | KSbO3 | -8.3 ± 58.2 |
| F1-1 | O14 | KSbO3 | +16.8 ± 58.6 |
| F1-1 | O15 | KSbO3 | -4.6 ± 61.8 |
| F1-1 | O16 | KSbO3 | +33.3 ± 72.6 |
| F1-1 | O17 | KSbO3 | +50.6 ± 86.5 |
| F1-1 | O18 | KSbO3 | +1.4 ± 85.1 |
| F1-1 | O19 | KSbO3 | +18.0 ± 51.7 |
| F1-1 | O20 | KSbO3 | +23.6 ± 55.9 |
| F1-1 | O21 | KSbO3 | +59.4 ± 93.3 |
| F1-1 | O22 | KSbO3 | +1.8 ± 71.8 |
| F1-1 | O23 | KSbO3 | -13.7 ± 64.0 |
| F1-1 | O24 | KSbO3 | +5.2 ± 75.8 |
| F1-1 | O25 | KSbO3 | +12.8 ± 48.0 |
| F1-1 | O26 | KSbO3 | +24.5 ± 56.3 |
| F1-1 | O27 | KSbO3 | +55.8 ± 78.3 |
| F1-1 | O28 | KSbO3 | +36.6 ± 81.0 |
| F1-1 | O29 | KSbO3 | +3.4 ± 72.9 |
| F1-1 | O30 | KSbO3 | +54.9 ± 76.8 |
| F1-1 | O31 | KSbO3 | +30.1 ± 46.2 |
| F1-1 | O32 | KSbO3 | +17.5 ± 44.9 |
| F1-1 | O33 | KSbO3 | -9.4 ± 49.5 |
| F1-1 | O34 | KSbO3 | +50.2 ± 73.8 |
| F1-1 | O35 | KSbO3 | +82.6 ± 83.0 |
| F1-1 | O36 | KSbO3 | +7.9 ± 59.6 |
| F1-26 | O1 | KSbO3 | +81.4 ± 80.8 |
| F1-26 | O2 | KSbO3 | +29.0 ± 59.0 |
| F1-26 | O3 | KSbO3 | +30.1 ± 84.0 |
| F1-26 | O4 | KSbO3 | +60.0 ± 100.7 |
| F1-26 | O5 | KSbO3 | +58.3 ± 110.0 |
| F1-26 | O6 | KSbO3 | +0.1 ± 87.5 |
| F1-26 | O7 | KSbO3 | +92.9 ± 92.2 |
| F1-26 | O8 | KSbO3 | +43.5 ± 75.0 |
| F1-26 | O9 | KSbO3 | +64.6 ± 109.3 |
| F1-26 | O10 | KSbO3 | +30.9 ± 87.0 |
| F1-26 | O11 | KSbO3 | +12.0 ± 101.3 |
| F1-26 | O12 | KSbO3 | +53.5 ± 108.8 |
| F1-26 | O13 | KSbO3 | +14.4 ± 51.3 |
| F1-26 | O14 | KSbO3 | -12.5 ± 27.3 |
| F1-26 | O15 | KSbO3 | -12.1 ± 48.6 |
| F1-26 | O16 | KSbO3 | +42.7 ± 67.4 |
| F1-26 | O17 | KSbO3 | +37.0 ± 60.3 |
| F1-26 | O18 | KSbO3 | -4.8 ± 55.4 |
| F1-26 | O19 | KSbO3 | +3.2 ± 41.4 |
| F1-26 | O20 | KSbO3 | -5.0 ± 32.6 |
| F1-26 | O21 | KSbO3 | +43.5 ± 68.6 |
| F1-26 | O22 | KSbO3 | +7.8 ± 60.4 |
| F1-26 | O23 | KSbO3 | +2.0 ± 64.5 |
| F1-26 | O24 | KSbO3 | +49.6 ± 68.7 |
| F1-26 | O25 | KSbO3 | +13.0 ± 65.4 |
| F1-26 | O26 | KSbO3 | +42.1 ± 78.9 |
| F1-26 | O27 | KSbO3 | +36.5 ± 93.8 |
| F1-26 | O28 | KSbO3 | -6.7 ± 81.6 |
| F1-26 | O29 | KSbO3 | -9.4 ± 81.5 |
| F1-26 | O30 | KSbO3 | +41.6 ± 90.0 |
| F1-26 | O31 | KSbO3 | +9.3 ± 61.5 |
| F1-26 | O32 | KSbO3 | +13.0 ± 54.8 |
| F1-26 | O33 | KSbO3 | -18.1 ± 70.2 |
| F1-26 | O34 | KSbO3 | +31.5 ± 88.1 |
| F1-26 | O35 | KSbO3 | +45.4 ± 92.5 |
| F1-26 | O36 | KSbO3 | -27.6 ± 65.9 |
| KSbO3 | O1 | KSbO3 | -22.5 ± 7.3 |
| KSbO3 | O2 | KSbO3 | +45.0 ± 14.6 |
| KSb5O13 | O1 | KSbO3 | -114.0 ± 58.4 |
| KSb5O13 | O2 | KSbO3 | -41.3 ± 58.2 |
| KSb5O13 | O3 | KSbO3 | +34.1 ± 57.8 |
| KSb5O13 | O4 | KSbO3 | +28.5 ± 60.1 |
| KSb5O13 | O5 | KSbO3 | -38.2 ± 59.0 |
| KSb5O13 | O6 | KSbO3 | +48.0 ± 59.6 |
| TlSbO3 | O1 | KSbO3 | +56.2 ± 60.8 |
| F1-1 | K1 | KSbO3 | +29.7 ± 24.4 |
| F1-1 | K2 | KSbO3 | +29.2 ± 25.8 |
| F1-1 | K3 | KSbO3 | +27.3 ± 29.1 |
| F1-1 | K4 | KSbO3 | +31.7 ± 27.7 |
| F1-26 | K1 | KSbO3 | +34.9 ± 22.1 |
| F1-26 | K2 | KSbO3 | +26.6 ± 25.1 |
| F1-26 | K3 | KSbO3 | +27.2 ± 25.6 |
| F1-26 | K4 | KSbO3 | +37.8 ± 25.6 |
| KSbO3 | K1 | KSbO3 | +41.4 ± 0.1 |
| KSbO3 | K2 | KSbO3 | -20.7 ± 0.1 |
| KSb5O13 | K1 | KSbO3 | -20.8 ± 21.8 |
| F1-1 | Sb1 | KSbO3 | -103.1 ± 19.2 |
| F1-1 | Sb2 | KSbO3 | -106.9 ± 16.8 |
| F1-1 | Sb3 | KSbO3 | -114.7 ± 14.6 |
| F1-1 | Sb4 | KSbO3 | -96.6 ± 11.7 |
| F1-1 | Sb5 | KSbO3 | -107.7 ± 8.9 |
| F1-1 | Sb6 | KSbO3 | -121.0 ± 7.9 |
| F1-1 | Sb7 | KSbO3 | -100.2 ± 2.4 |
| F1-1 | Sb8 | KSbO3 | -77.7 ± 17.6 |
| F1-1 | Sb9 | KSbO3 | -117.7 ± 1.3 |
| F1-1 | Sb10 | KSbO3 | -115.4 ± 16.3 |
| F1-1 | Sb11 | KSbO3 | -98.4 ± 0.7 |
| F1-1 | Sb12 | KSbO3 | -88.7 ± 15.1 |
| F1-26 | Sb1 | KSbO3 | -100.2 ± 12.3 |
| F1-26 | Sb2 | KSbO3 | -106.5 ± 15.3 |
| F1-26 | Sb3 | KSbO3 | -111.7 ± 8.6 |
| F1-26 | Sb4 | KSbO3 | -103.0 ± 16.0 |
| F1-26 | Sb5 | KSbO3 | -102.0 ± 20.9 |
| F1-26 | Sb6 | KSbO3 | -127.8 ± 11.2 |
| F1-26 | Sb7 | KSbO3 | -88.6 ± 1.6 |
| F1-26 | Sb8 | KSbO3 | -81.1 ± 5.8 |
| F1-26 | Sb9 | KSbO3 | -121.2 ± 4.8 |
| F1-26 | Sb10 | KSbO3 | -99.8 ± 12.8 |
| F1-26 | Sb11 | KSbO3 | -88.6 ± 5.5 |
| F1-26 | Sb12 | KSbO3 | -83.0 ± 12.2 |
| KSb5O13 | Sb1 | KSbO3 | -119.4 ± 108.7 |
| KSb5O13 | Sb2 | KSbO3 | -30.9 ± 109.1 |
| KSb5O13 | Sb3 | KSbO3 | -98.0 ± 108.5 |
| TlSbO3 | Sb1 | KSbO3 | +90.6 ± 109.0 |
| F1-1 | Tl1 | TlSbO3 | +183.9 ± 16.9 |
| F1-1 | Tl2 | TlSbO3 | +30.4 ± 17.9 |
| F1-26 | Tl1 | TlSbO3 | -50.7 ± 31.8 |
| F1-26 | Tl2 | TlSbO3 | -42.0 ± 34.9 |

### Pictures

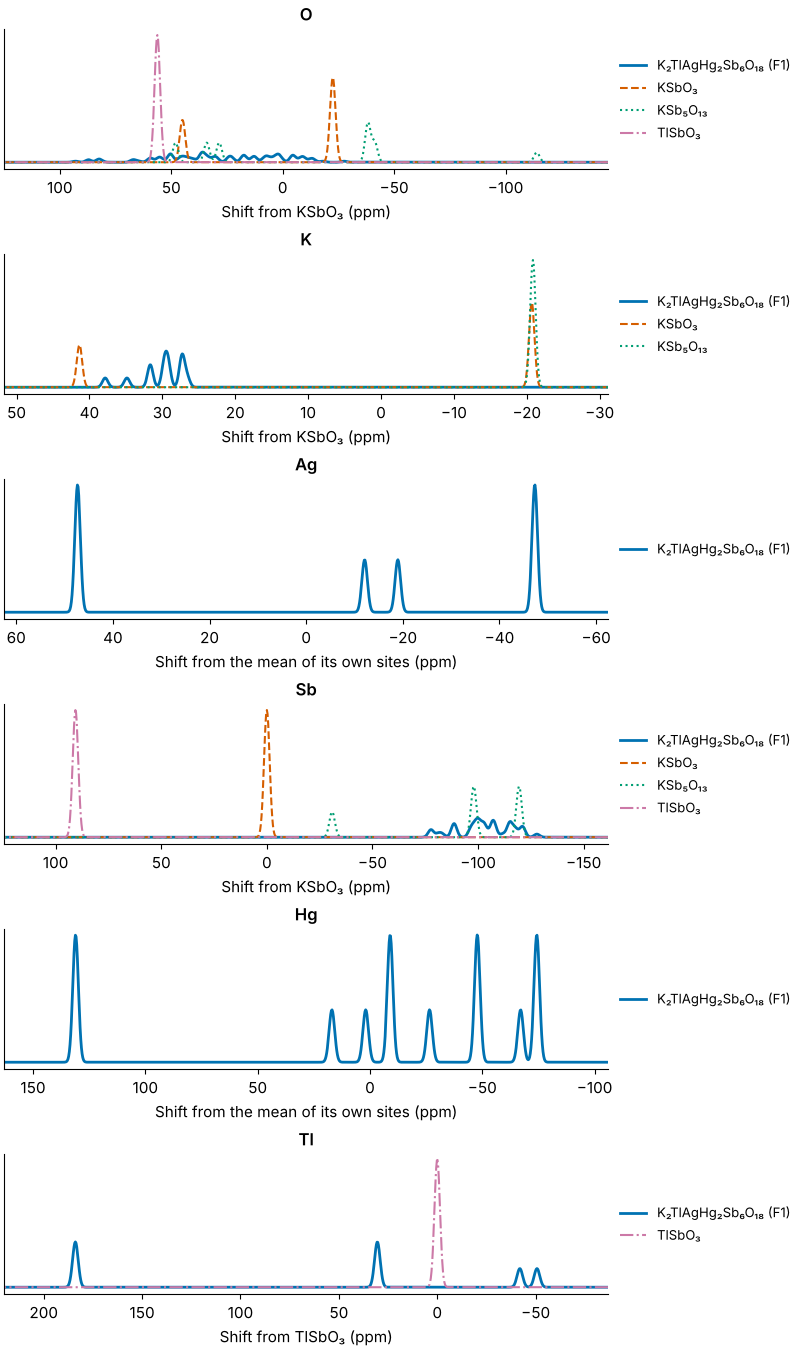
The isotropic NMR lines of K2TlAgHg2Sb6O18 (F1) and of its competing phases, as fast spinning would leave them, in r²SCAN-L. Areas follow the numbers of atoms. The widths are only for drawing, and quadrupolar shifts and broadening are left out.

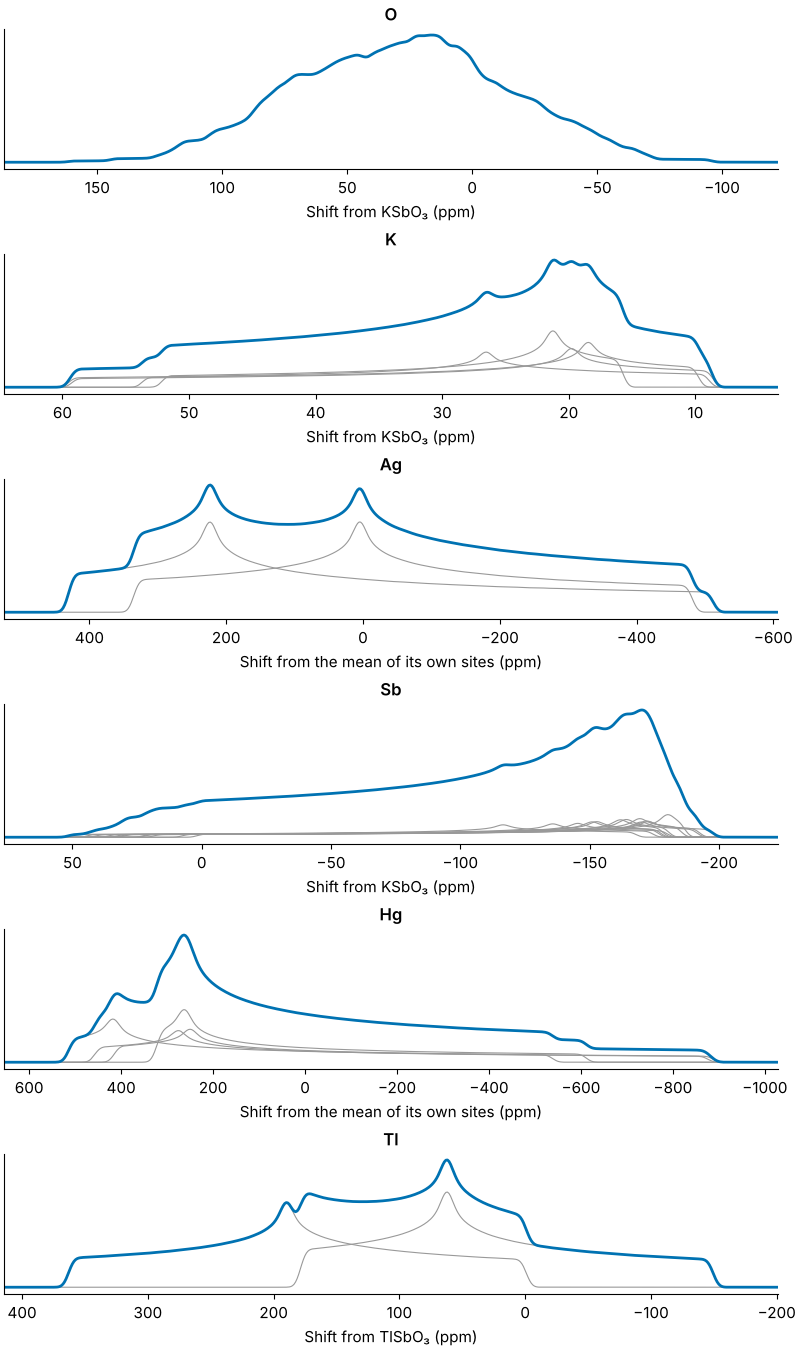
The lines of a powder of K2TlAgHg2Sb6O18 (F1-1) at rest, from the shieldings' anisotropy alone. Thick lines are the sums, and thin ones single sites. Quadrupolar and dipolar broadening are left out.

### Wall times

Each is the whole time from the start to the converged result. Like runs can differ several times over from one machine to another.

```
VASP, r²SCAN-L, NMR shieldings, K2TlAgHg2Sb6O18 (F1-1), 60 atoms, 600 eV, 4 k-points: 208.8 min on 60 virtual CPU cores (AMD EPYC)
VASP, r²SCAN-L, NMR shieldings, K2TlAgHg2Sb6O18 (F1-1), 60 atoms, 600 eV, 2 k-points: 322.2 min on 16 virtual CPU cores (AMD EPYC)
VASP, r²SCAN-L, NMR shieldings, K2TlAgHg2Sb6O18 (F1-26), 60 atoms, 600 eV, 4 k-points: 287.8 min on 16 virtual CPU cores (AMD EPYC)
VASP, r²SCAN-L, NMR shieldings, K2TlAgHg2Sb6O18 (F1-26), 60 atoms, 600 eV, 2 k-points: 129.7 min on 16 virtual CPU cores (AMD EPYC)
VASP, r²SCAN-L, NMR shieldings, KSbO3, 60 atoms, 600 eV, 8 k-points: 190.9 min on 16 virtual CPU cores (AMD EPYC)
VASP, r²SCAN-L, NMR shieldings, KSbO3, 60 atoms, 600 eV, 1 k-points: 251.5 min on 16 virtual CPU cores (AMD EPYC)
VASP, r²SCAN-L, NMR shieldings, KSb5O13, 38 atoms, 600 eV, 60 k-points: 245.6 min on 16 virtual CPU cores (AMD EPYC)
VASP, r²SCAN-L, NMR shieldings, KSb5O13, 38 atoms, 600 eV, 36 k-points: 231.8 min on 16 virtual CPU cores (AMD EPYC)
VASP, r²SCAN-L, NMR shieldings, TlSbO3, 10 atoms, 600 eV, 150 k-points: 190.0 min on 16 virtual CPU cores (AMD EPYC)
VASP, r²SCAN-L, NMR shieldings, TlSbO3, 10 atoms, 600 eV, 48 k-points: 32.2 min on 16 virtual CPU cores (AMD EPYC)
```

## Core-level photoemission of K2TlAgHg2Sb6O18, polymorph F1

A core electron's binding energy is the cost of taking it out, and has two parts. The first is the depth of its level in the ground state, which follows the electrostatic potential at the atom. The second is the energy that the other electrons gain as they screen the hole. The second's change between crystals can outweigh the first's, so both are calculated. What the hole adds to the depth is E(hole) − E(ground) + the level in that supercell + the images' correction, or in a metal less the Fermi level in place of that correction. Softer PAW files move the zero of all levels, so a supercell's level differs from that in the crystal's own cell.

The depths come from the crystal's own cell, in r²SCAN at a cutoff of 500 eV, on the structure that r²SCAN+rVV10 relaxed. They are repeated in LAK, a meta-GGA of another design, for an error bar. A level includes exchange and correlation, and feels the potential over its own shell, so its shifts differ from shell to shell, and from those of the electrostatic potential at the core. The holes are made one at a time in supercells, in the same functional at 450 eV with the atoms held, and with softer PAW files for the atoms that only screen. They are made on sites that are picked to differ in depth and in neighbours, and each other site takes the screening of the one that is most like it in both.

Every energy with a hole holds a constant of that atom's PAW file, so the sums below aren't binding energies, and only their differences between crystals or sites have meaning. Each crystal's energies are counted from its own valence top, or from its Fermi level if it has no gap. A spectrometer counts from the Fermi level, whose place in a gap depends on the sample, so a measurement would shift all of one insulator's lines together, and their spacings are the safer test. Spin–orbit partners, multiplets and satellites aren't calculated.

Orderings of polymorph F1: F1-1, P1, 60 atoms, standing for orderings with 70% of the polymorph's weight at 300 K; F1-26, P1, 60 atoms, standing for orderings with 29% of the polymorph's weight at 300 K. Taken as metals: Ag7Hg3, Ag5Hg3. Within 0.1 Å F1-26 has the symmetry Cc, so small splittings between sites which that makes alike may be left over from the relaxation.

For reference, Hg2Sb2O7, KSbO3, KSb5O13, TlSbO3, Ag7Hg3 and Ag5Hg3 are relaxed in the same way and put through the same calculation. They made up the lowest mixture of competing phases at 0 K in the learned potential of the structure search. DFT may favour another mixture, so a sample that split could hold other phases, with other spectra.

### K2TlAgHg2Sb6O18, polymorph F1, ordering F1-1

Within 0.02 Å its space group is P1, and its cell of 60 atoms has these vectors in Å, which fix x, y and z: a₁ = (7.3781, 0.0023, -0.0031); a₂ = (-0.0222, 10.3833, -0.0023); a₃ = (-3.6871, -5.1875, 11.0477). Each atom's number in VASP's tables for this cell (a supercell has its own), its site and its fractional coordinates are:

(This output is printed above, under “Field gradients at the nuclei of K2TlAgHg2Sb6O18, polymorph F1”.)

(This table is printed above, under “NMR shieldings of K2TlAgHg2Sb6O18, polymorph F1”.)

The ground state in r²SCAN, on a 4×3×2 mesh, where the highest filled level is at 4.3731 and the lowest empty one at 6.0055 eV. Its core levels, by atom, are:

```
       N       E                     dE             d eps       ncg     rms          rms(c)
DAV:  11    -0.985315416545E+03    0.99201E-05   -0.89673E-05  9088   0.118E-01
   1 F= -.98531542E+03 E0= -.98531542E+03  d E =-.326644E-54

the core state eigenenergies are
   1-  1s   -513.2682
   2-  1s   -513.6340
   3-  1s   -513.5722
   4-  1s   -513.5332
   5-  1s   -513.8275
   6-  1s   -513.5139
   7-  1s   -513.6142
   8-  1s   -513.6874
   9-  1s   -513.2836
  10-  1s   -513.5766
  11-  1s   -513.3499
  12-  1s   -513.4927
  13-  1s   -513.6547
  14-  1s   -513.4352
  15-  1s   -513.4920
  16-  1s   -513.6973
  17-  1s   -513.8802
  18-  1s   -513.5174
  19-  1s   -513.9497
  20-  1s   -513.4683
  21-  1s   -513.7294
  22-  1s   -513.4696
  23-  1s   -513.4344
  24-  1s   -513.7408
  25-  1s   -513.4406
  26-  1s   -513.3721
  27-  1s   -513.6680
  28-  1s   -513.5194
  29-  1s   -513.4192
  30-  1s   -513.6007
  31-  1s   -513.8748
  32-  1s   -513.4828
  33-  1s   -513.3894
  34-  1s   -513.7022
  35-  1s   -513.4176
  36-  1s   -513.4511
  37-  1s  -3548.9948  2s   -353.5291  2p   -280.4799
  38-  1s  -3548.9721  2s   -353.5028  2p   -280.4540
  39-  1s  -3549.0537  2s   -353.5851  2p   -280.5362
  40-  1s  -3548.9855  2s   -353.5168  2p   -280.4679
  41-  1s -25425.6956  2s  -3759.0777  2p  -3376.7490  3s   -691.8223  3p   -564.9900
       3d   -364.9256
  42-  1s -25425.6735  2s  -3759.0600  2p  -3376.7311  3s   -691.8064  3p   -564.9741
       3d   -364.9098
  43-  1s -30410.8389  2s  -4646.1242  2p  -4176.4460  3s   -915.1183  3p   -760.8068
       3d   -525.4421  4s   -148.3066  4p   -100.5581
  44-  1s -30410.8493  2s  -4646.1338  2p  -4176.4557  3s   -915.1263  3p   -760.8148
       3d   -525.4503  4s   -148.3117  4p   -100.5629
  45-  1s -30410.7321  2s  -4646.0151  2p  -4176.3371  3s   -915.0086  3p   -760.6971
       3d   -525.3324  4s   -148.1960  4p   -100.4473
  46-  1s -30410.7401  2s  -4646.0237  2p  -4176.3457  3s   -915.0168  3p   -760.7053
       3d   -525.3407  4s   -148.2033  4p   -100.4546
  47-  1s -30410.8025  2s  -4646.0879  2p  -4176.4096  3s   -915.0848  3p   -760.7733
       3d   -525.4083  4s   -148.2784  4p   -100.5306
  48-  1s -30410.7801  2s  -4646.0621  2p  -4176.3841  3s   -915.0565  3p   -760.7449
       3d   -525.3801  4s   -148.2459  4p   -100.4975
  49-  1s -30410.8991  2s  -4646.1849  2p  -4176.5066  3s   -915.1798  3p   -760.8683
       3d   -525.5036  4s   -148.3697  4p   -100.6215
  50-  1s -30410.9345  2s  -4646.2205  2p  -4176.5424  3s   -915.2141  3p   -760.9026
       3d   -525.5380  4s   -148.4015  4p   -100.6531
  51-  1s -30410.7661  2s  -4646.0481  2p  -4176.3700  3s   -915.0422  3p   -760.7306
       3d   -525.3658  4s   -148.2311  4p   -100.4826
  52-  1s -30410.7411  2s  -4646.0247  2p  -4176.3466  3s   -915.0199  3p   -760.7083
       3d   -525.3435  4s   -148.2103  4p   -100.4620
  53-  1s -30410.8245  2s  -4646.1103  2p  -4176.4320  3s   -915.1063  3p   -760.7948
       3d   -525.4299  4s   -148.2982  4p   -100.5503
  54-  1s -30410.8106  2s  -4646.0951  2p  -4176.4170  3s   -915.0888  3p   -760.7773
       3d   -525.4127  4s   -148.2765  4p   -100.5280
  55-  1s -83354.8680  2s -14809.9890  2p -12777.8432  3s  -3528.6285  3p  -2939.9048
       3d  -2322.5202  4s   -781.7590  4p   -587.6933  4d   -357.2144  4f   -101.5014
  56-  1s -83354.8395  2s -14809.9553  2p -12777.8097  3s  -3528.5932  3p  -2939.8695
       3d  -2322.4849  4s   -781.7214  4p   -587.6553  4d   -357.1760  4f   -101.4627
  57-  1s -83354.7921  2s -14809.9154  2p -12777.7696  3s  -3528.5535  3p  -2939.8299
       3d  -2322.4455  4s   -781.6826  4p   -587.6168  4d   -357.1380  4f   -101.4248
  58-  1s -83354.7623  2s -14809.8859  2p -12777.7401  3s  -3528.5244  3p  -2939.8008
       3d  -2322.4164  4s   -781.6539  4p   -587.5882  4d   -357.1094  4f   -101.3962
  59-  1s -85805.3972  2s -15313.7080  2p -13177.6296  3s  -3668.7207  3p  -3052.3022
       3d  -2415.7913  4s   -823.9110  4p   -620.7876  4d   -382.5214  4f   -118.7521
       5p    -72.4013
  60-  1s -85805.3451  2s -15313.6565  2p -13177.5781  3s  -3668.6687  3p  -3052.2502
       3d  -2415.7393  4s   -823.8586  4p   -620.7352  4d   -382.4690  4f   -118.6997
       5p    -72.3495
```

The ground state in LAK, on a 4×3×2 mesh, where the highest filled level is at 4.5622 and the lowest empty one at 6.5110 eV. Its core levels, by atom, are:

```
       N       E                     dE             d eps       ncg     rms          rms(c)
DAV:  16     0.488745756804E+03   -0.94300E-05   -0.26183E-05  8144   0.497E-02
   1 F= 0.48874576E+03 E0= 0.48874576E+03  d E =-.516560-106

the core state eigenenergies are
   1-  1s   -513.7030
   2-  1s   -514.0554
   3-  1s   -514.0074
   4-  1s   -513.9443
   5-  1s   -514.2501
   6-  1s   -513.9301
   7-  1s   -514.0158
   8-  1s   -514.0928
   9-  1s   -513.7330
  10-  1s   -514.0171
  11-  1s   -513.7981
  12-  1s   -513.9322
  13-  1s   -514.0862
  14-  1s   -513.8551
  15-  1s   -513.9512
  16-  1s   -514.0939
  17-  1s   -514.2723
  18-  1s   -513.9503
  19-  1s   -514.3729
  20-  1s   -513.9120
  21-  1s   -514.1330
  22-  1s   -513.9178
  23-  1s   -513.8810
  24-  1s   -514.1522
  25-  1s   -513.8901
  26-  1s   -513.7952
  27-  1s   -514.0671
  28-  1s   -513.9442
  29-  1s   -513.8760
  30-  1s   -513.9994
  31-  1s   -514.2906
  32-  1s   -513.9224
  33-  1s   -513.8342
  34-  1s   -514.1073
  35-  1s   -513.8283
  36-  1s   -513.8932
  37-  1s  -3554.9305  2s   -356.4196  2p   -283.4130
  38-  1s  -3554.9133  2s   -356.3993  2p   -283.3930
  39-  1s  -3554.9936  2s   -356.4798  2p   -283.4735
  40-  1s  -3554.9192  2s   -356.4057  2p   -283.3993
  41-  1s -25446.8532  2s  -3770.6129  2p  -3389.3376  3s   -696.3598  3p   -569.5414
       3d   -369.7323
  42-  1s -25446.8191  2s  -3770.5825  2p  -3389.3068  3s   -696.3342  3p   -569.5158
       3d   -369.7064
  43-  1s -30433.5289  2s  -4658.5945  2p  -4190.0441  3s   -919.8837  3p   -765.6946
       3d   -530.8733  4s   -150.4475  4p   -102.5798
  44-  1s -30433.5504  2s  -4658.6147  2p  -4190.0646  3s   -919.9005  3p   -765.7114
       3d   -530.8904  4s   -150.4583  4p   -102.5899
  45-  1s -30433.4231  2s  -4658.4861  2p  -4189.9359  3s   -919.7732  3p   -765.5842
       3d   -530.7630  4s   -150.3338  4p   -102.4655
  46-  1s -30433.4334  2s  -4658.4970  2p  -4189.9468  3s   -919.7838  3p   -765.5948
       3d   -530.7736  4s   -150.3436  4p   -102.4753
  47-  1s -30433.4896  2s  -4658.5552  2p  -4190.0046  3s   -919.8462  3p   -765.6572
       3d   -530.8357  4s   -150.4141  4p   -102.5467
  48-  1s -30433.4682  2s  -4658.5297  2p  -4189.9795  3s   -919.8169  3p   -765.6278
       3d   -530.8066  4s   -150.3781  4p   -102.5098
  49-  1s -30433.5930  2s  -4658.6586  2p  -4190.1083  3s   -919.9473  3p   -765.7582
       3d   -530.9370  4s   -150.5105  4p   -102.6428
  50-  1s -30433.6257  2s  -4658.6919  2p  -4190.1416  3s   -919.9802  3p   -765.7911
       3d   -530.9699  4s   -150.5424  4p   -102.6746
  51-  1s -30433.4568  2s  -4658.5183  2p  -4189.9682  3s   -919.8053  3p   -765.6163
       3d   -530.7951  4s   -150.3661  4p   -102.4978
  52-  1s -30433.4254  2s  -4658.4892  2p  -4189.9389  3s   -919.7788  3p   -765.5897
       3d   -530.7683  4s   -150.3438  4p   -102.4760
  53-  1s -30433.5151  2s  -4658.5808  2p  -4190.0304  3s   -919.8706  3p   -765.6815
       3d   -530.8601  4s   -150.4360  4p   -102.5685
  54-  1s -30433.5017  2s  -4658.5660  2p  -4190.0158  3s   -919.8531  3p   -765.6641
       3d   -530.8429  4s   -150.4135  4p   -102.5454
  55-  1s -83389.4465  2s -14831.8388  2p -12801.8816  3s  -3538.3887  3p  -2950.2521
       3d  -2334.2301  4s   -786.3219  4p   -592.1945  4d   -361.7791  4f   -105.4722
  56-  1s -83389.4276  2s -14831.8148  2p -12801.8578  3s  -3538.3629  3p  -2950.2262
       3d  -2334.2043  4s   -786.2933  4p   -592.1654  4d   -361.7494  4f   -105.4422
  57-  1s -83389.3612  2s -14831.7559  2p -12801.7988  3s  -3538.3033  3p  -2950.1666
       3d  -2334.1451  4s   -786.2331  4p   -592.1056  4d   -361.6903  4f   -105.3826
  58-  1s -83389.3289  2s -14831.7237  2p -12801.7666  3s  -3538.2718  3p  -2950.1351
       3d  -2334.1136  4s   -786.2025  4p   -592.0751  4d   -361.6598  4f   -105.3524
  59-  1s -85840.1061  2s -15335.8047  2p -13202.0558  3s  -3678.6410  3p  -3062.8317
       3d  -2427.6504  4s   -828.5618  4p   -625.3777  4d   -387.1832  4f   -122.8598
       5p    -73.7246
  60-  1s -85840.0575  2s -15335.7555  2p -13202.0066  3s  -3678.5908  3p  -3062.7814
       3d  -2427.6002  4s   -828.5102  4p   -625.3260  4d   -387.1314  4f   -122.8077
       5p    -73.6673
```

A level's depth is the highest filled level less its own energy:

| Site | Shell | Depth in r²SCAN (eV) | Depth in LAK (eV) |
| --- | --- | --- | --- |
| O1 | 1s | 517.641 | 518.265 |
| O2 | 1s | 518.007 | 518.618 |
| O3 | 1s | 517.945 | 518.570 |
| O4 | 1s | 517.906 | 518.506 |
| O5 | 1s | 518.201 | 518.812 |
| O6 | 1s | 517.887 | 518.492 |
| O7 | 1s | 517.987 | 518.578 |
| O8 | 1s | 518.061 | 518.655 |
| O9 | 1s | 517.657 | 518.295 |
| O10 | 1s | 517.950 | 518.579 |
| O11 | 1s | 517.723 | 518.360 |
| O12 | 1s | 517.866 | 518.494 |
| O13 | 1s | 518.028 | 518.648 |
| O14 | 1s | 517.808 | 518.417 |
| O15 | 1s | 517.865 | 518.513 |
| O16 | 1s | 518.070 | 518.656 |
| O17 | 1s | 518.253 | 518.834 |
| O18 | 1s | 517.890 | 518.512 |
| O19 | 1s | 518.323 | 518.935 |
| O20 | 1s | 517.841 | 518.474 |
| O21 | 1s | 518.103 | 518.695 |
| O22 | 1s | 517.843 | 518.480 |
| O23 | 1s | 517.808 | 518.443 |
| O24 | 1s | 518.114 | 518.714 |
| O25 | 1s | 517.814 | 518.452 |
| O26 | 1s | 517.745 | 518.357 |
| O27 | 1s | 518.041 | 518.629 |
| O28 | 1s | 517.893 | 518.506 |
| O29 | 1s | 517.792 | 518.438 |
| O30 | 1s | 517.974 | 518.562 |
| O31 | 1s | 518.248 | 518.853 |
| O32 | 1s | 517.856 | 518.485 |
| O33 | 1s | 517.763 | 518.396 |
| O34 | 1s | 518.075 | 518.669 |
| O35 | 1s | 517.791 | 518.390 |
| O36 | 1s | 517.824 | 518.455 |
| K1 | 2p | 284.853 | 287.975 |
| K2 | 2p | 284.827 | 287.955 |
| K3 | 2p | 284.909 | 288.036 |
| K4 | 2p | 284.841 | 287.962 |
| Ag1 | 3d | 369.299 | 374.295 |
| Ag2 | 3d | 369.283 | 374.269 |
| Sb1 | 3d | 529.815 | 535.435 |
| Sb2 | 3d | 529.823 | 535.453 |
| Sb3 | 3d | 529.706 | 535.325 |
| Sb4 | 3d | 529.714 | 535.336 |
| Sb5 | 3d | 529.781 | 535.398 |
| Sb6 | 3d | 529.753 | 535.369 |
| Sb7 | 3d | 529.877 | 535.499 |
| Sb8 | 3d | 529.911 | 535.532 |
| Sb9 | 3d | 529.739 | 535.357 |
| Sb10 | 3d | 529.717 | 535.330 |
| Sb11 | 3d | 529.803 | 535.422 |
| Sb12 | 3d | 529.786 | 535.405 |
| Hg1 | 4f | 105.874 | 110.034 |
| Hg2 | 4f | 105.836 | 110.004 |
| Hg3 | 4f | 105.798 | 109.945 |
| Hg4 | 4f | 105.769 | 109.915 |
| Tl1 | 4f | 123.125 | 127.422 |
| Tl2 | 4f | 123.073 | 127.370 |

Its holes are made in a supercell of 120 atoms, in which a hole's images lie at least 12.7 Å away. The electron leaves the cell, whose charge a uniform background cancels.

The charge's images are screened by the electrons' permittivity, which r²SCAN gives, for independent particles and at zero frequency, as:

```
  frequency dependent      REAL DIELECTRIC FUNCTION (independent particle, no local field effects) density-density
     E(ev)        X           Y           Z
  ------------------------------------------------
    0.000000    4.497272    4.472075    4.659498
```

Only the diagonal is shown and used.

With it, Ewald's sum for a point charge in this supercell gives 0.382 eV, which the images have taken off the hole's energy and is added back.

A hole in O1's 1s shell, on a 2×2×2 mesh. The settings with the hole are below, and then the last cycles without it and with it.

```
ENCUT = 450
LREAL = Auto
NBANDS = 398
ISMEAR = 0
SIGMA = 0.03
METAGGA = R2SCAN
ICORELEVEL = 2
CLNT = 1
CLN = 1
CLL = 0
CLZ = 1
NELECT = 760.0

       N       E                     dE             d eps       ncg     rms          rms(c)
DAV:   6    -0.196132037285E+04   -0.69242E-04   -0.20359E-03  7290   0.117E-01    0.128E-01
DAV:   7    -0.196132046361E+04   -0.90762E-04   -0.65875E-04  6615   0.618E-02
   1 F= -.19613205E+04 E0= -.19613205E+04  d E =-.479816E-17
the core state eigenenergies are
   1-  1s   -514.0342

       N       E                     dE             d eps       ncg     rms          rms(c)
DAV:  13    -0.209275734952E+04    0.66275E-04   -0.20758E-03  8985   0.134E-01    0.749E-02
DAV:  14    -0.209275746052E+04   -0.11100E-03   -0.88391E-04  7215   0.751E-02
   1 F= -.20927575E+04 E0= -.20927575E+04  d E =-.452444E-15
```

VASP's list of core levels for the supercell without the hole has it at -514.0342 eV. So the hole adds (-2092.757) − (-1961.320) + (-514.034) + 0.382 = -645.089 eV to the level's depth.

A hole in O19's 1s shell, on a 2×2×2 mesh. The settings with the hole are below, and then the last cycles without it and with it.

```
ENCUT = 450
LREAL = Auto
NBANDS = 398
ISMEAR = 0
SIGMA = 0.03
METAGGA = R2SCAN
ICORELEVEL = 2
CLNT = 1
CLN = 1
CLL = 0
CLZ = 1
NELECT = 760.0

       N       E                     dE             d eps       ncg     rms          rms(c)
DAV:   6    -0.196131525179E+04   -0.66631E-04   -0.22556E-03  7005   0.121E-01    0.130E-01
DAV:   7    -0.196131534085E+04   -0.89063E-04   -0.63807E-04  6075   0.600E-02
   1 F= -.19613153E+04 E0= -.19613153E+04  d E =-.525285E-15
the core state eigenenergies are
   1-  1s   -514.7104

       N       E                     dE             d eps       ncg     rms          rms(c)
DAV:  13    -0.209229632565E+04    0.11693E-03   -0.19132E-03  7050   0.969E-02    0.865E-02
DAV:  14    -0.209229633439E+04   -0.87420E-05   -0.59474E-04  6165   0.802E-02
   1 F= -.20922963E+04 E0= -.20922963E+04  d E =-.125376E-12
```

VASP's list of core levels for the supercell without the hole has it at -514.7104 eV. So the hole adds (-2092.296) − (-1961.315) + (-514.710) + 0.382 = -645.309 eV to the level's depth.

A hole in O24's 1s shell, on a 2×2×2 mesh. The settings with the hole are below, and then the last cycles without it and with it.

```
ENCUT = 450
LREAL = Auto
NBANDS = 398
ISMEAR = 0
SIGMA = 0.03
METAGGA = R2SCAN
ICORELEVEL = 2
CLNT = 1
CLN = 1
CLL = 0
CLZ = 1
NELECT = 760.0

       N       E                     dE             d eps       ncg     rms          rms(c)
DAV:   6    -0.196131591821E+04   -0.63178E-04   -0.21301E-03  7035   0.118E-01    0.130E-01
DAV:   7    -0.196131601343E+04   -0.95220E-04   -0.69282E-04  6495   0.620E-02
   1 F= -.19613160E+04 E0= -.19613160E+04  d E =-.280896E-16
the core state eigenenergies are
   1-  1s   -514.5153

       N       E                     dE             d eps       ncg     rms          rms(c)
DAV:  12    -0.209240865637E+04    0.10799E-03   -0.39358E-03  8625   0.160E-01    0.156E-01
DAV:  13    -0.209240854649E+04    0.10988E-03   -0.78109E-04  6210   0.969E-02
   1 F= -.20924085E+04 E0= -.20924085E+04  d E =-.395405E-19
```

VASP's list of core levels for the supercell without the hole has it at -514.5153 eV. So the hole adds (-2092.409) − (-1961.316) + (-514.515) + 0.382 = -645.226 eV to the level's depth.

A hole in O28's 1s shell, on a 2×2×2 mesh. The settings with the hole are below, and then the last cycles without it and with it.

```
ENCUT = 450
LREAL = Auto
NBANDS = 398
ISMEAR = 0
SIGMA = 0.03
METAGGA = R2SCAN
ICORELEVEL = 2
CLNT = 1
CLN = 1
CLL = 0
CLZ = 1
NELECT = 760.0

       N       E                     dE             d eps       ncg     rms          rms(c)
DAV:   6    -0.196131728594E+04   -0.97654E-04   -0.21257E-03  7005   0.113E-01    0.127E-01
DAV:   7    -0.196131735785E+04   -0.71908E-04   -0.59332E-04  5970   0.610E-02
   1 F= -.19613174E+04 E0= -.19613174E+04  d E =-.262351E-15
the core state eigenenergies are
   1-  1s   -514.2652

       N       E                     dE             d eps       ncg     rms          rms(c)
DAV:  13    -0.209250938537E+04    0.28945E-03   -0.15072E-03  7050   0.104E-01    0.104E-01
DAV:  14    -0.209250936599E+04    0.19380E-04   -0.80719E-04  6810   0.853E-02
   1 F= -.20925094E+04 E0= -.20925094E+04  d E =-.141494E-19
```

VASP's list of core levels for the supercell without the hole has it at -514.2652 eV. So the hole adds (-2092.509) − (-1961.317) + (-514.265) + 0.382 = -645.075 eV to the level's depth.

A hole in K4's 2p shell, on a 2×2×2 mesh. The settings with the hole are below, and then the last cycles without it and with it.

```
ENCUT = 450
LREAL = Auto
NBANDS = 399
ISMEAR = 0
SIGMA = 0.03
NELECT = 762.0
METAGGA = R2SCAN
ICORELEVEL = 2
CLNT = 2
CLN = 2
CLL = 1
CLZ = 1

       N       E                     dE             d eps       ncg     rms          rms(c)
DAV:   6    -0.196392460955E+04   -0.82955E-04   -0.27724E-03  8784   0.141E-01    0.139E-01
DAV:   7    -0.196392461629E+04   -0.67440E-05   -0.74629E-04  5776   0.774E-02
   1 F= -.19639246E+04 E0= -.19639246E+04  d E =-.203465E-22
the core state eigenenergies are
  73-  1s  -3549.5172  2s   -354.0539  2p   -281.0045

       N       E                     dE             d eps       ncg     rms          rms(c)
DAV:  13    -0.210610154681E+04    0.23200E-03   -0.30949E-03  9272   0.123E-01    0.126E-01
DAV:  14    -0.210610152681E+04    0.19996E-04   -0.22412E-04  4104   0.361E-02
   1 F= -.21061015E+04 E0= -.21061015E+04  d E =-.947477E-11
```

VASP's list of core levels for the supercell without the hole has it at -281.0045 eV. So the hole adds (-2106.102) − (-1963.925) + (-281.005) + 0.382 = -422.799 eV to the level's depth.

A hole in Ag1's 3d shell, on a 2×2×2 mesh. The settings with the hole are below, and then the last cycles without it and with it.

```
ENCUT = 450
LREAL = Auto
NBANDS = 402
ISMEAR = 0
SIGMA = 0.03
NELECT = 768.0
METAGGA = R2SCAN
ICORELEVEL = 2
CLNT = 3
CLN = 3
CLL = 2
CLZ = 1

       N       E                     dE             d eps       ncg     rms          rms(c)
DAV:   7    -0.195922304900E+04   -0.93591E-04   -0.17804E-03  8832   0.110E-01    0.786E-02
DAV:   8    -0.195922303553E+04    0.13471E-04   -0.24796E-04  3784   0.568E-02
   1 F= -.19592230E+04 E0= -.19592230E+04  d E =-.172477E-22
the core state eigenenergies are
  81-  1s -25426.1951  2s  -3759.6102  2p  -3377.2766  3s   -692.4134  3p   -565.5811
       3d   -365.5122

       N       E                     dE             d eps       ncg     rms          rms(c)
DAV:  15    -0.238756222628E+04    0.45264E-03   -0.19119E-03  8176   0.139E-01    0.839E-02
DAV:  16    -0.238756233171E+04   -0.10543E-03   -0.45045E-04  4880   0.664E-02
   1 F= -.23875623E+04 E0= -.23875623E+04  d E =-.353246E-16
```

VASP's list of core levels for the supercell without the hole has it at -365.5122 eV. So the hole adds (-2387.562) − (-1959.223) + (-365.512) + 0.382 = -793.470 eV to the level's depth.

A hole in Ag2's 3d shell, on a 2×2×2 mesh. The settings with the hole are below, and then the last cycles without it and with it.

```
ENCUT = 450
LREAL = Auto
NBANDS = 402
ISMEAR = 0
SIGMA = 0.03
NELECT = 768.0
METAGGA = R2SCAN
ICORELEVEL = 2
CLNT = 3
CLN = 3
CLL = 2
CLZ = 1

       N       E                     dE             d eps       ncg     rms          rms(c)
DAV:   7    -0.195921706551E+04   -0.14698E-03   -0.18346E-03  8808   0.104E-01    0.776E-02
DAV:   8    -0.195921704211E+04    0.23393E-04   -0.23597E-04  3736   0.537E-02
   1 F= -.19592170E+04 E0= -.19592170E+04  d E =-.263416E-25
the core state eigenenergies are
  81-  1s -25426.1515  2s  -3759.5713  2p  -3377.2373  3s   -692.3767  3p   -565.5443
       3d   -365.4754

       N       E                     dE             d eps       ncg     rms          rms(c)
DAV:  15    -0.238765998372E+04    0.29339E-03   -0.15886E-03  6652   0.978E-02    0.790E-02
DAV:  16    -0.238765996820E+04    0.15524E-04   -0.34918E-04  4296   0.547E-02
   1 F= -.23876600E+04 E0= -.23876600E+04  d E =-.550368E-36
```

VASP's list of core levels for the supercell without the hole has it at -365.4754 eV. So the hole adds (-2387.660) − (-1959.217) + (-365.475) + 0.382 = -793.536 eV to the level's depth.

A hole in Sb3's 3d shell, on a 2×2×2 mesh. The settings with the hole are below, and then the last cycles without it and with it.

```
ENCUT = 450
LREAL = Auto
NBANDS = 403
ISMEAR = 0
SIGMA = 0.03
NELECT = 770.0
METAGGA = R2SCAN
ICORELEVEL = 2
CLNT = 4
CLN = 3
CLL = 2
CLZ = 1

       N       E                     dE             d eps       ncg     rms          rms(c)
DAV:   6    -0.196122240126E+04   -0.91929E-04   -0.47425E-03  9956   0.179E-01    0.147E-01
DAV:   7    -0.196122244936E+04   -0.48095E-04   -0.85957E-04  6536   0.727E-02
   1 F= -.19612224E+04 E0= -.19612224E+04  d E =-.139563E-16
the core state eigenenergies are
  85-  1s -30411.4098  2s  -4646.6938  2p  -4177.0156  3s   -915.6890  3p   -761.3775
       3d   -526.0126  4s   -148.8789  4p   -101.1305

       N       E                     dE             d eps       ncg     rms          rms(c)
DAV:  15    -0.224211935537E+04    0.14827E-03   -0.11003E-03  7920   0.145E-01    0.108E-01
DAV:  16    -0.224211934902E+04    0.63512E-05   -0.21751E-04  3744   0.467E-02
   1 F= -.22421193E+04 E0= -.22421193E+04  d E =-.530417E-22
```

VASP's list of core levels for the supercell without the hole has it at -526.0126 eV. So the hole adds (-2242.119) − (-1961.222) + (-526.013) + 0.382 = -806.528 eV to the level's depth.

A hole in Sb8's 3d shell, on a 2×2×2 mesh. The settings with the hole are below, and then the last cycles without it and with it.

```
ENCUT = 450
LREAL = Auto
NBANDS = 403
ISMEAR = 0
SIGMA = 0.03
NELECT = 770.0
METAGGA = R2SCAN
ICORELEVEL = 2
CLNT = 4
CLN = 3
CLL = 2
CLZ = 1

       N       E                     dE             d eps       ncg     rms          rms(c)
DAV:   6    -0.196121896976E+04   -0.77268E-05   -0.46484E-03 10024   0.205E-01    0.147E-01
DAV:   7    -0.196121904270E+04   -0.72942E-04   -0.82466E-04  6304   0.693E-02
   1 F= -.19612190E+04 E0= -.19612190E+04  d E =-.347652E-13
the core state eigenenergies are
  85-  1s -30411.6161  2s  -4646.9032  2p  -4177.2249  3s   -915.8991  3p   -761.5876
       3d   -526.2228  4s   -149.0901  4p   -101.3420

       N       E                     dE             d eps       ncg     rms          rms(c)
DAV:  16    -0.224191263116E+04    0.99233E-04   -0.12464E-03  7920   0.113E-01    0.519E-02
DAV:  17    -0.224191264350E+04   -0.12334E-04   -0.21115E-04  4228   0.708E-02
   1 F= -.22419126E+04 E0= -.22419126E+04  d E =-.172120E-32
```

VASP's list of core levels for the supercell without the hole has it at -526.2228 eV. So the hole adds (-2241.913) − (-1961.219) + (-526.223) + 0.382 = -806.534 eV to the level's depth.

A hole in Hg1's 4f shell, on a 2×2×2 mesh. The settings with the hole are below, and then the last cycles without it and with it.

```
ENCUT = 450
LREAL = Auto
NBANDS = 402
ISMEAR = 0
SIGMA = 0.03
NELECT = 768.0
METAGGA = R2SCAN
ICORELEVEL = 2
CLNT = 5
CLN = 4
CLL = 3
CLZ = 1

       N       E                     dE             d eps       ncg     rms          rms(c)
DAV:   6    -0.196128088434E+04    0.50300E-04   -0.37228E-03  8392   0.151E-01    0.145E-01
DAV:   7    -0.196128096840E+04   -0.84057E-04   -0.73089E-04  5872   0.655E-02
   1 F= -.19612810E+04 E0= -.19612810E+04  d E =-.882590E-16
the core state eigenenergies are
 109-  1s -83355.3767  2s -14810.5101  2p -12778.3631  3s  -3529.1662  3p  -2940.4428
       3d  -2323.0563  4s   -782.3207  4p   -588.2575  4d   -357.7808  4f   -102.0702

       N       E                     dE             d eps       ncg     rms          rms(c)
DAV:  15    -0.236175032106E+04    0.26669E-03   -0.12645E-03  7560   0.107E-01    0.126E-01
DAV:  16    -0.236175038731E+04   -0.66257E-04   -0.95755E-04  6848   0.804E-02
   1 F= -.23617504E+04 E0= -.23617504E+04  d E =-.434595E-17
```

VASP's list of core levels for the supercell without the hole has it at -102.0702 eV. So the hole adds (-2361.750) − (-1961.281) + (-102.070) + 0.382 = -502.158 eV to the level's depth.

A hole in Hg3's 4f shell, on a 2×2×2 mesh. The settings with the hole are below, and then the last cycles without it and with it.

```
ENCUT = 450
LREAL = Auto
NBANDS = 402
ISMEAR = 0
SIGMA = 0.03
NELECT = 768.0
METAGGA = R2SCAN
ICORELEVEL = 2
CLNT = 5
CLN = 4
CLL = 3
CLZ = 1

       N       E                     dE             d eps       ncg     rms          rms(c)
DAV:   6    -0.196127692640E+04    0.53674E-04   -0.33252E-03  8008   0.142E-01    0.144E-01
DAV:   7    -0.196127704509E+04   -0.11869E-03   -0.83525E-04  6240   0.661E-02
   1 F= -.19612770E+04 E0= -.19612770E+04  d E =-.434316E-17
the core state eigenenergies are
 109-  1s -83355.2935  2s -14810.4290  2p -12778.2821  3s  -3529.0838  3p  -2940.3604
       3d  -2322.9742  4s   -782.2370  4p   -588.1737  4d   -357.6971  4f   -101.9863

       N       E                     dE             d eps       ncg     rms          rms(c)
DAV:  15    -0.236170277959E+04    0.46602E-03   -0.30387E-03  9272   0.165E-01    0.130E-01
DAV:  16    -0.236170287950E+04   -0.99918E-04   -0.11236E-03  6600   0.766E-02
   1 F= -.23617029E+04 E0= -.23617029E+04  d E =-.417629E-19
```

VASP's list of core levels for the supercell without the hole has it at -101.9863 eV. So the hole adds (-2361.703) − (-1961.277) + (-101.986) + 0.382 = -502.030 eV to the level's depth.

A hole in Tl1's 4f shell, on a 2×2×2 mesh. The settings with the hole are below, and then the last cycles without it and with it.

```
ENCUT = 450
LREAL = Auto
NBANDS = 404
ISMEAR = 0
SIGMA = 0.03
NELECT = 772.0
METAGGA = R2SCAN
ICORELEVEL = 2
CLNT = 6
CLN = 4
CLL = 3
CLZ = 1

       N       E                     dE             d eps       ncg     rms          rms(c)
DAV:   6    -0.196108327932E+04   -0.57198E-04   -0.16736E-03  8520   0.123E-01    0.137E-01
DAV:   7    -0.196108339452E+04   -0.11520E-03   -0.10266E-03  6648   0.714E-02
   1 F= -.19610834E+04 E0= -.19610834E+04  d E =-.850789E-93
the core state eigenenergies are
 117-  1s -85806.0395  2s -15314.3528  2p -13178.2742  3s  -3669.3690  3p  -3052.9506
       3d  -2416.4392  4s   -824.5647  4p   -621.4419  4d   -383.1761  4f   -119.4073
       5p    -73.0637

       N       E                     dE             d eps       ncg     rms          rms(c)
DAV:  13    -0.220992506147E+04    0.17623E-03   -0.12579E-03  6488   0.115E-01    0.707E-02
DAV:  14    -0.220992513483E+04   -0.73360E-04   -0.11382E-03  7636   0.111E-01
   1 F= -.22099251E+04 E0= -.22099251E+04  d E =-.493031E-51
```

VASP's list of core levels for the supercell without the hole has it at -119.4073 eV. So the hole adds (-2209.925) − (-1961.083) + (-119.407) + 0.382 = -367.867 eV to the level's depth.

A hole in Tl2's 4f shell, on a 2×2×2 mesh. The settings with the hole are below, and then the last cycles without it and with it.

```
ENCUT = 450
LREAL = Auto
NBANDS = 404
ISMEAR = 0
SIGMA = 0.03
NELECT = 772.0
METAGGA = R2SCAN
ICORELEVEL = 2
CLNT = 6
CLN = 4
CLL = 3
CLZ = 1

       N       E                     dE             d eps       ncg     rms          rms(c)
DAV:   7    -0.196108840750E+04   -0.12442E-03   -0.10230E-03  6640   0.709E-02    0.556E-02
DAV:   8    -0.196108838678E+04    0.20722E-04   -0.12218E-04  3616   0.442E-02
   1 F= -.19610884E+04 E0= -.19610884E+04  d E =-.131220E-68
the core state eigenenergies are
 117-  1s -85805.9904  2s -15314.3042  2p -13178.2257  3s  -3669.3198  3p  -3052.9013
       3d  -2416.3900  4s   -824.5148  4p   -621.3920  4d   -383.1262  4f   -119.3574
       5p    -73.0139

       N       E                     dE             d eps       ncg     rms          rms(c)
DAV:  13    -0.220987193401E+04    0.22378E-03   -0.19044E-03  7160   0.102E-01    0.862E-02
DAV:  14    -0.220987193140E+04    0.26052E-05   -0.21924E-04  3988   0.582E-02
   1 F= -.22098719E+04 E0= -.22098719E+04  d E =-.449583E-42
```

VASP's list of core levels for the supercell without the hole has it at -119.3574 eV. So the hole adds (-2209.872) − (-1961.088) + (-119.357) + 0.382 = -367.759 eV to the level's depth.

| Site | Depth (eV) | Hole taken from | What it adds (eV) | Sum (eV) |
| --- | --- | --- | --- | --- |
| O1 | 517.641 | O1 | -645.089 | -127.448 |
| O2 | 518.007 | O24 | -645.226 | -127.219 |
| O3 | 517.945 | O28 | -645.075 | -127.130 |
| O4 | 517.906 | O1 | -645.089 | -127.183 |
| O5 | 518.201 | O19 | -645.309 | -127.109 |
| O6 | 517.887 | O1 | -645.089 | -127.202 |
| O7 | 517.987 | O1 | -645.089 | -127.102 |
| O8 | 518.061 | O1 | -645.089 | -127.029 |
| O9 | 517.657 | O28 | -645.075 | -127.419 |
| O10 | 517.950 | O1 | -645.089 | -127.140 |
| O11 | 517.723 | O28 | -645.075 | -127.352 |
| O12 | 517.866 | O1 | -645.089 | -127.223 |
| O13 | 518.028 | O28 | -645.075 | -127.047 |
| O14 | 517.808 | O28 | -645.075 | -127.267 |
| O15 | 517.865 | O28 | -645.075 | -127.210 |
| O16 | 518.070 | O24 | -645.226 | -127.155 |
| O17 | 518.253 | O19 | -645.309 | -127.056 |
| O18 | 517.890 | O28 | -645.075 | -127.185 |
| O19 | 518.323 | O19 | -645.309 | -126.987 |
| O20 | 517.841 | O28 | -645.075 | -127.234 |
| O21 | 518.103 | O1 | -645.089 | -126.987 |
| O22 | 517.843 | O28 | -645.075 | -127.233 |
| O23 | 517.808 | O28 | -645.075 | -127.268 |
| O24 | 518.114 | O24 | -645.226 | -127.112 |
| O25 | 517.814 | O28 | -645.075 | -127.262 |
| O26 | 517.745 | O28 | -645.075 | -127.330 |
| O27 | 518.041 | O1 | -645.089 | -127.048 |
| O28 | 517.893 | O28 | -645.075 | -127.183 |
| O29 | 517.792 | O28 | -645.075 | -127.283 |
| O30 | 517.974 | O1 | -645.089 | -127.115 |
| O31 | 518.248 | O19 | -645.309 | -127.062 |
| O32 | 517.856 | O28 | -645.075 | -127.219 |
| O33 | 517.763 | O28 | -645.075 | -127.313 |
| O34 | 518.075 | O1 | -645.089 | -127.014 |
| O35 | 517.791 | O1 | -645.089 | -127.299 |
| O36 | 517.824 | O28 | -645.075 | -127.251 |
| K1 | 284.853 | K4 | -422.799 | -137.946 |
| K2 | 284.827 | K4 | -422.799 | -137.972 |
| K3 | 284.909 | K4 | -422.799 | -137.890 |
| K4 | 284.841 | K4 | -422.799 | -137.958 |
| Ag1 | 369.299 | Ag1 | -793.470 | -424.171 |
| Ag2 | 369.283 | Ag2 | -793.536 | -424.253 |
| Sb1 | 529.815 | Sb8 | -806.534 | -276.719 |
| Sb2 | 529.823 | Sb8 | -806.534 | -276.711 |
| Sb3 | 529.706 | Sb3 | -806.528 | -276.822 |
| Sb4 | 529.714 | Sb3 | -806.528 | -276.814 |
| Sb5 | 529.781 | Sb3 | -806.528 | -276.746 |
| Sb6 | 529.753 | Sb3 | -806.528 | -276.774 |
| Sb7 | 529.877 | Sb8 | -806.534 | -276.658 |
| Sb8 | 529.911 | Sb8 | -806.534 | -276.623 |
| Sb9 | 529.739 | Sb3 | -806.528 | -276.789 |
| Sb10 | 529.717 | Sb3 | -806.528 | -276.811 |
| Sb11 | 529.803 | Sb3 | -806.528 | -276.725 |
| Sb12 | 529.786 | Sb3 | -806.528 | -276.742 |
| Hg1 | 105.874 | Hg1 | -502.158 | -396.283 |
| Hg2 | 105.836 | Hg1 | -502.158 | -396.322 |
| Hg3 | 105.798 | Hg3 | -502.030 | -396.232 |
| Hg4 | 105.769 | Hg3 | -502.030 | -396.261 |
| Tl1 | 123.125 | Tl1 | -367.867 | -244.742 |
| Tl2 | 123.073 | Tl2 | -367.759 | -244.686 |

### K2TlAgHg2Sb6O18, polymorph F1, ordering F1-26

Within 0.02 Å its space group is P1, and its cell of 60 atoms has these vectors in Å, which fix x, y and z: a₁ = (7.3627, -0.0015, 0.0009); a₂ = (0.0017, 10.4001, 0.0029); a₃ = (3.6618, 5.1974, 11.0439). Each atom's number in VASP's tables for this cell (a supercell has its own), its site and its fractional coordinates are:

(This output is printed above, under “Field gradients at the nuclei of K2TlAgHg2Sb6O18, polymorph F1”.)

(This table is printed above, under “NMR shieldings of K2TlAgHg2Sb6O18, polymorph F1”.)

The ground state in r²SCAN, on a 4×3×2 mesh, where the highest filled level is at 4.3332 and the lowest empty one at 5.8553 eV. Its core levels, by atom, are:

```
       N       E                     dE             d eps       ncg     rms          rms(c)
DAV:  13    -0.985236288290E+03   -0.10953E-04   -0.49820E-05  8936   0.614E-02
   1 F= -.98523629E+03 E0= -.98523629E+03  d E =-.582887-114

the core state eigenenergies are
   1-  1s   -513.2255
   2-  1s   -513.6357
   3-  1s   -513.4237
   4-  1s   -513.4196
   5-  1s   -513.5430
   6-  1s   -513.3146
   7-  1s   -513.2355
   8-  1s   -513.6493
   9-  1s   -513.4292
  10-  1s   -513.4205
  11-  1s   -513.3042
  12-  1s   -513.5438
  13-  1s   -513.8748
  14-  1s   -513.3129
  15-  1s   -513.4629
  16-  1s   -513.6748
  17-  1s   -513.6885
  18-  1s   -513.4511
  19-  1s   -513.8732
  20-  1s   -513.3192
  21-  1s   -513.6744
  22-  1s   -513.4658
  23-  1s   -513.4573
  24-  1s   -513.6828
  25-  1s   -513.8786
  26-  1s   -513.4392
  27-  1s   -513.7532
  28-  1s   -513.4649
  29-  1s   -513.4627
  30-  1s   -513.7252
  31-  1s   -513.8955
  32-  1s   -513.4293
  33-  1s   -513.4604
  34-  1s   -513.7504
  35-  1s   -513.7203
  36-  1s   -513.4571
  37-  1s  -3548.9691  2s   -353.5056  2p   -280.4562
  38-  1s  -3549.0887  2s   -353.6184  2p   -280.5697
  39-  1s  -3549.0866  2s   -353.6166  2p   -280.5678
  40-  1s  -3548.9747  2s   -353.5112  2p   -280.4618
  41-  1s -25425.6158  2s  -3759.0000  2p  -3376.6710  3s   -691.7489  3p   -564.9166
       3d   -364.8519
  42-  1s -25425.6150  2s  -3758.9991  2p  -3376.6701  3s   -691.7479  3p   -564.9156
       3d   -364.8509
  43-  1s -30410.7851  2s  -4646.0705  2p  -4176.3922  3s   -915.0659  3p   -760.7543
       3d   -525.3896  4s   -148.2567  4p   -100.5086
  44-  1s -30410.7527  2s  -4646.0364  2p  -4176.3584  3s   -915.0294  3p   -760.7179
       3d   -525.3533  4s   -148.2159  4p   -100.4673
  45-  1s -30410.6239  2s  -4645.9064  2p  -4176.2284  3s   -914.8985  3p   -760.5870
       3d   -525.2224  4s   -148.0836  4p   -100.3347
  46-  1s -30410.6231  2s  -4645.9056  2p  -4176.2277  3s   -914.8979  3p   -760.5864
       3d   -525.2218  4s   -148.0832  4p   -100.3343
  47-  1s -30410.7495  2s  -4646.0334  2p  -4176.3553  3s   -915.0267  3p   -760.7152
       3d   -525.3506  4s   -148.2139  4p   -100.4653
  48-  1s -30410.7470  2s  -4646.0283  2p  -4176.3503  3s   -915.0234  3p   -760.7119
       3d   -525.3469  4s   -148.2140  4p   -100.4657
  49-  1s -30410.8889  2s  -4646.1754  2p  -4176.4971  3s   -915.1700  3p   -760.8585
       3d   -525.4938  4s   -148.3593  4p   -100.6111
  50-  1s -30410.8875  2s  -4646.1741  2p  -4176.4959  3s   -915.1689  3p   -760.8574
       3d   -525.4927  4s   -148.3586  4p   -100.6105
  51-  1s -30410.7566  2s  -4646.0378  2p  -4176.3598  3s   -915.0324  3p   -760.7209
       3d   -525.3560  4s   -148.2222  4p   -100.4737
  52-  1s -30410.7936  2s  -4646.0790  2p  -4176.4008  3s   -915.0742  3p   -760.7627
       3d   -525.3979  4s   -148.2647  4p   -100.5166
  53-  1s -30410.9229  2s  -4646.2098  2p  -4176.5315  3s   -915.2058  3p   -760.8942
       3d   -525.5294  4s   -148.3977  4p   -100.6498
  54-  1s -30410.9235  2s  -4646.2103  2p  -4176.5320  3s   -915.2063  3p   -760.8947
       3d   -525.5299  4s   -148.3980  4p   -100.6501
  55-  1s -83354.8660  2s -14809.9856  2p -12777.8400  3s  -3528.6226  3p  -2939.8989
       3d  -2322.5146  4s   -781.7496  4p   -587.6835  4d   -357.2043  4f   -101.4908
  56-  1s -83354.8630  2s -14809.9809  2p -12777.8352  3s  -3528.6187  3p  -2939.8950
       3d  -2322.5105  4s   -781.7467  4p   -587.6806  4d   -357.2014  4f   -101.4881
  57-  1s -83354.8581  2s -14809.9779  2p -12777.8322  3s  -3528.6147  3p  -2939.8910
       3d  -2322.5068  4s   -781.7416  4p   -587.6755  4d   -357.1963  4f   -101.4828
  58-  1s -83354.8555  2s -14809.9734  2p -12777.8277  3s  -3528.6111  3p  -2939.8874
       3d  -2322.5029  4s   -781.7390  4p   -587.6729  4d   -357.1937  4f   -101.4803
  59-  1s -85805.2646  2s -15313.5750  2p -13177.4968  3s  -3668.5861  3p  -3052.1676
       3d  -2415.6568  4s   -823.7744  4p   -620.6508  4d   -382.3844  4f   -118.6149
       5p    -72.2608
  60-  1s -85805.2666  2s -15313.5771  2p -13177.4988  3s  -3668.5881  3p  -3052.1696
       3d  -2415.6588  4s   -823.7763  4p   -620.6528  4d   -382.3864  4f   -118.6169
       5p    -72.2626
```

The ground state in LAK, on a 4×3×2 mesh, where the highest filled level is at 4.5191 and the lowest empty one at 6.1928 eV. Its core levels, by atom, are:

```
       N       E                     dE             d eps       ncg     rms          rms(c)
DAV:  20     0.488815847141E+03    0.59716E-05   -0.96176E-06  6472   0.481E-02
   1 F= 0.48881585E+03 E0= 0.48881585E+03  d E =-.379227E-89

the core state eigenenergies are
   1-  1s   -513.6458
   2-  1s   -514.0513
   3-  1s   -513.8739
   4-  1s   -513.8313
   5-  1s   -513.9625
   6-  1s   -513.7613
   7-  1s   -513.6563
   8-  1s   -514.0631
   9-  1s   -513.8411
  10-  1s   -513.8696
  11-  1s   -513.7503
  12-  1s   -513.9654
  13-  1s   -514.3025
  14-  1s   -513.7609
  15-  1s   -513.9116
  16-  1s   -514.0706
  17-  1s   -514.0885
  18-  1s   -513.8891
  19-  1s   -514.2992
  20-  1s   -513.7702
  21-  1s   -514.0712
  22-  1s   -513.9133
  23-  1s   -513.8958
  24-  1s   -514.0835
  25-  1s   -514.3067
  26-  1s   -513.8554
  27-  1s   -514.1561
  28-  1s   -513.9078
  29-  1s   -513.9110
  30-  1s   -514.1238
  31-  1s   -514.3256
  32-  1s   -513.8450
  33-  1s   -513.9023
  34-  1s   -514.1535
  35-  1s   -514.1214
  36-  1s   -513.9061
  37-  1s  -3554.8997  2s   -356.3918  2p   -283.3849
  38-  1s  -3555.0095  2s   -356.4946  2p   -283.4884
  39-  1s  -3555.0071  2s   -356.4923  2p   -283.4861
  40-  1s  -3554.9052  2s   -356.3973  2p   -283.3904
  41-  1s -25446.7787  2s  -3770.5385  2p  -3389.2632  3s   -696.2860  3p   -569.4675
       3d   -369.6584
  42-  1s -25446.7781  2s  -3770.5378  2p  -3389.2625  3s   -696.2853  3p   -569.4668
       3d   -369.6576
  43-  1s -30433.4781  2s  -4658.5437  2p  -4189.9933  3s   -919.8332  3p   -765.6441
       3d   -530.8228  4s   -150.3979  4p   -102.5303
  44-  1s -30433.4487  2s  -4658.5123  2p  -4189.9621  3s   -919.7990  3p   -765.6100
       3d   -530.7889  4s   -150.3588  4p   -102.4905
  45-  1s -30433.3158  2s  -4658.3782  2p  -4189.8282  3s   -919.6640  3p   -765.4749
       3d   -530.6539  4s   -150.2219  4p   -102.3534
  46-  1s -30433.3135  2s  -4658.3762  2p  -4189.8261  3s   -919.6625  3p   -765.4735
       3d   -530.6524  4s   -150.2216  4p   -102.3532
  47-  1s -30433.4442  2s  -4658.5079  2p  -4189.9577  3s   -919.7946  3p   -765.6056
       3d   -530.7845  4s   -150.3544  4p   -102.4862
  48-  1s -30433.4359  2s  -4658.4967  2p  -4189.9465  3s   -919.7848  3p   -765.5957
       3d   -530.7744  4s   -150.3477  4p   -102.4795
  49-  1s -30433.5799  2s  -4658.6464  2p  -4190.0960  3s   -919.9353  3p   -765.7462
       3d   -530.9249  4s   -150.4987  4p   -102.6311
  50-  1s -30433.5786  2s  -4658.6452  2p  -4190.0948  3s   -919.9343  3p   -765.7453
       3d   -530.9240  4s   -150.4981  4p   -102.6306
  51-  1s -30433.4449  2s  -4658.5057  2p  -4189.9555  3s   -919.7934  3p   -765.6044
       3d   -530.7831  4s   -150.3557  4p   -102.4875
  52-  1s -30433.4861  2s  -4658.5517  2p  -4190.0013  3s   -919.8411  3p   -765.6520
       3d   -530.8307  4s   -150.4056  4p   -102.5380
  53-  1s -30433.6148  2s  -4658.6819  2p  -4190.1313  3s   -919.9725  3p   -765.7835
       3d   -530.9620  4s   -150.5393  4p   -102.6721
  54-  1s -30433.6162  2s  -4658.6831  2p  -4190.1326  3s   -919.9736  3p   -765.7845
       3d   -530.9631  4s   -150.5400  4p   -102.6727
  55-  1s -83389.4351  2s -14831.8266  2p -12801.8696  3s  -3538.3738  3p  -2950.2372
       3d  -2334.2156  4s   -786.3031  4p   -592.1754  4d   -361.7598  4f   -105.4522
  56-  1s -83389.4393  2s -14831.8287  2p -12801.8717  3s  -3538.3768  3p  -2950.2401
       3d  -2334.2183  4s   -786.3071  4p   -592.1793  4d   -361.7635  4f   -105.4562
  57-  1s -83389.4263  2s -14831.8179  2p -12801.8609  3s  -3538.3650  3p  -2950.2283
       3d  -2334.2068  4s   -786.2941  4p   -592.1664  4d   -361.7507  4f   -105.4431
  58-  1s -83389.4311  2s -14831.8207  2p -12801.8637  3s  -3538.3685  3p  -2950.2318
       3d  -2334.2101  4s   -786.2985  4p   -592.1708  4d   -361.7550  4f   -105.4476
  59-  1s -85839.9830  2s -15335.6802  2p -13201.9314  3s  -3678.5146  3p  -3062.7052
       3d  -2427.5241  4s   -828.4326  4p   -625.2482  4d   -387.0535  4f   -122.7296
       5p    -73.5848
  60-  1s -85839.9845  2s -15335.6818  2p -13201.9330  3s  -3678.5161  3p  -3062.7067
       3d  -2427.5256  4s   -828.4341  4p   -625.2497  4d   -387.0550  4f   -122.7311
       5p    -73.5862
```

A level's depth is the highest filled level less its own energy:

| Site | Shell | Depth in r²SCAN (eV) | Depth in LAK (eV) |
| --- | --- | --- | --- |
| O1 | 1s | 517.559 | 518.165 |
| O2 | 1s | 517.969 | 518.570 |
| O3 | 1s | 517.757 | 518.393 |
| O4 | 1s | 517.753 | 518.350 |
| O5 | 1s | 517.876 | 518.482 |
| O6 | 1s | 517.648 | 518.280 |
| O7 | 1s | 517.569 | 518.175 |
| O8 | 1s | 517.983 | 518.582 |
| O9 | 1s | 517.762 | 518.360 |
| O10 | 1s | 517.754 | 518.389 |
| O11 | 1s | 517.637 | 518.269 |
| O12 | 1s | 517.877 | 518.485 |
| O13 | 1s | 518.208 | 518.822 |
| O14 | 1s | 517.646 | 518.280 |
| O15 | 1s | 517.796 | 518.431 |
| O16 | 1s | 518.008 | 518.590 |
| O17 | 1s | 518.022 | 518.608 |
| O18 | 1s | 517.784 | 518.408 |
| O19 | 1s | 518.206 | 518.818 |
| O20 | 1s | 517.652 | 518.289 |
| O21 | 1s | 518.008 | 518.590 |
| O22 | 1s | 517.799 | 518.432 |
| O23 | 1s | 517.791 | 518.415 |
| O24 | 1s | 518.016 | 518.603 |
| O25 | 1s | 518.212 | 518.826 |
| O26 | 1s | 517.772 | 518.375 |
| O27 | 1s | 518.086 | 518.675 |
| O28 | 1s | 517.798 | 518.427 |
| O29 | 1s | 517.796 | 518.430 |
| O30 | 1s | 518.058 | 518.643 |
| O31 | 1s | 518.229 | 518.845 |
| O32 | 1s | 517.763 | 518.364 |
| O33 | 1s | 517.794 | 518.421 |
| O34 | 1s | 518.084 | 518.673 |
| O35 | 1s | 518.053 | 518.640 |
| O36 | 1s | 517.790 | 518.425 |
| K1 | 2p | 284.789 | 287.904 |
| K2 | 2p | 284.903 | 288.007 |
| K3 | 2p | 284.901 | 288.005 |
| K4 | 2p | 284.795 | 287.909 |
| Ag1 | 3d | 369.185 | 374.177 |
| Ag2 | 3d | 369.184 | 374.177 |
| Sb1 | 3d | 529.723 | 535.342 |
| Sb2 | 3d | 529.687 | 535.308 |
| Sb3 | 3d | 529.556 | 535.173 |
| Sb4 | 3d | 529.555 | 535.171 |
| Sb5 | 3d | 529.684 | 535.304 |
| Sb6 | 3d | 529.680 | 535.293 |
| Sb7 | 3d | 529.827 | 535.444 |
| Sb8 | 3d | 529.826 | 535.443 |
| Sb9 | 3d | 529.689 | 535.302 |
| Sb10 | 3d | 529.731 | 535.350 |
| Sb11 | 3d | 529.863 | 535.481 |
| Sb12 | 3d | 529.863 | 535.482 |
| Hg1 | 4f | 105.824 | 109.971 |
| Hg2 | 4f | 105.821 | 109.975 |
| Hg3 | 4f | 105.816 | 109.962 |
| Hg4 | 4f | 105.814 | 109.967 |
| Tl1 | 4f | 122.948 | 127.249 |
| Tl2 | 4f | 122.950 | 127.250 |

Its holes are made in a supercell of 120 atoms, in which a hole's images lie at least 12.7 Å away. The electron leaves the cell, whose charge a uniform background cancels.

The charge's images are screened by the electrons' permittivity, which r²SCAN gives, for independent particles and at zero frequency, as:

```
  frequency dependent      REAL DIELECTRIC FUNCTION (independent particle, no local field effects) density-density
     E(ev)        X           Y           Z
  ------------------------------------------------
    0.000000    4.413935    4.376910    5.016660
```

Only the diagonal is shown and used.

With it, Ewald's sum for a point charge in this supercell gives 0.377 eV, which the images have taken off the hole's energy and is added back.

A hole in O1's 1s shell, on a 2×2×2 mesh. The settings with the hole are below, and then the last cycles without it and with it.

```
ENCUT = 450
LREAL = Auto
NBANDS = 398
ISMEAR = 0
SIGMA = 0.03
METAGGA = R2SCAN
ICORELEVEL = 2
CLNT = 1
CLN = 1
CLL = 0
CLZ = 1
NELECT = 760.0

       N       E                     dE             d eps       ncg     rms          rms(c)
DAV:   6    -0.196111710446E+04   -0.91762E-04   -0.17784E-03  7290   0.107E-01    0.114E-01
DAV:   7    -0.196111715285E+04   -0.48395E-04   -0.38811E-04  4875   0.522E-02
   1 F= -.19611172E+04 E0= -.19611172E+04  d E =-.276061E-18
the core state eigenenergies are
   1-  1s   -513.9947

       N       E                     dE             d eps       ncg     rms          rms(c)
DAV:  13    -0.209268376851E+04   -0.14773E-04   -0.39560E-03  8160   0.162E-01    0.112E-01
DAV:  14    -0.209268373771E+04    0.30802E-04   -0.76511E-04  6975   0.770E-02
   1 F= -.20926837E+04 E0= -.20926837E+04  d E =-.415842E-13
```

VASP's list of core levels for the supercell without the hole has it at -513.9947 eV. So the hole adds (-2092.684) − (-1961.117) + (-513.995) + 0.377 = -645.184 eV to the level's depth.

A hole in O8's 1s shell, on a 2×2×2 mesh. The settings with the hole are below, and then the last cycles without it and with it.

```
ENCUT = 450
LREAL = Auto
NBANDS = 398
ISMEAR = 0
SIGMA = 0.03
METAGGA = R2SCAN
ICORELEVEL = 2
CLNT = 1
CLN = 1
CLL = 0
CLZ = 1
NELECT = 760.0

       N       E                     dE             d eps       ncg     rms          rms(c)
DAV:   6    -0.196111545629E+04   -0.62232E-04   -0.19556E-03  7335   0.113E-01    0.118E-01
DAV:   7    -0.196111551669E+04   -0.60394E-04   -0.49969E-04  6045   0.549E-02
   1 F= -.19611155E+04 E0= -.19611155E+04  d E =-.748835E-19
the core state eigenenergies are
   1-  1s   -514.4249

       N       E                     dE             d eps       ncg     rms          rms(c)
DAV:  15    -0.209233425467E+04    0.13794E-03   -0.27985E-04  4920   0.546E-02    0.553E-02
DAV:  16    -0.209233422157E+04    0.33099E-04   -0.62786E-04  6390   0.687E-02
   1 F= -.20923342E+04 E0= -.20923342E+04  d E =-.507643E-19
```

VASP's list of core levels for the supercell without the hole has it at -514.4249 eV. So the hole adds (-2092.334) − (-1961.116) + (-514.425) + 0.377 = -645.266 eV to the level's depth.

A hole in O28's 1s shell, on a 2×2×2 mesh. The settings with the hole are below, and then the last cycles without it and with it.

```
ENCUT = 450
LREAL = Auto
NBANDS = 398
ISMEAR = 0
SIGMA = 0.03
METAGGA = R2SCAN
ICORELEVEL = 2
CLNT = 1
CLN = 1
CLL = 0
CLZ = 1
NELECT = 760.0

       N       E                     dE             d eps       ncg     rms          rms(c)
DAV:   6    -0.196111543050E+04   -0.10776E-03   -0.18048E-03  7020   0.103E-01    0.116E-01
DAV:   7    -0.196111547421E+04   -0.43711E-04   -0.34197E-04  4665   0.540E-02
   1 F= -.19611155E+04 E0= -.19611155E+04  d E =-.757849E-23
the core state eigenenergies are
   1-  1s   -514.2144

       N       E                     dE             d eps       ncg     rms          rms(c)
DAV:  13    -0.209222049657E+04    0.40083E-03   -0.25218E-03  7275   0.140E-01    0.987E-02
DAV:  14    -0.209222045535E+04    0.41221E-04   -0.89346E-04  7185   0.879E-02
   1 F= -.20922205E+04 E0= -.20922205E+04  d E =-.156188E-21
```

VASP's list of core levels for the supercell without the hole has it at -514.2144 eV. So the hole adds (-2092.220) − (-1961.115) + (-514.214) + 0.377 = -644.942 eV to the level's depth.

A hole in O31's 1s shell, on a 2×2×2 mesh. The settings with the hole are below, and then the last cycles without it and with it.

```
ENCUT = 450
LREAL = Auto
NBANDS = 398
ISMEAR = 0
SIGMA = 0.03
METAGGA = R2SCAN
ICORELEVEL = 2
CLNT = 1
CLN = 1
CLL = 0
CLZ = 1
NELECT = 760.0

       N       E                     dE             d eps       ncg     rms          rms(c)
DAV:   6    -0.196111511231E+04   -0.92981E-04   -0.18471E-03  7140   0.105E-01    0.115E-01
DAV:   7    -0.196111515384E+04   -0.41533E-04   -0.38556E-04  4845   0.529E-02
   1 F= -.19611152E+04 E0= -.19611152E+04  d E =-.176706E-16
the core state eigenenergies are
   1-  1s   -514.6563

       N       E                     dE             d eps       ncg     rms          rms(c)
DAV:  13    -0.209211583878E+04    0.14403E-03   -0.20945E-03  6930   0.106E-01    0.802E-02
DAV:  14    -0.209211583089E+04    0.78850E-05   -0.53307E-04  5880   0.779E-02
   1 F= -.20921158E+04 E0= -.20921158E+04  d E =-.100405E-18
```

VASP's list of core levels for the supercell without the hole has it at -514.6563 eV. So the hole adds (-2092.116) − (-1961.115) + (-514.656) + 0.377 = -645.280 eV to the level's depth.

A hole in K3's 2p shell, on a 2×2×2 mesh. The settings with the hole are below, and then the last cycles without it and with it.

```
ENCUT = 450
LREAL = Auto
NBANDS = 399
ISMEAR = 0
SIGMA = 0.03
NELECT = 762.0
METAGGA = R2SCAN
ICORELEVEL = 2
CLNT = 2
CLN = 2
CLL = 1
CLZ = 1

       N       E                     dE             d eps       ncg     rms          rms(c)
DAV:   6    -0.196372826775E+04   -0.38689E-04   -0.34557E-03  9064   0.156E-01    0.136E-01
DAV:   7    -0.196372821213E+04    0.55619E-04   -0.56352E-04  5120   0.760E-02
   1 F= -.19637282E+04 E0= -.19637282E+04  d E =-.580724E-23
the core state eigenenergies are
  73-  1s  -3549.6111  2s   -354.1463  2p   -281.0971

       N       E                     dE             d eps       ncg     rms          rms(c)
DAV:  14    -0.210575278541E+04    0.21294E-03   -0.13668E-03  8160   0.111E-01    0.422E-02
DAV:  15    -0.210575282392E+04   -0.38513E-04   -0.34823E-04  4880   0.391E-02
   1 F= -.21057528E+04 E0= -.21057528E+04  d E =-.979205E-31
```

VASP's list of core levels for the supercell without the hole has it at -281.0971 eV. So the hole adds (-2105.753) − (-1963.728) + (-281.097) + 0.377 = -422.744 eV to the level's depth.

A hole in K4's 2p shell, on a 2×2×2 mesh. The settings with the hole are below, and then the last cycles without it and with it.

```
ENCUT = 450
LREAL = Auto
NBANDS = 399
ISMEAR = 0
SIGMA = 0.03
NELECT = 762.0
METAGGA = R2SCAN
ICORELEVEL = 2
CLNT = 2
CLN = 2
CLL = 1
CLZ = 1

       N       E                     dE             d eps       ncg     rms          rms(c)
DAV:   6    -0.196372561814E+04   -0.74592E-04   -0.30809E-03  9056   0.150E-01    0.137E-01
DAV:   7    -0.196372559539E+04    0.22748E-04   -0.63681E-04  5368   0.755E-02
   1 F= -.19637256E+04 E0= -.19637256E+04  d E =-.100955E-23
the core state eigenenergies are
  73-  1s  -3549.5139  2s   -354.0554  2p   -281.0055

       N       E                     dE             d eps       ncg     rms          rms(c)
DAV:  13    -0.210594661900E+04    0.54053E-03   -0.49664E-03  9880   0.190E-01    0.147E-01
DAV:  14    -0.210594663928E+04   -0.20280E-04   -0.10101E-03  6536   0.922E-02
   1 F= -.21059466E+04 E0= -.21059466E+04  d E =-.423117E-29
```

VASP's list of core levels for the supercell without the hole has it at -281.0055 eV. So the hole adds (-2105.947) − (-1963.726) + (-281.005) + 0.377 = -422.849 eV to the level's depth.

A hole in Ag1's 3d shell, on a 2×2×2 mesh. The settings with the hole are below, and then the last cycles without it and with it.

```
ENCUT = 450
LREAL = Auto
NBANDS = 402
ISMEAR = 0
SIGMA = 0.03
NELECT = 768.0
METAGGA = R2SCAN
ICORELEVEL = 2
CLNT = 3
CLN = 3
CLL = 2
CLZ = 1

       N       E                     dE             d eps       ncg     rms          rms(c)
DAV:   7    -0.195901595306E+04   -0.11474E-03   -0.14901E-03  8272   0.958E-02    0.723E-02
DAV:   8    -0.195901593600E+04    0.17061E-04   -0.21626E-04  3760   0.520E-02
   1 F= -.19590159E+04 E0= -.19590159E+04  d E =-.229363E-58
the core state eigenenergies are
  81-  1s -25426.0898  2s  -3759.5064  2p  -3377.1725  3s   -692.3126  3p   -565.4802
       3d   -365.4111

       N       E                     dE             d eps       ncg     rms          rms(c)
DAV:  15    -0.238749825564E+04    0.27689E-03   -0.85458E-04  6144   0.767E-02    0.895E-02
DAV:  16    -0.238749820633E+04    0.49307E-04   -0.90896E-04  7304   0.691E-02
   1 F= -.23874982E+04 E0= -.23874982E+04  d E =-.254629E-22
```

VASP's list of core levels for the supercell without the hole has it at -365.4111 eV. So the hole adds (-2387.498) − (-1959.016) + (-365.411) + 0.377 = -793.516 eV to the level's depth.

A hole in Ag2's 3d shell, on a 2×2×2 mesh. The settings with the hole are below, and then the last cycles without it and with it.

```
ENCUT = 450
LREAL = Auto
NBANDS = 402
ISMEAR = 0
SIGMA = 0.03
NELECT = 768.0
METAGGA = R2SCAN
ICORELEVEL = 2
CLNT = 3
CLN = 3
CLL = 2
CLZ = 1

       N       E                     dE             d eps       ncg     rms          rms(c)
DAV:   7    -0.195901662743E+04   -0.14944E-03   -0.17557E-03  8800   0.101E-01    0.791E-02
DAV:   8    -0.195901659220E+04    0.35225E-04   -0.20609E-04  3752   0.533E-02
   1 F= -.19590166E+04 E0= -.19590166E+04  d E =-.183192E-60
the core state eigenenergies are
  81-  1s -25426.0885  2s  -3759.5050  2p  -3377.1712  3s   -692.3112  3p   -565.4788
       3d   -365.4096

       N       E                     dE             d eps       ncg     rms          rms(c)
DAV:  15    -0.238749922722E+04    0.32841E-03   -0.13073E-03  7120   0.884E-02    0.906E-02
DAV:  16    -0.238749921077E+04    0.16452E-04   -0.32735E-04  4320   0.443E-02
   1 F= -.23874992E+04 E0= -.23874992E+04  d E =-.319982E-19
```

VASP's list of core levels for the supercell without the hole has it at -365.4096 eV. So the hole adds (-2387.499) − (-1959.017) + (-365.410) + 0.377 = -793.515 eV to the level's depth.

A hole in Sb1's 3d shell, on a 2×2×2 mesh. The settings with the hole are below, and then the last cycles without it and with it.

```
ENCUT = 450
LREAL = Auto
NBANDS = 403
ISMEAR = 0
SIGMA = 0.03
NELECT = 770.0
METAGGA = R2SCAN
ICORELEVEL = 2
CLNT = 4
CLN = 3
CLL = 2
CLZ = 1

       N       E                     dE             d eps       ncg     rms          rms(c)
DAV:   6    -0.196101925378E+04   -0.15175E-03   -0.34691E-03  9944   0.164E-01    0.134E-01
DAV:   7    -0.196101927647E+04   -0.22694E-04   -0.46686E-04  4800   0.580E-02
   1 F= -.19610193E+04 E0= -.19610193E+04  d E =-.647336E-26
the core state eigenenergies are
  85-  1s -30411.4646  2s  -4646.7510  2p  -4177.0726  3s   -915.7483  3p   -761.4368
       3d   -526.0718  4s   -148.9419  4p   -101.1940

       N       E                     dE             d eps       ncg     rms          rms(c)
DAV:  15    -0.224188095144E+04    0.30072E-03   -0.23966E-03  7008   0.137E-01    0.121E-01
DAV:  16    -0.224188090921E+04    0.42229E-04   -0.42059E-04  4988   0.945E-02
   1 F= -.22418809E+04 E0= -.22418809E+04  d E =-.145105E-12
```

VASP's list of core levels for the supercell without the hole has it at -526.0718 eV. So the hole adds (-2241.881) − (-1961.019) + (-526.072) + 0.377 = -806.556 eV to the level's depth.

A hole in Sb4's 3d shell, on a 2×2×2 mesh. The settings with the hole are below, and then the last cycles without it and with it.

```
ENCUT = 450
LREAL = Auto
NBANDS = 403
ISMEAR = 0
SIGMA = 0.03
NELECT = 770.0
METAGGA = R2SCAN
ICORELEVEL = 2
CLNT = 4
CLN = 3
CLL = 2
CLZ = 1

       N       E                     dE             d eps       ncg     rms          rms(c)
DAV:   6    -0.196102296255E+04   -0.12578E-03   -0.38759E-03  9744   0.163E-01    0.135E-01
DAV:   7    -0.196102298200E+04   -0.19452E-04   -0.59214E-04  5480   0.640E-02
   1 F= -.19610230E+04 E0= -.19610230E+04  d E =-.713435E-25
the core state eigenenergies are
  85-  1s -30411.3036  2s  -4646.5872  2p  -4176.9091  3s   -915.5817  3p   -761.2702
       3d   -525.9054  4s   -148.7704  4p   -101.0218

       N       E                     dE             d eps       ncg     rms          rms(c)
DAV:  15    -0.224202143164E+04    0.20762E-03   -0.16745E-03  8592   0.157E-01    0.955E-02
DAV:  16    -0.224202144611E+04   -0.14471E-04   -0.25360E-04  3808   0.545E-02
   1 F= -.22420214E+04 E0= -.22420214E+04  d E =-.172405E-20
```

VASP's list of core levels for the supercell without the hole has it at -525.9054 eV. So the hole adds (-2242.021) − (-1961.023) + (-525.905) + 0.377 = -806.526 eV to the level's depth.

A hole in Sb12's 3d shell, on a 2×2×2 mesh. The settings with the hole are below, and then the last cycles without it and with it.

```
ENCUT = 450
LREAL = Auto
NBANDS = 403
ISMEAR = 0
SIGMA = 0.03
NELECT = 770.0
METAGGA = R2SCAN
ICORELEVEL = 2
CLNT = 4
CLN = 3
CLL = 2
CLZ = 1

       N       E                     dE             d eps       ncg     rms          rms(c)
DAV:   6    -0.196101640173E+04   -0.12699E-03   -0.36279E-03  9976   0.183E-01    0.130E-01
DAV:   7    -0.196101642424E+04   -0.22511E-04   -0.44555E-04  4688   0.562E-02
   1 F= -.19610164E+04 E0= -.19610164E+04  d E =-.847044E-17
the core state eigenenergies are
  85-  1s -30411.6063  2s  -4646.8942  2p  -4177.2157  3s   -915.8923  3p   -761.5808
       3d   -526.2158  4s   -149.0874  4p   -101.3398

       N       E                     dE             d eps       ncg     rms          rms(c)
DAV:  14    -0.224172232474E+04    0.47102E-03   -0.27238E-03 10128   0.332E-01    0.879E-02
DAV:  15    -0.224172226787E+04    0.56862E-04   -0.10141E-03  7272   0.968E-02
   1 F= -.22417223E+04 E0= -.22417223E+04  d E =-.156922E-14
```

VASP's list of core levels for the supercell without the hole has it at -526.2158 eV. So the hole adds (-2241.722) − (-1961.016) + (-526.216) + 0.377 = -806.544 eV to the level's depth.

A hole in Hg3's 4f shell, on a 2×2×2 mesh. The settings with the hole are below, and then the last cycles without it and with it.

```
ENCUT = 450
LREAL = Auto
NBANDS = 402
ISMEAR = 0
SIGMA = 0.03
NELECT = 768.0
METAGGA = R2SCAN
ICORELEVEL = 2
CLNT = 5
CLN = 4
CLL = 3
CLZ = 1

       N       E                     dE             d eps       ncg     rms          rms(c)
DAV:   6    -0.196107435059E+04   -0.13988E-05   -0.36235E-03  8080   0.140E-01    0.126E-01
DAV:   7    -0.196107439281E+04   -0.42214E-04   -0.41267E-04  4424   0.541E-02
   1 F= -.19610744E+04 E0= -.19610744E+04  d E =-.470227E-26
the core state eigenenergies are
 109-  1s -83355.3543  2s -14810.4866  2p -12778.3398  3s  -3529.1408  3p  -2940.4174
       3d  -2323.0311  4s   -782.2928  4p   -588.2293  4d   -357.7524  4f   -102.0414

       N       E                     dE             d eps       ncg     rms          rms(c)
DAV:  15    -0.236153097021E+04    0.39655E-03   -0.39627E-03  7128   0.168E-01    0.189E-01
DAV:  16    -0.236153093079E+04    0.39420E-04   -0.99450E-04  6672   0.900E-02
   1 F= -.23615309E+04 E0= -.23615309E+04  d E =-.368512E-19
```

VASP's list of core levels for the supercell without the hole has it at -102.0414 eV. So the hole adds (-2361.531) − (-1961.074) + (-102.041) + 0.377 = -502.121 eV to the level's depth.

A hole in Tl2's 4f shell, on a 2×2×2 mesh. The settings with the hole are below, and then the last cycles without it and with it.

```
ENCUT = 450
LREAL = Auto
NBANDS = 404
ISMEAR = 0
SIGMA = 0.03
NELECT = 772.0
METAGGA = R2SCAN
ICORELEVEL = 2
CLNT = 6
CLN = 4
CLL = 3
CLZ = 1

       N       E                     dE             d eps       ncg     rms          rms(c)
DAV:   6    -0.196089361452E+04   -0.62450E-04   -0.16664E-03  8456   0.114E-01    0.124E-01
DAV:   7    -0.196089368715E+04   -0.72630E-04   -0.58806E-04  5816   0.568E-02
   1 F= -.19608937E+04 E0= -.19608937E+04  d E =-.113792-110
the core state eigenenergies are
 117-  1s -85805.9049  2s -15314.2180  2p -13178.1395  3s  -3669.2329  3p  -3052.8144
       3d  -2416.3032  4s   -824.4268  4p   -621.3039  4d   -383.0380  4f   -119.2690
       5p    -72.9226

       N       E                     dE             d eps       ncg     rms          rms(c)
DAV:  13    -0.220977435928E+04    0.12461E-03   -0.22377E-03  7640   0.118E-01    0.905E-02
DAV:  14    -0.220977433017E+04    0.29112E-04   -0.71009E-04  6268   0.109E-01
   1 F= -.22097743E+04 E0= -.22097743E+04  d E =-.932847E-65
```

VASP's list of core levels for the supercell without the hole has it at -119.2690 eV. So the hole adds (-2209.774) − (-1960.894) + (-119.269) + 0.377 = -367.772 eV to the level's depth.

| Site | Depth (eV) | Hole taken from | What it adds (eV) | Sum (eV) |
| --- | --- | --- | --- | --- |
| O1 | 517.559 | O1 | -645.184 | -127.625 |
| O2 | 517.969 | O8 | -645.266 | -127.297 |
| O3 | 517.757 | O28 | -644.942 | -127.185 |
| O4 | 517.753 | O1 | -645.184 | -127.431 |
| O5 | 517.876 | O1 | -645.184 | -127.308 |
| O6 | 517.648 | O1 | -645.184 | -127.536 |
| O7 | 517.569 | O1 | -645.184 | -127.615 |
| O8 | 517.983 | O8 | -645.266 | -127.284 |
| O9 | 517.762 | O1 | -645.184 | -127.421 |
| O10 | 517.754 | O28 | -644.942 | -127.188 |
| O11 | 517.637 | O1 | -645.184 | -127.546 |
| O12 | 517.877 | O1 | -645.184 | -127.307 |
| O13 | 518.208 | O31 | -645.280 | -127.072 |
| O14 | 517.646 | O28 | -644.942 | -127.296 |
| O15 | 517.796 | O28 | -644.942 | -127.146 |
| O16 | 518.008 | O8 | -645.266 | -127.258 |
| O17 | 518.022 | O1 | -645.184 | -127.162 |
| O18 | 517.784 | O28 | -644.942 | -127.158 |
| O19 | 518.206 | O31 | -645.280 | -127.073 |
| O20 | 517.652 | O28 | -644.942 | -127.290 |
| O21 | 518.008 | O8 | -645.266 | -127.259 |
| O22 | 517.799 | O28 | -644.942 | -127.143 |
| O23 | 517.791 | O28 | -644.942 | -127.151 |
| O24 | 518.016 | O8 | -645.266 | -127.250 |
| O25 | 518.212 | O31 | -645.280 | -127.068 |
| O26 | 517.772 | O1 | -645.184 | -127.411 |
| O27 | 518.086 | O8 | -645.266 | -127.180 |
| O28 | 517.798 | O28 | -644.942 | -127.144 |
| O29 | 517.796 | O28 | -644.942 | -127.146 |
| O30 | 518.058 | O8 | -645.266 | -127.208 |
| O31 | 518.229 | O31 | -645.280 | -127.051 |
| O32 | 517.763 | O1 | -645.184 | -127.421 |
| O33 | 517.794 | O28 | -644.942 | -127.148 |
| O34 | 518.084 | O8 | -645.266 | -127.183 |
| O35 | 518.053 | O8 | -645.266 | -127.213 |
| O36 | 517.790 | O28 | -644.942 | -127.152 |
| K1 | 284.789 | K4 | -422.849 | -138.060 |
| K2 | 284.903 | K3 | -422.744 | -137.841 |
| K3 | 284.901 | K3 | -422.744 | -137.843 |
| K4 | 284.795 | K4 | -422.849 | -138.054 |
| Ag1 | 369.185 | Ag1 | -793.516 | -424.331 |
| Ag2 | 369.184 | Ag2 | -793.515 | -424.331 |
| Sb1 | 529.723 | Sb1 | -806.556 | -276.833 |
| Sb2 | 529.687 | Sb1 | -806.556 | -276.870 |
| Sb3 | 529.556 | Sb4 | -806.526 | -276.971 |
| Sb4 | 529.555 | Sb4 | -806.526 | -276.971 |
| Sb5 | 529.684 | Sb1 | -806.556 | -276.872 |
| Sb6 | 529.680 | Sb1 | -806.556 | -276.876 |
| Sb7 | 529.827 | Sb12 | -806.544 | -276.717 |
| Sb8 | 529.826 | Sb12 | -806.544 | -276.718 |
| Sb9 | 529.689 | Sb1 | -806.556 | -276.867 |
| Sb10 | 529.731 | Sb1 | -806.556 | -276.825 |
| Sb11 | 529.863 | Sb12 | -806.544 | -276.682 |
| Sb12 | 529.863 | Sb12 | -806.544 | -276.681 |
| Hg1 | 105.824 | Hg3 | -502.121 | -396.297 |
| Hg2 | 105.821 | Hg3 | -502.121 | -396.299 |
| Hg3 | 105.816 | Hg3 | -502.121 | -396.305 |
| Hg4 | 105.814 | Hg3 | -502.121 | -396.307 |
| Tl1 | 122.948 | Tl2 | -367.772 | -244.824 |
| Tl2 | 122.950 | Tl2 | -367.772 | -244.822 |

### Hg2Sb2O7, a competing phase

Within 0.02 Å its space group is Fd-3m, and its cell of 22 atoms has these vectors in Å, which fix x, y and z: a₁ = (0.0000, 5.1878, 5.1878); a₂ = (5.1878, 0.0000, 5.1878); a₃ = (5.1878, 5.1878, 0.0000). Each atom's number in VASP's tables for this cell (a supercell has its own), its site and its fractional coordinates are:

(This output is printed above, under “Field gradients at the nuclei of K2TlAgHg2Sb6O18, polymorph F1”.)

(This table is printed above, under “Field gradients at the nuclei of K2TlAgHg2Sb6O18, polymorph F1”.)

The ground state in r²SCAN, on a 4×4×4 mesh, where the highest filled level is at 4.6678 and the lowest empty one at 5.2009 eV. Its core levels, by atom, are:

```
       N       E                     dE             d eps       ncg     rms          rms(c)
DAV:   9    -0.410031247538E+03    0.17685E-05   -0.63893E-06  1656   0.511E-02
   1 F= -.41003125E+03 E0= -.41003125E+03  d E =-.908024E-19

the core state eigenenergies are
   1-  1s   -512.9851
   2-  1s   -512.9851
   3-  1s   -512.9852
   4-  1s   -512.9851
   5-  1s   -512.9852
   6-  1s   -512.9852
   7-  1s   -512.9851
   8-  1s   -512.9852
   9-  1s   -513.2846
  10-  1s   -512.9851
  11-  1s   -512.9851
  12-  1s   -513.2845
  13-  1s   -512.9852
  14-  1s   -512.9852
  15-  1s -30410.1739  2s  -4645.4596  2p  -4175.7810  3s   -914.4608  3p   -760.1492
       3d   -524.7838  4s   -147.6621  4p    -99.9152
  16-  1s -30410.1739  2s  -4645.4597  2p  -4175.7810  3s   -914.4608  3p   -760.1493
       3d   -524.7838  4s   -147.6621  4p    -99.9152
  17-  1s -30410.1739  2s  -4645.4596  2p  -4175.7810  3s   -914.4608  3p   -760.1492
       3d   -524.7838  4s   -147.6621  4p    -99.9152
  18-  1s -30410.1739  2s  -4645.4596  2p  -4175.7810  3s   -914.4608  3p   -760.1492
       3d   -524.7838  4s   -147.6621  4p    -99.9152
  19-  1s -83353.0266  2s -14808.1128  2p -12775.9663  3s  -3526.7687  3p  -2938.0453
       3d  -2320.6564  4s   -779.9226  4p   -585.8577  4d   -355.3787  4f    -99.6695
  20-  1s -83353.0266  2s -14808.1128  2p -12775.9663  3s  -3526.7687  3p  -2938.0453
       3d  -2320.6564  4s   -779.9226  4p   -585.8577  4d   -355.3787  4f    -99.6695
  21-  1s -83353.0266  2s -14808.1128  2p -12775.9663  3s  -3526.7687  3p  -2938.0453
       3d  -2320.6564  4s   -779.9226  4p   -585.8577  4d   -355.3787  4f    -99.6695
  22-  1s -83353.0266  2s -14808.1128  2p -12775.9663  3s  -3526.7687  3p  -2938.0453
       3d  -2320.6564  4s   -779.9226  4p   -585.8577  4d   -355.3787  4f    -99.6695
```

The ground state in LAK, on a 4×4×4 mesh, where the highest filled level is at 4.8901 and the lowest empty one at 5.6832 eV. Its core levels, by atom, are:

```
       N       E                     dE             d eps       ncg     rms          rms(c)
DAV:  11     0.254538926372E+03   -0.33445E-05   -0.32306E-06  1536   0.355E-02
   1 F= 0.25453893E+03 E0= 0.25453893E+03  d E =-.182866E-74

the core state eigenenergies are
   1-  1s   -513.3532
   2-  1s   -513.3532
   3-  1s   -513.3608
   4-  1s   -513.3533
   5-  1s   -513.3607
   6-  1s   -513.3608
   7-  1s   -513.3532
   8-  1s   -513.3607
   9-  1s   -513.5285
  10-  1s   -513.3533
  11-  1s   -513.3533
  12-  1s   -513.5184
  13-  1s   -513.3608
  14-  1s   -513.3607
  15-  1s -30432.8292  2s  -4657.8953  2p  -4189.3444  3s   -919.1912  3p   -765.0021
       3d   -530.1801  4s   -149.7682  4p   -101.9018
  16-  1s -30432.8292  2s  -4657.8954  2p  -4189.3445  3s   -919.1912  3p   -765.0022
       3d   -530.1802  4s   -149.7683  4p   -101.9018
  17-  1s -30432.8292  2s  -4657.8953  2p  -4189.3444  3s   -919.1912  3p   -765.0021
       3d   -530.1801  4s   -149.7682  4p   -101.9018
  18-  1s -30432.8292  2s  -4657.8953  2p  -4189.3444  3s   -919.1912  3p   -765.0021
       3d   -530.1801  4s   -149.7682  4p   -101.9018
  19-  1s -83387.5450  2s -14829.8969  2p -12799.9391  3s  -3536.4642  3p  -2948.3279
       3d  -2332.3017  4s   -784.4207  4p   -590.2924  4d   -359.8755  4f   -103.5743
  20-  1s -83387.5450  2s -14829.8970  2p -12799.9391  3s  -3536.4642  3p  -2948.3280
       3d  -2332.3017  4s   -784.4208  4p   -590.2925  4d   -359.8755  4f   -103.5743
  21-  1s -83387.5450  2s -14829.8970  2p -12799.9391  3s  -3536.4642  3p  -2948.3280
       3d  -2332.3017  4s   -784.4208  4p   -590.2925  4d   -359.8755  4f   -103.5743
  22-  1s -83387.5450  2s -14829.8970  2p -12799.9391  3s  -3536.4642  3p  -2948.3280
       3d  -2332.3017  4s   -784.4208  4p   -590.2925  4d   -359.8755  4f   -103.5743
```

A level's depth is the highest filled level less its own energy:

| Site | Shell | Depth in r²SCAN (eV) | Depth in LAK (eV) |
| --- | --- | --- | --- |
| O1 | 1s | 517.653 | 518.247 |
| O2 | 1s | 517.952 | 518.414 |
| Sb1 | 3d | 529.452 | 535.070 |
| Hg1 | 4f | 104.337 | 108.464 |

Its holes are made in a supercell of 88 atoms, in which a hole's images lie at least 10.4 Å away. The electron leaves the cell, whose charge a uniform background cancels.

The charge's images are screened by the electrons' permittivity, which r²SCAN gives, for independent particles and at zero frequency, as:

```
  frequency dependent      REAL DIELECTRIC FUNCTION (independent particle, no local field effects) density-density
     E(ev)        X           Y           Z          XY          YZ          ZX
  --------------------------------------------------------------------------------------------------------------
    0.000000    4.880634    4.880634    4.880634    0.000000    0.000000    0.000000
```

With it, Ewald's sum for a point charge in this supercell gives 0.408 eV, which the images have taken off the hole's energy and is added back.

A hole in O1's 1s shell, on a 3×3×2 mesh. The settings with the hole are below, and then the last cycles without it and with it.

```
ENCUT = 450
LREAL = Auto
NBANDS = 318
ISMEAR = 0
SIGMA = 0.03
METAGGA = R2SCAN
ICORELEVEL = 2
CLNT = 1
CLN = 1
CLL = 0
CLZ = 1
NELECT = 608.0

       N       E                     dE             d eps       ncg     rms          rms(c)
DAV:   7    -0.164161328909E+04    0.17140E-04   -0.12538E-03  7365   0.999E-02    0.531E-02
DAV:   8    -0.164161329717E+04   -0.80826E-05   -0.27884E-04  4620   0.394E-02
   1 F= -.16416133E+04 E0= -.16416133E+04  d E =-.305688E-21
the core state eigenenergies are
   1-  1s   -513.9413

       N       E                     dE             d eps       ncg     rms          rms(c)
DAV:  12    -0.177331740482E+04   -0.21462E-03   -0.18191E-03  6654   0.910E-02    0.113E-01
DAV:  13    -0.177331743933E+04   -0.34514E-04   -0.44921E-04  5358   0.601E-02
   1 F= -.17733174E+04 E0= -.17733174E+04  d E =-.116447E-15
```

VASP's list of core levels for the supercell without the hole has it at -513.9413 eV. So the hole adds (-1773.317) − (-1641.613) + (-513.941) + 0.408 = -645.238 eV to the level's depth.

A hole in O2's 1s shell, on a 3×3×2 mesh. The settings with the hole are below, and then the last cycles without it and with it.

```
ENCUT = 450
LREAL = Auto
NBANDS = 318
ISMEAR = 0
SIGMA = 0.03
METAGGA = R2SCAN
ICORELEVEL = 2
CLNT = 1
CLN = 1
CLL = 0
CLZ = 1
NELECT = 608.0

       N       E                     dE             d eps       ncg     rms          rms(c)
DAV:   6    -0.164161096870E+04   -0.81319E-04   -0.15688E-03  6060   0.943E-02    0.749E-02
DAV:   7    -0.164161098532E+04   -0.16620E-04   -0.12838E-04  3270   0.335E-02
   1 F= -.16416110E+04 E0= -.16416110E+04  d E =-.476702E-15
the core state eigenenergies are
   1-  1s   -514.2275

       N       E                     dE             d eps       ncg     rms          rms(c)
DAV:  13    -0.177403913478E+04    0.11570E-03   -0.42213E-04  5070   0.675E-02    0.111E-01
DAV:  14    -0.177403919985E+04   -0.65072E-04   -0.19401E-04  3735   0.510E-02
   1 F= -.17740392E+04 E0= -.17740392E+04  d E =-.270407E-12
```

VASP's list of core levels for the supercell without the hole has it at -514.2275 eV. So the hole adds (-1774.039) − (-1641.611) + (-514.227) + 0.408 = -646.248 eV to the level's depth.

A hole in Sb1's 3d shell, on a 3×3×2 mesh. The settings with the hole are below, and then the last cycles without it and with it.

```
ENCUT = 450
LREAL = Auto
NBANDS = 323
ISMEAR = 0
SIGMA = 0.03
NELECT = 618.0
METAGGA = R2SCAN
ICORELEVEL = 2
CLNT = 2
CLN = 3
CLL = 2
CLZ = 1

       N       E                     dE             d eps       ncg     rms          rms(c)
DAV:   6    -0.164151307057E+04   -0.14033E-03   -0.13391E-03  7720   0.144E-01    0.558E-02
DAV:   7    -0.164151308179E+04   -0.11216E-04   -0.10308E-04  3016   0.433E-02
   1 F= -.16415131E+04 E0= -.16415131E+04  d E =-.610890E-16
the core state eigenenergies are
  57-  1s -30411.0678  2s  -4646.3547  2p  -4176.6759  3s   -915.3583  3p   -761.0467
       3d   -525.6811  4s   -148.5635  4p   -100.8169

       N       E                     dE             d eps       ncg     rms          rms(c)
DAV:  14    -0.192278798645E+04    0.11730E-03   -0.34042E-04  4160   0.138E-01    0.569E-02
DAV:  15    -0.192278797556E+04    0.10883E-04   -0.48264E-04  5224   0.106E-01
   1 F= -.19227880E+04 E0= -.19227880E+04  d E =-.204563E-10
```

VASP's list of core levels for the supercell without the hole has it at -525.6811 eV. So the hole adds (-1922.788) − (-1641.513) + (-525.681) + 0.408 = -806.548 eV to the level's depth.

A hole in Hg1's 4f shell, on a 3×3×2 mesh. The settings with the hole are below, and then the last cycles without it and with it.

```
ENCUT = 450
LREAL = Auto
NBANDS = 322
ISMEAR = 0
SIGMA = 0.03
NELECT = 616.0
METAGGA = R2SCAN
ICORELEVEL = 2
CLNT = 3
CLN = 4
CLL = 3
CLZ = 1

       N       E                     dE             d eps       ncg     rms          rms(c)
DAV:   7    -0.164160267085E+04    0.16857E-03   -0.36587E-03  7712   0.117E-01    0.641E-02
DAV:   8    -0.164160264324E+04    0.27608E-04   -0.33761E-04  5272   0.471E-02
   1 F= -.16416026E+04 E0= -.16416026E+04  d E =-.878761E-28
the core state eigenenergies are
  73-  1s -83353.6936  2s -14808.7926  2p -12776.6451  3s  -3527.4656  3p  -2938.7425
       3d  -2321.3517  4s   -780.6442  4p   -586.5819  4d   -356.1052  4f   -100.3985

       N       E                     dE             d eps       ncg     rms          rms(c)
DAV:  16    -0.204344778214E+04    0.46903E-03   -0.11541E-03  7792   0.836E-02    0.424E-01
DAV:  17    -0.204344778069E+04    0.14577E-05   -0.98999E-05  3712   0.388E-02
   1 F= -.20434478E+04 E0= -.20434478E+04  d E =-.703903E-11
```

VASP's list of core levels for the supercell without the hole has it at -100.3985 eV. So the hole adds (-2043.448) − (-1641.603) + (-100.398) + 0.408 = -501.836 eV to the level's depth.

| Site | Depth (eV) | Hole taken from | What it adds (eV) | Sum (eV) |
| --- | --- | --- | --- | --- |
| O1 | 517.653 | O1 | -645.238 | -127.585 |
| O2 | 517.952 | O2 | -646.248 | -128.296 |
| Sb1 | 529.452 | Sb1 | -806.548 | -277.097 |
| Hg1 | 104.337 | Hg1 | -501.836 | -397.499 |

### KSbO3, a competing phase

Within 0.02 Å its space group is Pn-3, and its cell of 60 atoms has these vectors in Å, which fix x, y and z: a₁ = (9.5936, 0.0000, 0.0000); a₂ = (0.0000, 9.5936, 0.0000); a₃ = (0.0000, 0.0000, 9.5936). Each atom's number in VASP's tables for this cell (a supercell has its own), its site and its fractional coordinates are:

(This output is printed above, under “NMR shieldings of K2TlAgHg2Sb6O18, polymorph F1”.)

(This table is printed above, under “NMR shieldings of K2TlAgHg2Sb6O18, polymorph F1”.)

The ground state in r²SCAN, on a 3×3×3 mesh, where the highest filled level is at 2.9754 and the lowest empty one at 5.8150 eV. Its core levels, by atom, are:

```
       N       E                     dE             d eps       ncg     rms          rms(c)
DAV:  10    -0.733835413980E+03   -0.21945E-05   -0.13081E-05  1968   0.521E-02
   1 F= -.73383541E+03 E0= -.73383541E+03  d E =-.105655E-19

the core state eigenenergies are
   1-  1s   -513.7741
   2-  1s   -513.7741
   3-  1s   -513.7741
   4-  1s   -513.7741
   5-  1s   -513.7741
   6-  1s   -513.7741
   7-  1s   -513.7741
   8-  1s   -513.7741
   9-  1s   -513.7741
  10-  1s   -513.7741
  11-  1s   -513.7741
  12-  1s   -513.7741
  13-  1s   -513.7741
  14-  1s   -513.7741
  15-  1s   -513.6895
  16-  1s   -513.7741
  17-  1s   -513.7741
  18-  1s   -513.7741
  19-  1s   -513.7741
  20-  1s   -513.7741
  21-  1s   -513.7741
  22-  1s   -513.7741
  23-  1s   -513.7741
  24-  1s   -513.7741
  25-  1s   -513.6895
  26-  1s   -513.6895
  27-  1s   -513.6895
  28-  1s   -513.6895
  29-  1s   -513.6895
  30-  1s   -513.6895
  31-  1s   -513.6895
  32-  1s   -513.6895
  33-  1s   -513.6895
  34-  1s   -513.6895
  35-  1s   -513.6895
  36-  1s   -513.7741
  37-  1s  -3548.8773  2s   -353.4250  2p   -280.3745
  38-  1s  -3548.8773  2s   -353.4250  2p   -280.3745
  39-  1s  -3548.8773  2s   -353.4250  2p   -280.3745
  40-  1s  -3548.8773  2s   -353.4250  2p   -280.3745
  41-  1s  -3549.8484  2s   -354.3601  2p   -281.3133
  42-  1s  -3549.8484  2s   -354.3601  2p   -281.3133
  43-  1s  -3549.8484  2s   -354.3601  2p   -281.3133
  44-  1s  -3549.8484  2s   -354.3601  2p   -281.3133
  45-  1s  -3549.8484  2s   -354.3601  2p   -281.3133
  46-  1s  -3549.8484  2s   -354.3601  2p   -281.3133
  47-  1s  -3549.8484  2s   -354.3601  2p   -281.3133
  48-  1s  -3549.8484  2s   -354.3601  2p   -281.3133
  49-  1s -30411.0134  2s  -4646.3071  2p  -4176.6285  3s   -915.3027  3p   -760.9912
       3d   -525.6267  4s   -148.4937  4p   -100.7462
  50-  1s -30411.0134  2s  -4646.3071  2p  -4176.6285  3s   -915.3027  3p   -760.9912
       3d   -525.6267  4s   -148.4937  4p   -100.7461
  51-  1s -30411.0134  2s  -4646.3071  2p  -4176.6285  3s   -915.3027  3p   -760.9912
       3d   -525.6267  4s   -148.4937  4p   -100.7461
  52-  1s -30411.0134  2s  -4646.3071  2p  -4176.6285  3s   -915.3027  3p   -760.9912
       3d   -525.6267  4s   -148.4937  4p   -100.7461
  53-  1s -30411.0134  2s  -4646.3071  2p  -4176.6285  3s   -915.3027  3p   -760.9912
       3d   -525.6267  4s   -148.4937  4p   -100.7461
  54-  1s -30411.0134  2s  -4646.3071  2p  -4176.6285  3s   -915.3027  3p   -760.9912
       3d   -525.6267  4s   -148.4937  4p   -100.7462
  55-  1s -30411.0134  2s  -4646.3071  2p  -4176.6285  3s   -915.3027  3p   -760.9912
       3d   -525.6267  4s   -148.4937  4p   -100.7462
  56-  1s -30411.0134  2s  -4646.3071  2p  -4176.6285  3s   -915.3027  3p   -760.9912
       3d   -525.6267  4s   -148.4937  4p   -100.7461
  57-  1s -30411.0134  2s  -4646.3071  2p  -4176.6285  3s   -915.3027  3p   -760.9912
       3d   -525.6267  4s   -148.4937  4p   -100.7461
  58-  1s -30411.0134  2s  -4646.3071  2p  -4176.6285  3s   -915.3027  3p   -760.9912
       3d   -525.6267  4s   -148.4937  4p   -100.7461
  59-  1s -30411.0134  2s  -4646.3071  2p  -4176.6285  3s   -915.3027  3p   -760.9912
       3d   -525.6267  4s   -148.4937  4p   -100.7461
  60-  1s -30411.0134  2s  -4646.3071  2p  -4176.6285  3s   -915.3027  3p   -760.9912
       3d   -525.6267  4s   -148.4937  4p   -100.7462
```

The ground state in LAK, on a 3×3×3 mesh, where the highest filled level is at 3.0855 and the lowest empty one at 6.0817 eV. Its core levels, by atom, are:

```
       N       E                     dE             d eps       ncg     rms          rms(c)
DAV:  14     0.630888324133E+02   -0.86594E-05   -0.84077E-06  1904   0.484E-02
   1 F= 0.63088832E+02 E0= 0.63088832E+02  d E =-.126248E-24

the core state eigenenergies are
   1-  1s   -514.2967
   2-  1s   -514.2967
   3-  1s   -514.2967
   4-  1s   -514.2967
   5-  1s   -514.2967
   6-  1s   -514.2967
   7-  1s   -514.2967
   8-  1s   -514.2967
   9-  1s   -514.2967
  10-  1s   -514.2967
  11-  1s   -514.2967
  12-  1s   -514.2967
  13-  1s   -514.2967
  14-  1s   -514.2967
  15-  1s   -514.2473
  16-  1s   -514.2967
  17-  1s   -514.2967
  18-  1s   -514.2967
  19-  1s   -514.2967
  20-  1s   -514.2967
  21-  1s   -514.2967
  22-  1s   -514.2967
  23-  1s   -514.2967
  24-  1s   -514.2967
  25-  1s   -514.2473
  26-  1s   -514.2473
  27-  1s   -514.2473
  28-  1s   -514.2473
  29-  1s   -514.2473
  30-  1s   -514.2473
  31-  1s   -514.2473
  32-  1s   -514.2473
  33-  1s   -514.2473
  34-  1s   -514.2473
  35-  1s   -514.2473
  36-  1s   -514.2967
  37-  1s  -3554.8623  2s   -356.3673  2p   -283.3593
  38-  1s  -3554.8623  2s   -356.3673  2p   -283.3593
  39-  1s  -3554.8623  2s   -356.3673  2p   -283.3593
  40-  1s  -3554.8623  2s   -356.3673  2p   -283.3593
  41-  1s  -3555.8120  2s   -357.2789  2p   -284.2744
  42-  1s  -3555.8120  2s   -357.2789  2p   -284.2744
  43-  1s  -3555.8120  2s   -357.2789  2p   -284.2744
  44-  1s  -3555.8120  2s   -357.2789  2p   -284.2744
  45-  1s  -3555.8120  2s   -357.2789  2p   -284.2744
  46-  1s  -3555.8120  2s   -357.2789  2p   -284.2744
  47-  1s  -3555.8120  2s   -357.2789  2p   -284.2744
  48-  1s  -3555.8120  2s   -357.2789  2p   -284.2744
  49-  1s -30433.7757  2s  -4658.8498  2p  -4190.2990  3s   -920.1416  3p   -765.9526
       3d   -531.1311  4s   -150.7094  4p   -102.8430
  50-  1s -30433.7757  2s  -4658.8498  2p  -4190.2991  3s   -920.1416  3p   -765.9526
       3d   -531.1311  4s   -150.7094  4p   -102.8431
  51-  1s -30433.7757  2s  -4658.8498  2p  -4190.2991  3s   -920.1416  3p   -765.9526
       3d   -531.1312  4s   -150.7094  4p   -102.8431
  52-  1s -30433.7757  2s  -4658.8498  2p  -4190.2991  3s   -920.1416  3p   -765.9526
       3d   -531.1311  4s   -150.7094  4p   -102.8431
  53-  1s -30433.7757  2s  -4658.8498  2p  -4190.2991  3s   -920.1416  3p   -765.9526
       3d   -531.1312  4s   -150.7094  4p   -102.8431
  54-  1s -30433.7757  2s  -4658.8498  2p  -4190.2990  3s   -920.1416  3p   -765.9526
       3d   -531.1311  4s   -150.7094  4p   -102.8430
  55-  1s -30433.7757  2s  -4658.8498  2p  -4190.2990  3s   -920.1416  3p   -765.9526
       3d   -531.1311  4s   -150.7094  4p   -102.8430
  56-  1s -30433.7757  2s  -4658.8498  2p  -4190.2991  3s   -920.1416  3p   -765.9526
       3d   -531.1311  4s   -150.7094  4p   -102.8431
  57-  1s -30433.7757  2s  -4658.8498  2p  -4190.2991  3s   -920.1416  3p   -765.9526
       3d   -531.1312  4s   -150.7094  4p   -102.8431
  58-  1s -30433.7757  2s  -4658.8498  2p  -4190.2991  3s   -920.1416  3p   -765.9526
       3d   -531.1311  4s   -150.7094  4p   -102.8431
  59-  1s -30433.7757  2s  -4658.8498  2p  -4190.2991  3s   -920.1416  3p   -765.9526
       3d   -531.1312  4s   -150.7094  4p   -102.8431
  60-  1s -30433.7757  2s  -4658.8498  2p  -4190.2990  3s   -920.1416  3p   -765.9526
       3d   -531.1311  4s   -150.7094  4p   -102.8430
```

A level's depth is the highest filled level less its own energy:

| Site | Shell | Depth in r²SCAN (eV) | Depth in LAK (eV) |
| --- | --- | --- | --- |
| O1 | 1s | 516.750 | 517.382 |
| O2 | 1s | 516.665 | 517.333 |
| K1 | 2p | 283.350 | 286.445 |
| K2 | 2p | 284.289 | 287.360 |
| Sb1 | 3d | 528.602 | 534.217 |

Its holes are made in a supercell of 60 atoms, in which a hole's images lie at least 9.6 Å away. The electron leaves the cell, whose charge a uniform background cancels.

The charge's images are screened by the electrons' permittivity, which r²SCAN gives, for independent particles and at zero frequency, as:

```
  frequency dependent      REAL DIELECTRIC FUNCTION (independent particle, no local field effects) density-density
     E(ev)        X           Y           Z          XY          YZ          ZX
  --------------------------------------------------------------------------------------------------------------
    0.000000    3.303226    3.303226    3.303226    0.000000   -0.000000    0.000000
```

With it, Ewald's sum for a point charge in this supercell gives 0.645 eV, which the images have taken off the hole's energy and is added back.

A hole in O2's 1s shell, on a 2×2×2 mesh. The settings with the hole are below, and then the last cycles without it and with it.

```
ENCUT = 450
LREAL = Auto
NBANDS = 189
ISMEAR = 0
SIGMA = 0.03
METAGGA = R2SCAN
ICORELEVEL = 2
CLNT = 1
CLN = 1
CLL = 0
CLZ = 1
NELECT = 360.0

       N       E                     dE             d eps       ncg     rms          rms(c)
DAV:   7    -0.703793257149E+03   -0.26925E-03   -0.52777E-04  3512   0.625E-02    0.303E-02
DAV:   8    -0.703793210198E+03    0.46950E-04   -0.45476E-05  1920   0.354E-02
   1 F= -.70379321E+03 E0= -.70379321E+03  d E =-.296102E-20
the core state eigenenergies are
   1-  1s   -515.6556

       N       E                     dE             d eps       ncg     rms          rms(c)
DAV:  13    -0.833651525116E+03   -0.25995E-03   -0.87693E-04  3400   0.892E-02    0.760E-02
DAV:  14    -0.833651565774E+03   -0.40658E-04   -0.24659E-04  2616   0.652E-02
   1 F= -.83365157E+03 E0= -.83365157E+03  d E =-.201891E-20
```

VASP's list of core levels for the supercell without the hole has it at -515.6556 eV. So the hole adds (-833.652) − (-703.793) + (-515.656) + 0.645 = -644.869 eV to the level's depth.

A hole in K1's 2p shell, on a 2×2×2 mesh. The settings with the hole are below, and then the last cycles without it and with it.

```
ENCUT = 450
LREAL = Auto
NBANDS = 190
ISMEAR = 0
SIGMA = 0.03
NELECT = 362.0
METAGGA = R2SCAN
ICORELEVEL = 2
CLNT = 2
CLN = 2
CLL = 1
CLZ = 1

       N       E                     dE             d eps       ncg     rms          rms(c)
DAV:   7    -0.706412722078E+03   -0.13433E-03   -0.51750E-04  1416   0.682E-02    0.247E-02
DAV:   8    -0.706412750934E+03   -0.28856E-04   -0.49248E-05   960   0.354E-02
   1 F= -.70641275E+03 E0= -.70641275E+03  d E =-.219011E-11
the core state eigenenergies are
  37-  1s  -3550.5274  2s   -355.0827  2p   -282.0314

       N       E                     dE             d eps       ncg     rms          rms(c)
DAV:  20    -0.847664390885E+03    0.35305E-03   -0.55044E-04  1784   0.706E-02    0.926E-02
DAV:  21    -0.847664350008E+03    0.40877E-04   -0.55343E-05   944   0.266E-02
   1 F= -.84766435E+03 E0= -.84766435E+03  d E =-.522271E-28
```

VASP's list of core levels for the supercell without the hole has it at -282.0314 eV. So the hole adds (-847.664) − (-706.413) + (-282.031) + 0.645 = -422.638 eV to the level's depth.

A hole in K2's 2p shell, on a 2×2×2 mesh. The settings with the hole are below, and then the last cycles without it and with it.

```
ENCUT = 450
LREAL = Auto
NBANDS = 190
ISMEAR = 0
SIGMA = 0.03
NELECT = 362.0
METAGGA = R2SCAN
ICORELEVEL = 2
CLNT = 2
CLN = 2
CLL = 1
CLZ = 1

       N       E                     dE             d eps       ncg     rms          rms(c)
DAV:   6    -0.706339567791E+03    0.33544E-03   -0.14553E-03  2064   0.125E-01    0.905E-02
DAV:   7    -0.706339619170E+03   -0.51379E-04   -0.45623E-04  1360   0.722E-02
   1 F= -.70633962E+03 E0= -.70633962E+03  d E =-.507820E-27
the core state eigenenergies are
  37-  1s  -3551.5015  2s   -356.0203  2p   -282.9728

       N       E                     dE             d eps       ncg     rms          rms(c)
DAV:  18    -0.846528888926E+03   -0.70920E-04   -0.28174E-04  1344   0.593E-02    0.387E-02
DAV:  19    -0.846528891424E+03   -0.24975E-05   -0.56025E-05   944   0.281E-02
   1 F= -.84652889E+03 E0= -.84652889E+03  d E =-.129557E-15
```

VASP's list of core levels for the supercell without the hole has it at -282.9728 eV. So the hole adds (-846.529) − (-706.340) + (-282.973) + 0.645 = -422.517 eV to the level's depth.

A hole in Sb1's 3d shell, on a 2×2×2 mesh. The settings with the hole are below, and then the last cycles without it and with it.

```
ENCUT = 450
LREAL = Auto
NBANDS = 194
ISMEAR = 0
SIGMA = 0.03
NELECT = 370.0
METAGGA = R2SCAN
ICORELEVEL = 2
CLNT = 3
CLN = 3
CLL = 2
CLZ = 1

       N       E                     dE             d eps       ncg     rms          rms(c)
DAV:   8    -0.703674987992E+03    0.13195E-03   -0.39968E-05  1792   0.641E-02    0.169E-02
DAV:   9    -0.703674930041E+03    0.57951E-04   -0.35503E-05  1776   0.581E-02
   1 F= -.70367493E+03 E0= -.70367493E+03  d E =-.471835E-12
the core state eigenenergies are
  49-  1s -30412.9429  2s  -4648.2379  2p  -4178.5591  3s   -917.2359  3p   -762.9244
       3d   -527.5597  4s   -150.4307  4p   -102.6836

       N       E                     dE             d eps       ncg     rms          rms(c)
DAV:  13    -0.983026709636E+03   -0.24744E-04   -0.67159E-04  4520   0.985E-02    0.801E-02
DAV:  14    -0.983026688979E+03    0.20657E-04   -0.83986E-05  2064   0.309E-02
   1 F= -.98302669E+03 E0= -.98302669E+03  d E =-.556288E-25
```

VASP's list of core levels for the supercell without the hole has it at -527.5597 eV. So the hole adds (-983.027) − (-703.675) + (-527.560) + 0.645 = -806.267 eV to the level's depth.

| Site | Depth (eV) | Hole taken from | What it adds (eV) | Sum (eV) |
| --- | --- | --- | --- | --- |
| O1 | 516.750 | O2 | -644.869 | -128.120 |
| O2 | 516.665 | O2 | -644.869 | -128.204 |
| K1 | 283.350 | K1 | -422.638 | -139.288 |
| K2 | 284.289 | K2 | -422.517 | -138.229 |
| Sb1 | 528.602 | Sb1 | -806.267 | -277.665 |

### KSb5O13, a competing phase

Within 0.02 Å its space group is Cmcm, and its cell of 38 atoms has these vectors in Å, which fix x, y and z: a₁ = (3.2984, -4.4758, 0.0000); a₂ = (3.2984, 4.4758, 0.0000); a₃ = (0.0000, 0.0000, 16.8225). Each atom's number in VASP's tables for this cell (a supercell has its own), its site and its fractional coordinates are:

(This output is printed above, under “NMR shieldings of K2TlAgHg2Sb6O18, polymorph F1”.)

(This table is printed above, under “NMR shieldings of K2TlAgHg2Sb6O18, polymorph F1”.)

The ground state in r²SCAN, on a 5×5×2 mesh, where the highest filled level is at 3.4262 and the lowest empty one at 5.1668 eV. Its core levels, by atom, are:

```
       N       E                     dE             d eps       ncg     rms          rms(c)
DAV:   8    -0.490095326957E+03    0.89713E-06   -0.25041E-05  6512   0.930E-02
   1 F= -.49009533E+03 E0= -.49009533E+03  d E =-.282273E-14

the core state eigenenergies are
   1-  1s   -513.4795
   2-  1s   -513.4795
   3-  1s   -513.7658
   4-  1s   -513.7658
   5-  1s   -513.7658
   6-  1s   -513.7658
   7-  1s   -513.7570
   8-  1s   -513.7570
   9-  1s   -513.7570
  10-  1s   -513.7570
  11-  1s   -514.7247
  12-  1s   -514.7247
  13-  1s   -514.7247
  14-  1s   -514.7247
  15-  1s   -513.5579
  16-  1s   -513.5579
  17-  1s   -513.5579
  18-  1s   -513.5579
  19-  1s   -513.5579
  20-  1s   -513.5579
  21-  1s   -513.5579
  22-  1s   -513.5579
  23-  1s   -514.4857
  24-  1s   -514.4857
  25-  1s   -514.4857
  26-  1s   -514.4857
  27-  1s  -3548.0103  2s   -352.5380  2p   -279.4896
  28-  1s  -3548.0103  2s   -352.5380  2p   -279.4896
  29-  1s -30411.3698  2s  -4646.6556  2p  -4176.9779  3s   -915.6429  3p   -761.3314
       3d   -525.9676  4s   -148.8189  4p   -101.0693
  30-  1s -30411.3698  2s  -4646.6556  2p  -4176.9779  3s   -915.6429  3p   -761.3314
       3d   -525.9676  4s   -148.8189  4p   -101.0693
  31-  1s -30411.3698  2s  -4646.6556  2p  -4176.9779  3s   -915.6429  3p   -761.3314
       3d   -525.9676  4s   -148.8189  4p   -101.0693
  32-  1s -30411.3698  2s  -4646.6556  2p  -4176.9779  3s   -915.6429  3p   -761.3314
       3d   -525.9676  4s   -148.8189  4p   -101.0693
  33-  1s -30411.4587  2s  -4646.7582  2p  -4177.0792  3s   -915.7570  3p   -761.4455
       3d   -526.0808  4s   -148.9542  4p   -101.2079
  34-  1s -30411.4587  2s  -4646.7582  2p  -4177.0792  3s   -915.7570  3p   -761.4455
       3d   -526.0808  4s   -148.9542  4p   -101.2079
  35-  1s -30411.0208  2s  -4646.3068  2p  -4176.6285  3s   -915.3020  3p   -760.9904
       3d   -525.6257  4s   -148.4928  4p   -100.7449
  36-  1s -30411.0208  2s  -4646.3068  2p  -4176.6285  3s   -915.3020  3p   -760.9904
       3d   -525.6257  4s   -148.4928  4p   -100.7449
  37-  1s -30411.0208  2s  -4646.3068  2p  -4176.6285  3s   -915.3020  3p   -760.9904
       3d   -525.6257  4s   -148.4928  4p   -100.7449
  38-  1s -30411.0208  2s  -4646.3068  2p  -4176.6285  3s   -915.3020  3p   -760.9904
       3d   -525.6257  4s   -148.4928  4p   -100.7449
```

The ground state in LAK, on a 5×5×2 mesh, where the highest filled level is at 3.5750 and the lowest empty one at 5.5806 eV. Its core levels, by atom, are:

```
       N       E                     dE             d eps       ncg     rms          rms(c)
DAV:  15     0.102631596901E+03    0.17188E-05   -0.65235E-06  5112   0.525E-02
   1 F= 0.10263160E+03 E0= 0.10263160E+03  d E =-.171689E-23

the core state eigenenergies are
   1-  1s   -513.9542
   2-  1s   -513.9542
   3-  1s   -514.2548
   4-  1s   -514.2548
   5-  1s   -514.2548
   6-  1s   -514.2548
   7-  1s   -514.2301
   8-  1s   -514.2301
   9-  1s   -514.2301
  10-  1s   -514.2301
  11-  1s   -515.2358
  12-  1s   -515.2358
  13-  1s   -515.2358
  14-  1s   -515.2358
  15-  1s   -514.0402
  16-  1s   -514.0402
  17-  1s   -514.0402
  18-  1s   -514.0402
  19-  1s   -514.0402
  20-  1s   -514.0402
  21-  1s   -514.0402
  22-  1s   -514.0402
  23-  1s   -514.9891
  24-  1s   -514.9891
  25-  1s   -514.9891
  26-  1s   -514.9891
  27-  1s  -3553.9153  2s   -355.3960  2p   -282.3904
  28-  1s  -3553.9153  2s   -355.3960  2p   -282.3904
  29-  1s -30434.1137  2s  -4659.1785  2p  -4190.6287  3s   -920.4594  3p   -766.2704
       3d   -531.4499  4s   -151.0076  4p   -103.1385
  30-  1s -30434.1137  2s  -4659.1785  2p  -4190.6287  3s   -920.4594  3p   -766.2704
       3d   -531.4499  4s   -151.0076  4p   -103.1385
  31-  1s -30434.1137  2s  -4659.1785  2p  -4190.6287  3s   -920.4594  3p   -766.2704
       3d   -531.4499  4s   -151.0076  4p   -103.1385
  32-  1s -30434.1137  2s  -4659.1785  2p  -4190.6287  3s   -920.4594  3p   -766.2704
       3d   -531.4499  4s   -151.0076  4p   -103.1385
  33-  1s -30434.2059  2s  -4659.2848  2p  -4190.7337  3s   -920.5788  3p   -766.3897
       3d   -531.5682  4s   -151.1510  4p   -103.2859
  34-  1s -30434.2059  2s  -4659.2848  2p  -4190.7337  3s   -920.5788  3p   -766.3897
       3d   -531.5682  4s   -151.1510  4p   -103.2859
  35-  1s -30433.7382  2s  -4658.8026  2p  -4190.2524  3s   -920.0906  3p   -765.9015
       3d   -531.0803  4s   -150.6528  4p   -102.7850
  36-  1s -30433.7382  2s  -4658.8026  2p  -4190.2524  3s   -920.0906  3p   -765.9015
       3d   -531.0803  4s   -150.6528  4p   -102.7850
  37-  1s -30433.7382  2s  -4658.8026  2p  -4190.2524  3s   -920.0906  3p   -765.9015
       3d   -531.0803  4s   -150.6528  4p   -102.7850
  38-  1s -30433.7382  2s  -4658.8026  2p  -4190.2524  3s   -920.0906  3p   -765.9015
       3d   -531.0803  4s   -150.6528  4p   -102.7850
```

A level's depth is the highest filled level less its own energy:

| Site | Shell | Depth in r²SCAN (eV) | Depth in LAK (eV) |
| --- | --- | --- | --- |
| O1 | 1s | 516.906 | 517.529 |
| O2 | 1s | 517.192 | 517.830 |
| O3 | 1s | 517.183 | 517.805 |
| O4 | 1s | 518.151 | 518.811 |
| O5 | 1s | 516.984 | 517.615 |
| O6 | 1s | 517.912 | 518.564 |
| K1 | 2p | 282.916 | 285.965 |
| Sb1 | 3d | 529.394 | 535.025 |
| Sb2 | 3d | 529.507 | 535.143 |
| Sb3 | 3d | 529.052 | 534.655 |

Its holes are made in a supercell of 114 atoms, in which a hole's images lie at least 9.0 Å away. The electron leaves the cell, whose charge a uniform background cancels.

The charge's images are screened by the electrons' permittivity, which r²SCAN gives, for independent particles and at zero frequency, as:

```
  frequency dependent      REAL DIELECTRIC FUNCTION (independent particle, no local field effects) density-density
     E(ev)        X           Y           Z          XY          YZ          ZX
  --------------------------------------------------------------------------------------------------------------
    0.000000    3.710331    3.901427    3.848779    0.000000    0.000000    0.000000
```

With it, Ewald's sum for a point charge in this supercell gives 0.407 eV, which the images have taken off the hole's energy and is added back.

A hole in O1's 1s shell, on a 3×2×2 mesh. The settings with the hole are below, and then the last cycles without it and with it.

```
ENCUT = 450
LREAL = Auto
NBANDS = 348
ISMEAR = 0
SIGMA = 0.03
METAGGA = R2SCAN
ICORELEVEL = 2
CLNT = 1
CLN = 1
CLL = 0
CLZ = 1
NELECT = 660.0

       N       E                     dE             d eps       ncg     rms          rms(c)
DAV:   8    -0.145682106514E+04   -0.21694E-03   -0.32002E-03  5970   0.118E-01    0.645E-02
DAV:   9    -0.145682114575E+04   -0.80608E-04   -0.58253E-04  5210   0.495E-02
   1 F= -.14568211E+04 E0= -.14568211E+04  d E =-.314689E-15
the core state eigenenergies are
   1-  1s   -513.6513

       N       E                     dE             d eps       ncg     rms          rms(c)
DAV:  15    -0.158829889555E+04    0.17530E-03   -0.20485E-03  6310   0.924E-02    0.818E-02
DAV:  16    -0.158829888603E+04    0.95203E-05   -0.18777E-04  3670   0.532E-02
   1 F= -.15882989E+04 E0= -.15882989E+04  d E =-.303766E-23
```

VASP's list of core levels for the supercell without the hole has it at -513.6513 eV. So the hole adds (-1588.299) − (-1456.821) + (-513.651) + 0.407 = -644.722 eV to the level's depth.

A hole in O2's 1s shell, on a 3×2×2 mesh. The settings with the hole are below, and then the last cycles without it and with it.

```
ENCUT = 450
LREAL = Auto
NBANDS = 348
ISMEAR = 0
SIGMA = 0.03
METAGGA = R2SCAN
ICORELEVEL = 2
CLNT = 1
CLN = 1
CLL = 0
CLZ = 1
NELECT = 660.0

       N       E                     dE             d eps       ncg     rms          rms(c)
DAV:   8    -0.145682979337E+04   -0.20455E-03   -0.31661E-03  5940   0.118E-01    0.603E-02
DAV:   9    -0.145682985603E+04   -0.62666E-04   -0.62210E-04  5190   0.521E-02
   1 F= -.14568299E+04 E0= -.14568299E+04  d E =-.244882E-14
the core state eigenenergies are
   1-  1s   -513.9568

       N       E                     dE             d eps       ncg     rms          rms(c)
DAV:  15    -0.158815218019E+04    0.86284E-03   -0.33648E-03  7440   0.178E-01    0.870E-02
DAV:  16    -0.158815219547E+04   -0.15281E-04   -0.10367E-03  5750   0.775E-02
   1 F= -.15881522E+04 E0= -.15881522E+04  d E =-.884345E-13
```

VASP's list of core levels for the supercell without the hole has it at -513.9568 eV. So the hole adds (-1588.152) − (-1456.830) + (-513.957) + 0.407 = -644.872 eV to the level's depth.

A hole in O3's 1s shell, on a 3×2×2 mesh. The settings with the hole are below, and then the last cycles without it and with it.

```
ENCUT = 450
LREAL = Auto
NBANDS = 348
ISMEAR = 0
SIGMA = 0.03
METAGGA = R2SCAN
ICORELEVEL = 2
CLNT = 1
CLN = 1
CLL = 0
CLZ = 1
NELECT = 660.0

       N       E                     dE             d eps       ncg     rms          rms(c)
DAV:   8    -0.145683824131E+04   -0.28304E-03   -0.31692E-03  5940   0.114E-01    0.632E-02
DAV:   9    -0.145683829255E+04   -0.51238E-04   -0.46182E-04  4480   0.491E-02
   1 F= -.14568383E+04 E0= -.14568383E+04  d E =-.279356E-16
the core state eigenenergies are
   1-  1s   -513.9568

       N       E                     dE             d eps       ncg     rms          rms(c)
DAV:  19    -0.158816796246E+04    0.11420E-03   -0.49899E-04  4970   0.822E-02    0.450E-02
DAV:  20    -0.158816794730E+04    0.15153E-04   -0.30016E-04  4210   0.482E-02
   1 F= -.15881679E+04 E0= -.15881679E+04  d E =-.676194E-12
```

VASP's list of core levels for the supercell without the hole has it at -513.9568 eV. So the hole adds (-1588.168) − (-1456.838) + (-513.957) + 0.407 = -644.880 eV to the level's depth.

A hole in O4's 1s shell, on a 3×2×2 mesh. The settings with the hole are below, and then the last cycles without it and with it.

```
ENCUT = 450
LREAL = Auto
NBANDS = 348
ISMEAR = 0
SIGMA = 0.03
METAGGA = R2SCAN
ICORELEVEL = 2
CLNT = 1
CLN = 1
CLL = 0
CLZ = 1
NELECT = 660.0

       N       E                     dE             d eps       ncg     rms          rms(c)
DAV:   8    -0.145681608539E+04   -0.32221E-03   -0.36685E-03  5960   0.113E-01    0.617E-02
DAV:   9    -0.145681613473E+04   -0.49332E-04   -0.24541E-04  3400   0.370E-02
   1 F= -.14568161E+04 E0= -.14568161E+04  d E =-.274747E-17
the core state eigenenergies are
   1-  1s   -514.9246

       N       E                     dE             d eps       ncg     rms          rms(c)
DAV:  17    -0.158727119179E+04   -0.20765E-03   -0.26158E-03  5890   0.102E-01    0.111E-01
DAV:  18    -0.158727120284E+04   -0.11046E-04   -0.10200E-04  3350   0.228E-02
   1 F= -.15872712E+04 E0= -.15872712E+04  d E =-.111899E-15
```

VASP's list of core levels for the supercell without the hole has it at -514.9246 eV. So the hole adds (-1587.271) − (-1456.816) + (-514.925) + 0.407 = -644.973 eV to the level's depth.

A hole in K1's 2p shell, on a 3×2×2 mesh. The settings with the hole are below, and then the last cycles without it and with it.

```
ENCUT = 450
LREAL = Auto
NBANDS = 349
ISMEAR = 0
SIGMA = 0.03
NELECT = 662.0
METAGGA = R2SCAN
ICORELEVEL = 2
CLNT = 2
CLN = 2
CLL = 1
CLZ = 1

       N       E                     dE             d eps       ncg     rms          rms(c)
DAV:   8    -0.145940050538E+04   -0.86694E-05   -0.15863E-03  7040   0.106E-01    0.467E-02
DAV:   9    -0.145940058593E+04   -0.80544E-04   -0.37356E-04  4122   0.426E-02
   1 F= -.14594006E+04 E0= -.14594006E+04  d E =-.989616E-12
the core state eigenenergies are
  79-  1s  -3547.9264  2s   -352.4616  2p   -279.4124

       N       E                     dE             d eps       ncg     rms          rms(c)
DAV:  19    -0.160293897836E+04   -0.11346E-03   -0.17071E-03  6106   0.111E-01    0.331E-01
DAV:  20    -0.160293890806E+04    0.70300E-04   -0.22466E-04  3458   0.484E-02
   1 F= -.16029389E+04 E0= -.16029389E+04  d E =-.181994E-20
```

VASP's list of core levels for the supercell without the hole has it at -279.4124 eV. So the hole adds (-1602.939) − (-1459.401) + (-279.412) + 0.407 = -422.544 eV to the level's depth.

A hole in Sb2's 3d shell, on a 3×2×2 mesh. The settings with the hole are below, and then the last cycles without it and with it.

```
ENCUT = 450
LREAL = Auto
NBANDS = 353
ISMEAR = 0
SIGMA = 0.03
NELECT = 670.0
METAGGA = R2SCAN
ICORELEVEL = 2
CLNT = 3
CLN = 3
CLL = 2
CLZ = 1

       N       E                     dE             d eps       ncg     rms          rms(c)
DAV:   8    -0.145672393808E+04    0.27349E-03   -0.35087E-03  9048   0.148E-01    0.437E-02
DAV:   9    -0.145672404249E+04   -0.10441E-03   -0.54258E-04  5120   0.509E-02
   1 F= -.14567240E+04 E0= -.14567240E+04  d E =-.499739E-23
the core state eigenenergies are
  85-  1s -30411.5802  2s  -4646.8808  2p  -4177.2016  3s   -915.8817  3p   -761.5702
       3d   -526.2054  4s   -149.0823  4p   -101.3364

       N       E                     dE             d eps       ncg     rms          rms(c)
DAV:  16    -0.173725768985E+04   -0.77880E-04   -0.15378E-03  7648   0.110E-01    0.700E-02
DAV:  17    -0.173725766123E+04    0.28610E-04   -0.24433E-04  4280   0.450E-02
   1 F= -.17372577E+04 E0= -.17372577E+04  d E =-.135585E-12
```

VASP's list of core levels for the supercell without the hole has it at -526.2054 eV. So the hole adds (-1737.258) − (-1456.724) + (-526.205) + 0.407 = -806.332 eV to the level's depth.

A hole in Sb3's 3d shell, on a 3×2×2 mesh. The settings with the hole are below, and then the last cycles without it and with it.

```
ENCUT = 450
LREAL = Auto
NBANDS = 353
ISMEAR = 0
SIGMA = 0.03
NELECT = 670.0
METAGGA = R2SCAN
ICORELEVEL = 2
CLNT = 3
CLN = 3
CLL = 2
CLZ = 1

       N       E                     dE             d eps       ncg     rms          rms(c)
DAV:   8    -0.145673178741E+04    0.23112E-03   -0.30587E-03  9400   0.146E-01    0.466E-02
DAV:   9    -0.145673182303E+04   -0.35613E-04   -0.39584E-04  4384   0.427E-02
   1 F= -.14567318E+04 E0= -.14567318E+04  d E =-.141731E-19
the core state eigenenergies are
  85-  1s -30411.1295  2s  -4646.4166  2p  -4176.7381  3s   -915.4143  3p   -761.1027
       3d   -525.7377  4s   -148.6091  4p   -100.8616

       N       E                     dE             d eps       ncg     rms          rms(c)
DAV:  18    -0.173775115899E+04   -0.19527E-03   -0.25516E-03  8344   0.120E-01    0.104E-01
DAV:  19    -0.173775107653E+04    0.82461E-04   -0.98908E-05  3264   0.544E-02
   1 F= -.17377511E+04 E0= -.17377511E+04  d E =-.530591E-22
```

VASP's list of core levels for the supercell without the hole has it at -525.7377 eV. So the hole adds (-1737.751) − (-1456.732) + (-525.738) + 0.407 = -806.350 eV to the level's depth.

| Site | Depth (eV) | Hole taken from | What it adds (eV) | Sum (eV) |
| --- | --- | --- | --- | --- |
| O1 | 516.906 | O1 | -644.722 | -127.816 |
| O2 | 517.192 | O2 | -644.872 | -127.680 |
| O3 | 517.183 | O3 | -644.880 | -127.696 |
| O4 | 518.151 | O4 | -644.973 | -126.822 |
| O5 | 516.984 | O1 | -644.722 | -127.738 |
| O6 | 517.912 | O4 | -644.973 | -127.061 |
| K1 | 282.916 | K1 | -422.544 | -139.628 |
| Sb1 | 529.394 | Sb2 | -806.332 | -276.938 |
| Sb2 | 529.507 | Sb2 | -806.332 | -276.825 |
| Sb3 | 529.052 | Sb3 | -806.350 | -277.298 |

### TlSbO3, a competing phase

Within 0.02 Å its space group is R-3, and its cell of 10 atoms has these vectors in Å, which fix x, y and z: a₁ = (-2.6648, 4.6155, 0.0000); a₂ = (2.6648, 4.6155, 0.0000); a₃ = (-2.6648, -1.5385, -7.0420). Each atom's number in VASP's tables for this cell (a supercell has its own), its site and its fractional coordinates are:

(This output is printed above, under “NMR shieldings of K2TlAgHg2Sb6O18, polymorph F1”.)

(This table is printed above, under “NMR shieldings of K2TlAgHg2Sb6O18, polymorph F1”.)

The ground state in r²SCAN, on a 5×6×4 mesh, where the highest filled level is at 2.2014 and the lowest empty one at 5.0116 eV. Its core levels, by atom, are:

```
       N       E                     dE             d eps       ncg     rms          rms(c)
DAV:   8    -0.207631169404E+03    0.50471E-06   -0.18698E-05 10224   0.561E-02
   1 F= -.20763117E+03 E0= -.20763117E+03  d E =-.303919E-44

the core state eigenenergies are
   1-  1s   -515.8818
   2-  1s   -515.8818
   3-  1s   -515.8818
   4-  1s   -515.8809
   5-  1s   -515.8809
   6-  1s   -515.8809
   7-  1s -30412.8999  2s  -4648.2055  2p  -4178.5260  3s   -917.2075  3p   -762.8960
       3d   -527.5312  4s   -150.4098  4p   -102.6644
   8-  1s -30412.9000  2s  -4648.2055  2p  -4178.5260  3s   -917.2075  3p   -762.8960
       3d   -527.5313  4s   -150.4098  4p   -102.6645
   9-  1s -85807.2336  2s -15315.5436  2p -13179.4652  3s  -3670.5551  3p  -3054.1366
       3d  -2417.6258  4s   -825.7435  4p   -622.6200  4d   -384.3535  4f   -120.5840
       5p    -74.2288
  10-  1s -85807.2342  2s -15315.5441  2p -13179.4658  3s  -3670.5556  3p  -3054.1371
       3d  -2417.6263  4s   -825.7441  4p   -622.6205  4d   -384.3540  4f   -120.5846
       5p    -74.2294
```

The ground state in LAK, on a 5×6×4 mesh, where the highest filled level is at 2.3629 and the lowest empty one at 5.3611 eV. Its core levels, by atom, are:

```
       N       E                     dE             d eps       ncg     rms          rms(c)
DAV:  13     0.125945597152E+03   -0.14054E-05   -0.46675E-07  5176   0.265E-02
   1 F= 0.12594560E+03 E0= 0.12594560E+03  d E =-.147276E-12

the core state eigenenergies are
   1-  1s   -516.3665
   2-  1s   -516.3654
   3-  1s   -516.3660
   4-  1s   -516.3656
   5-  1s   -516.3652
   6-  1s   -516.3646
   7-  1s -30435.6198  2s  -4660.7065  2p  -4192.1548  3s   -922.0073  3p   -767.8182
       3d   -532.9962  4s   -152.5906  4p   -104.7269
   8-  1s -30435.6198  2s  -4660.7065  2p  -4192.1548  3s   -922.0073  3p   -767.8182
       3d   -532.9962  4s   -152.5906  4p   -104.7269
   9-  1s -85841.9505  2s -15337.6474  2p -13203.8985  3s  -3680.4829  3p  -3064.6735
       3d  -2429.4923  4s   -830.4023  4p   -627.2179  4d   -389.0232  4f   -124.6996
       5p    -75.5578
  10-  1s -85841.9510  2s -15337.6479  2p -13203.8990  3s  -3680.4834  3p  -3064.6741
       3d  -2429.4928  4s   -830.4029  4p   -627.2184  4d   -389.0238  4f   -124.7002
       5p    -75.5584
```

A level's depth is the highest filled level less its own energy:

| Site | Shell | Depth in r²SCAN (eV) | Depth in LAK (eV) |
| --- | --- | --- | --- |
| O1 | 1s | 518.083 | 518.728 |
| Sb1 | 3d | 529.733 | 535.359 |
| Tl1 | 4f | 122.786 | 127.063 |

Its holes are made in a supercell of 40 atoms, in which a hole's images lie at least 9.4 Å away. The electron leaves the cell, whose charge a uniform background cancels.

The charge's images are screened by the electrons' permittivity, which r²SCAN gives, for independent particles and at zero frequency, as:

```
  frequency dependent      REAL DIELECTRIC FUNCTION (independent particle, no local field effects) density-density
     E(ev)        X           Y           Z          XY          YZ          ZX
  --------------------------------------------------------------------------------------------------------------
    0.000000    4.242955    4.242955    4.092154    0.000025   -0.000000    0.000000
```

With it, Ewald's sum for a point charge in this supercell gives 0.558 eV, which the images have taken off the hole's energy and is added back.

A hole in O1's 1s shell, on a 2×2×2 mesh. The settings with the hole are below, and then the last cycles without it and with it.

```
ENCUT = 450
LREAL = Auto
NBANDS = 112
ISMEAR = 0
SIGMA = 0.03
METAGGA = R2SCAN
ICORELEVEL = 2
CLNT = 1
CLN = 1
CLL = 0
CLZ = 1
NELECT = 208.0

       N       E                     dE             d eps       ncg     rms          rms(c)
DAV:   7    -0.832677445681E+03   -0.46633E-04   -0.39176E-04  2368   0.886E-02    0.279E-02
DAV:   8    -0.832677426954E+03    0.18726E-04   -0.47367E-05  1088   0.644E-02
   1 F= -.83267743E+03 E0= -.83267743E+03  d E =-.400717E-14
the core state eigenenergies are
   1-  1s   -515.2475

       N       E                     dE             d eps       ncg     rms          rms(c)
DAV:  13    -0.963150375737E+03    0.36895E-04   -0.60913E-04  1896   0.114E-01    0.703E-02
DAV:  14    -0.963150366106E+03    0.96310E-05   -0.21339E-04  1712   0.553E-02
   1 F= -.96315037E+03 E0= -.96315037E+03  d E =-.464307E-23
```

VASP's list of core levels for the supercell without the hole has it at -515.2475 eV. So the hole adds (-963.150) − (-832.677) + (-515.247) + 0.558 = -645.162 eV to the level's depth.

A hole in Sb1's 3d shell, on a 2×2×2 mesh. The settings with the hole are below, and then the last cycles without it and with it.

```
ENCUT = 450
LREAL = Auto
NBANDS = 117
ISMEAR = 0
SIGMA = 0.03
NELECT = 218.0
METAGGA = R2SCAN
ICORELEVEL = 2
CLNT = 2
CLN = 3
CLL = 2
CLZ = 1

       N       E                     dE             d eps       ncg     rms          rms(c)
DAV:   6    -0.832560998577E+03    0.49283E-03   -0.50521E-03  1560   0.410E-01    0.464E-02
DAV:   7    -0.832561007405E+03   -0.88276E-05   -0.33336E-04  1168   0.702E-02
   1 F= -.83256101E+03 E0= -.83256101E+03  d E =-.120166E-13
the core state eigenenergies are
  25-  1s -30412.2552  2s  -4647.5618  2p  -4177.8821  3s   -916.5659  3p   -762.2544
       3d   -526.8895  4s   -149.7716  4p   -102.0265

       N       E                     dE             d eps       ncg     rms          rms(c)
DAV:  13    -0.111269168828E+04    0.42151E-04   -0.87957E-05   784   0.250E-01    0.139E-02
DAV:  14    -0.111269166748E+04    0.20797E-04   -0.49999E-05   632   0.874E-02
   1 F= -.11126917E+04 E0= -.11126917E+04  d E =-.611085E-15
```

VASP's list of core levels for the supercell without the hole has it at -526.8895 eV. So the hole adds (-1112.692) − (-832.561) + (-526.889) + 0.558 = -806.462 eV to the level's depth.

A hole in Tl1's 4f shell, on a 2×2×2 mesh. The settings with the hole are below, and then the last cycles without it and with it.

```
ENCUT = 450
LREAL = Auto
NBANDS = 118
ISMEAR = 0
SIGMA = 0.03
NELECT = 220.0
METAGGA = R2SCAN
ICORELEVEL = 2
CLNT = 3
CLN = 4
CLL = 3
CLZ = 1

       N       E                     dE             d eps       ncg     rms          rms(c)
DAV:   6    -0.832491275117E+03    0.49015E-04   -0.11282E-03  1280   0.116E-01    0.407E-02
DAV:   7    -0.832491302879E+03   -0.27762E-04   -0.98459E-05   712   0.438E-02
   1 F= -.83249130E+03 E0= -.83249130E+03  d E =-.895349E-96
the core state eigenenergies are
  33-  1s -85806.5609  2s -15314.8735  2p -13178.7949  3s  -3669.8887  3p  -3053.4702
       3d  -2416.9589  4s   -825.0827  4p   -621.9597  4d   -383.6937  4f   -119.9247
       5p    -73.5769

       N       E                     dE             d eps       ncg     rms          rms(c)
DAV:  12    -0.108094931201E+04   -0.49823E-04   -0.25854E-04  1040   0.649E-02    0.268E-02
DAV:  13    -0.108094934509E+04   -0.33077E-04   -0.11407E-04   712   0.742E-02
   1 F= -.10809493E+04 E0= -.10809493E+04  d E =-.604324E-62
```

VASP's list of core levels for the supercell without the hole has it at -119.9247 eV. So the hole adds (-1080.949) − (-832.491) + (-119.925) + 0.558 = -367.824 eV to the level's depth.

| Site | Depth (eV) | Hole taken from | What it adds (eV) | Sum (eV) |
| --- | --- | --- | --- | --- |
| O1 | 518.083 | O1 | -645.162 | -127.079 |
| Sb1 | 529.733 | Sb1 | -806.462 | -276.729 |
| Tl1 | 122.786 | Tl1 | -367.824 | -245.039 |

### Ag7Hg3, a competing phase

Within 0.02 Å its space group is C2/m, and its cell of 10 atoms has these vectors in Å, which fix x, y and z: a₁ = (0.0000, 4.2093, 0.0000); a₂ = (-1.2239, 0.0000, 5.7441); a₃ = (7.5127, -2.1047, -0.0290). Each atom's number in VASP's tables for this cell (a supercell has its own), its site and its fractional coordinates are:

(This output is printed above, under “Field gradients at the nuclei of K2TlAgHg2Sb6O18, polymorph F1”.)

(This table is printed above, under “Field gradients at the nuclei of K2TlAgHg2Sb6O18, polymorph F1”.)

The ground state in r²SCAN, on a 8×6×5 mesh, where the Fermi level is at 7.5237 eV. Its core levels, by atom, are:

```
       N       E                     dE             d eps       ncg     rms          rms(c)
DAV:   9    -0.282348623331E+03   -0.87002E-06   -0.11956E-06 16176   0.124E-02
   1 F= -.28234862E+03 E0= -.28234239E+03  d E =-.124589E-01

the core state eigenenergies are
   1-  1s -25425.2261  2s  -3758.7201  2p  -3376.3878  3s   -691.4288  3p   -564.5974
       3d   -364.5421
   2-  1s -25425.2662  2s  -3758.7577  2p  -3376.4255  3s   -691.4671  3p   -564.6356
       3d   -364.5802
   3-  1s -25425.2662  2s  -3758.7577  2p  -3376.4255  3s   -691.4671  3p   -564.6356
       3d   -364.5802
   4-  1s -25425.2352  2s  -3758.7258  2p  -3376.3937  3s   -691.4350  3p   -564.6036
       3d   -364.5481
   5-  1s -25425.2352  2s  -3758.7258  2p  -3376.3937  3s   -691.4350  3p   -564.6036
       3d   -364.5481
   6-  1s -25425.2264  2s  -3758.7192  2p  -3376.3870  3s   -691.4271  3p   -564.5957
       3d   -364.5404
   7-  1s -25425.2264  2s  -3758.7192  2p  -3376.3870  3s   -691.4271  3p   -564.5957
       3d   -364.5404
   8-  1s -83353.6373  2s -14808.8115  2p -12776.6651  3s  -3527.4430  3p  -2938.7192
       3d  -2321.3391  4s   -780.5579  4p   -586.4922  4d   -356.0147  4f   -100.2991
   9-  1s -83353.6591  2s -14808.8332  2p -12776.6868  3s  -3527.4652  3p  -2938.7414
       3d  -2321.3612  4s   -780.5813  4p   -586.5157  4d   -356.0383  4f   -100.3228
  10-  1s -83353.6591  2s -14808.8332  2p -12776.6868  3s  -3527.4652  3p  -2938.7414
       3d  -2321.3612  4s   -780.5813  4p   -586.5157  4d   -356.0383  4f   -100.3228
```

The ground state in LAK, on a 8×6×5 mesh, where the Fermi level is at 8.0675 eV. Its core levels, by atom, are:

```
       N       E                     dE             d eps       ncg     rms          rms(c)
DAV:  10     0.381192120244E+03    0.12218E-06   -0.11065E-06 16040   0.115E-02
   1 F= 0.38119212E+03 E0= 0.38119834E+03  d E =-.124398E-01

the core state eigenenergies are
   1-  1s -25446.1566  2s  -3770.0228  2p  -3388.7457  3s   -695.7524  3p   -568.9345
       3d   -369.1302
   2-  1s -25446.1979  2s  -3770.0614  2p  -3388.7844  3s   -695.7910  3p   -568.9732
       3d   -369.1687
   3-  1s -25446.1979  2s  -3770.0614  2p  -3388.7844  3s   -695.7910  3p   -568.9732
       3d   -369.1687
   4-  1s -25446.1661  2s  -3770.0290  2p  -3388.7521  3s   -695.7586  3p   -568.9408
       3d   -369.1363
   5-  1s -25446.1661  2s  -3770.0290  2p  -3388.7521  3s   -695.7586  3p   -568.9408
       3d   -369.1363
   6-  1s -25446.1604  2s  -3770.0255  2p  -3388.7486  3s   -695.7541  3p   -568.9363
       3d   -369.1320
   7-  1s -25446.1604  2s  -3770.0255  2p  -3388.7486  3s   -695.7541  3p   -568.9363
       3d   -369.1320
   8-  1s -83388.0324  2s -14830.4852  2p -12800.5274  3s  -3537.0283  3p  -2948.8913
       3d  -2332.8736  4s   -784.9508  4p   -590.8258  4d   -360.4138  4f   -104.1034
   9-  1s -83388.0491  2s -14830.5014  2p -12800.5437  3s  -3537.0452  3p  -2948.9083
       3d  -2332.8903  4s   -784.9689  4p   -590.8441  4d   -360.4321  4f   -104.1219
  10-  1s -83388.0491  2s -14830.5014  2p -12800.5437  3s  -3537.0452  3p  -2948.9083
       3d  -2332.8903  4s   -784.9689  4p   -590.8441  4d   -360.4321  4f   -104.1219
```

A level's depth is the Fermi level less its own energy:

| Site | Shell | Depth in r²SCAN (eV) | Depth in LAK (eV) |
| --- | --- | --- | --- |
| Ag1 | 3d | 372.066 | 377.198 |
| Ag2 | 3d | 372.104 | 377.236 |
| Ag3 | 3d | 372.072 | 377.204 |
| Ag4 | 3d | 372.064 | 377.199 |
| Hg1 | 4f | 107.823 | 112.171 |
| Hg2 | 4f | 107.846 | 112.189 |

Its holes are made in a supercell of 40 atoms, in which a hole's images lie at least 8.8 Å away. It has no gap, so the electron stays in the cell, at the Fermi level.

A hole in Ag1's 3d shell, on a 4×4×4 mesh. The settings with the hole are below, and then the last cycles without it and with it.

```
ENCUT = 450
LREAL = Auto
NBANDS = 248
ISMEAR = 0
SIGMA = 0.1
NELECT = 461.0
METAGGA = R2SCAN
ICORELEVEL = 2
CLNT = 1
CLN = 3
CLL = 2
CLZ = 1

       N       E                     dE             d eps       ncg     rms          rms(c)
DAV:   7    -0.118694235653E+04   -0.12741E-03   -0.13468E-03 24744   0.921E-02    0.543E-02
DAV:   8    -0.118694234872E+04    0.78034E-05   -0.12657E-05  9728   0.444E-02
   1 F= -.11869423E+04 E0= -.11869088E+04  d E =-.671148E-01
the core state eigenenergies are
   1-  1s -25425.5788  2s  -3759.1049  2p  -3376.7677  3s   -691.8717  3p   -565.0402
       3d   -364.9804

       N       E                     dE             d eps       ncg     rms          rms(c)
DAV:  10    -0.160973723599E+04   -0.79536E-04   -0.34615E-04 14648   0.119E-01    0.530E-02
DAV:  11    -0.160973726577E+04   -0.29779E-04   -0.16053E-04 15264   0.441E-02
   1 F= -.16097373E+04 E0= -.16097078E+04  d E =-.590251E-01
```

VASP's list of core levels for the supercell without the hole has it at -364.9804 eV, and that run has its Fermi level at 7.0028 eV. So the hole adds (-1609.708) − (-1186.909) + (-364.980) − (7.003) = -794.782 eV to the level's depth.

A hole in Ag2's 3d shell, on a 4×4×4 mesh. The settings with the hole are below, and then the last cycles without it and with it.

```
ENCUT = 450
LREAL = Auto
NBANDS = 248
ISMEAR = 0
SIGMA = 0.1
NELECT = 461.0
METAGGA = R2SCAN
ICORELEVEL = 2
CLNT = 1
CLN = 3
CLL = 2
CLZ = 1

       N       E                     dE             d eps       ncg     rms          rms(c)
DAV:   7    -0.118694230223E+04   -0.13233E-03   -0.14149E-03 24616   0.137E-01    0.540E-02
DAV:   8    -0.118694229705E+04    0.51827E-05   -0.34387E-05  9816   0.512E-02
   1 F= -.11869423E+04 E0= -.11869087E+04  d E =-.671067E-01
the core state eigenenergies are
   1-  1s -25425.6041  2s  -3759.1285  2p  -3376.7914  3s   -691.8952  3p   -565.0637
       3d   -365.0039

       N       E                     dE             d eps       ncg     rms          rms(c)
DAV:  10    -0.160972530419E+04   -0.72213E-04   -0.31322E-04 13624   0.114E-01    0.509E-02
DAV:  11    -0.160972533512E+04   -0.30934E-04   -0.16291E-04 14664   0.461E-02
   1 F= -.16097253E+04 E0= -.16096959E+04  d E =-.587867E-01
```

VASP's list of core levels for the supercell without the hole has it at -365.0039 eV, and that run has its Fermi level at 7.0028 eV. So the hole adds (-1609.696) − (-1186.909) + (-365.004) − (7.003) = -794.794 eV to the level's depth.

A hole in Hg1's 4f shell, on a 4×4×4 mesh. The settings with the hole are below, and then the last cycles without it and with it.

```
ENCUT = 450
LREAL = Auto
NBANDS = 248
ISMEAR = 0
SIGMA = 0.1
NELECT = 461.0
METAGGA = R2SCAN
ICORELEVEL = 2
CLNT = 2
CLN = 4
CLL = 3
CLZ = 1

       N       E                     dE             d eps       ncg     rms          rms(c)
DAV:   5    -0.118900795191E+04    0.15387E-03   -0.31283E-03 18592   0.286E-01    0.166E-01
DAV:   6    -0.118900795296E+04   -0.10519E-05   -0.24490E-04 17968   0.563E-02
   1 F= -.11890080E+04 E0= -.11889744E+04  d E =-.671620E-01
the core state eigenenergies are
  29-  1s -83353.9162  2s -14809.1021  2p -12776.9546  3s  -3527.7506  3p  -2939.0270
       3d  -2321.6449  4s   -780.8900  4p   -586.8268  4d   -356.3515  4f   -100.6383

       N       E                     dE             d eps       ncg     rms          rms(c)
DAV:  14    -0.158440930148E+04    0.18565E-04   -0.58385E-04 20832   0.736E-02    0.198E-01
DAV:  15    -0.158440930912E+04   -0.76440E-05   -0.14644E-04 13512   0.336E-02
   1 F= -.15844093E+04 E0= -.15843797E+04  d E =-.592091E-01
```

VASP's list of core levels for the supercell without the hole has it at -100.6383 eV, and that run has its Fermi level at 7.1363 eV. So the hole adds (-1584.380) − (-1188.974) + (-100.638) − (7.136) = -503.180 eV to the level's depth.

A hole in Hg2's 4f shell, on a 4×4×4 mesh. The settings with the hole are below, and then the last cycles without it and with it.

```
ENCUT = 450
LREAL = Auto
NBANDS = 248
ISMEAR = 0
SIGMA = 0.1
NELECT = 461.0
METAGGA = R2SCAN
ICORELEVEL = 2
CLNT = 2
CLN = 4
CLL = 3
CLZ = 1

       N       E                     dE             d eps       ncg     rms          rms(c)
DAV:   5    -0.118900635958E+04    0.13686E-03   -0.27643E-03 18560   0.253E-01    0.144E-01
DAV:   6    -0.118900635130E+04    0.82789E-05   -0.18031E-04 14816   0.646E-02
   1 F= -.11890064E+04 E0= -.11889728E+04  d E =-.671688E-01
the core state eigenenergies are
  29-  1s -83353.9178  2s -14809.1043  2p -12776.9568  3s  -3527.7540  3p  -2939.0305
       3d  -2321.6482  4s   -780.8957  4p   -586.8328  4d   -356.3577  4f   -100.6449

       N       E                     dE             d eps       ncg     rms          rms(c)
DAV:  15    -0.158439414748E+04   -0.74360E-04   -0.16284E-04 13352   0.368E-02    0.266E-01
DAV:  16    -0.158439411009E+04    0.37388E-04   -0.15062E-04 12808   0.496E-02
   1 F= -.15843941E+04 E0= -.15843650E+04  d E =-.582702E-01
```

VASP's list of core levels for the supercell without the hole has it at -100.6449 eV, and that run has its Fermi level at 7.1364 eV. So the hole adds (-1584.365) − (-1188.973) + (-100.645) − (7.136) = -503.174 eV to the level's depth.

| Site | Depth (eV) | Hole taken from | What it adds (eV) | Sum (eV) |
| --- | --- | --- | --- | --- |
| Ag1 | 372.066 | Ag1 | -794.782 | -422.716 |
| Ag2 | 372.104 | Ag2 | -794.794 | -422.690 |
| Ag3 | 372.072 | Ag2 | -794.794 | -422.722 |
| Ag4 | 372.064 | Ag1 | -794.782 | -422.718 |
| Hg1 | 107.823 | Hg1 | -503.180 | -395.357 |
| Hg2 | 107.846 | Hg2 | -503.174 | -395.327 |

### Ag5Hg3, a competing phase

Within 0.02 Å its space group is Cmmm, and its cell of 8 atoms has these vectors in Å, which fix x, y and z: a₁ = (0.0000, 0.0000, 4.2521); a₂ = (4.1699, -4.1760, 0.0000); a₃ = (4.1699, 4.1760, 0.0000). Each atom's number in VASP's tables for this cell (a supercell has its own), its site and its fractional coordinates are:

```
  1 Ag1   0.50000 0.00000 0.00000
  2 Ag2   0.50000 0.50000 0.00000
  3 Ag2   0.50000 0.00000 0.50000
  4 Ag3   0.00000 0.25153 0.25153
  5 Ag3   0.00000 0.74847 0.74847
  6 Hg1   0.50000 0.50000 0.50000
  7 Hg2   0.00000 0.24024 0.75976
  8 Hg2   0.00000 0.75976 0.24024
```

(This table is printed above, under “Field gradients at the nuclei of K2TlAgHg2Sb6O18, polymorph F1”.)

The ground state in r²SCAN, on a 8×6×6 mesh, where the Fermi level is at 7.5295 eV. Its core levels, by atom, are:

```
       N       E                     dE             d eps       ncg     rms          rms(c)
DAV:   9    -0.243737661271E+03   -0.15907E-05   -0.11430E-06  6760   0.111E-02
   1 F= -.24373766E+03 E0= -.24373246E+03  d E =-.104038E-01

the core state eigenenergies are
   1-  1s -25425.2435  2s  -3758.7334  2p  -3376.4014  3s   -691.4415  3p   -564.6101
       3d   -364.5547
   2-  1s -25425.2597  2s  -3758.7462  2p  -3376.4142  3s   -691.4562  3p   -564.6247
       3d   -364.5689
   3-  1s -25425.2597  2s  -3758.7462  2p  -3376.4142  3s   -691.4562  3p   -564.6247
       3d   -364.5689
   4-  1s -25425.2641  2s  -3758.7520  2p  -3376.4200  3s   -691.4622  3p   -564.6307
       3d   -364.5750
   5-  1s -25425.2641  2s  -3758.7520  2p  -3376.4200  3s   -691.4622  3p   -564.6307
       3d   -364.5750
   6-  1s -83353.6792  2s -14808.8517  2p -12776.7053  3s  -3527.4840  3p  -2938.7602
       3d  -2321.3798  4s   -780.6005  4p   -586.5349  4d   -356.0575  4f   -100.3421
   7-  1s -83353.6723  2s -14808.8451  2p -12776.6987  3s  -3527.4768  3p  -2938.7529
       3d  -2321.3727  4s   -780.5923  4p   -586.5266  4d   -356.0491  4f   -100.3336
   8-  1s -83353.6723  2s -14808.8451  2p -12776.6987  3s  -3527.4768  3p  -2938.7529
       3d  -2321.3727  4s   -780.5923  4p   -586.5266  4d   -356.0491  4f   -100.3336
```

The ground state in LAK, on a 8×6×6 mesh, where the Fermi level is at 8.0757 eV. Its core levels, by atom, are:

```
       N       E                     dE             d eps       ncg     rms          rms(c)
DAV:  10     0.322589978046E+03   -0.13195E-05   -0.77720E-07  6738   0.112E-02
   1 F= 0.32258998E+03 E0= 0.32259584E+03  d E =-.117332E-01

the core state eigenenergies are
   1-  1s -25446.1850  2s  -3770.0473  2p  -3388.7704  3s   -695.7755  3p   -568.9576
       3d   -369.1532
   2-  1s -25446.1952  2s  -3770.0539  2p  -3388.7770  3s   -695.7835  3p   -568.9657
       3d   -369.1611
   3-  1s -25446.1952  2s  -3770.0539  2p  -3388.7770  3s   -695.7835  3p   -568.9657
       3d   -369.1611
   4-  1s -25446.1968  2s  -3770.0568  2p  -3388.7799  3s   -695.7870  3p   -568.9691
       3d   -369.1645
   5-  1s -25446.1968  2s  -3770.0568  2p  -3388.7799  3s   -695.7870  3p   -568.9691
       3d   -369.1645
   6-  1s -83388.0650  2s -14830.5156  2p -12800.5579  3s  -3537.0596  3p  -2948.9227
       3d  -2332.9046  4s   -784.9837  4p   -590.8588  4d   -360.4468  4f   -104.1367
   7-  1s -83388.0671  2s -14830.5179  2p -12800.5602  3s  -3537.0612  3p  -2948.9243
       3d  -2332.9063  4s   -784.9842  4p   -590.8592  4d   -360.4471  4f   -104.1368
   8-  1s -83388.0671  2s -14830.5179  2p -12800.5602  3s  -3537.0612  3p  -2948.9243
       3d  -2332.9063  4s   -784.9842  4p   -590.8592  4d   -360.4471  4f   -104.1368
```

A level's depth is the Fermi level less its own energy:

| Site | Shell | Depth in r²SCAN (eV) | Depth in LAK (eV) |
| --- | --- | --- | --- |
| Ag1 | 3d | 372.084 | 377.229 |
| Ag2 | 3d | 372.098 | 377.237 |
| Ag3 | 3d | 372.104 | 377.240 |
| Hg1 | 4f | 107.872 | 112.212 |
| Hg2 | 4f | 107.863 | 112.213 |

Its holes are made in a supercell of 32 atoms, in which a hole's images lie at least 8.5 Å away. It has no gap, so the electron stays in the cell, at the Fermi level.

A hole in Ag1's 3d shell, on a 5×4×4 mesh. The settings with the hole are below, and then the last cycles without it and with it.

```
ENCUT = 450
LREAL = Auto
NBANDS = 201
ISMEAR = 0
SIGMA = 0.1
NELECT = 373.0
METAGGA = R2SCAN
ICORELEVEL = 2
CLNT = 1
CLN = 3
CLL = 2
CLZ = 1

       N       E                     dE             d eps       ncg     rms          rms(c)
DAV:   7    -0.101585837684E+04   -0.91054E-04   -0.87853E-04 20576   0.745E-02    0.486E-02
DAV:   8    -0.101585837244E+04    0.44060E-05   -0.10093E-05  9292   0.358E-02
   1 F= -.10158584E+04 E0= -.10158355E+04  d E =-.458007E-01
the core state eigenenergies are
   1-  1s -25425.9723  2s  -3759.4954  2p  -3377.1584  3s   -692.2610  3p   -565.4294
       3d   -365.3696

       N       E                     dE             d eps       ncg     rms          rms(c)
DAV:  10    -0.143868861135E+04   -0.62218E-04   -0.10420E-04 10760   0.554E-02    0.406E-02
DAV:  11    -0.143868863899E+04   -0.27643E-04   -0.39308E-05  9323   0.376E-02
   1 F= -.14386886E+04 E0= -.14386708E+04  d E =-.357398E-01
```

VASP's list of core levels for the supercell without the hole has it at -365.3696 eV, and that run has its Fermi level at 6.5428 eV. So the hole adds (-1438.671) − (-1015.835) + (-365.370) − (6.543) = -794.748 eV to the level's depth.

A hole in Ag2's 3d shell, on a 5×4×4 mesh. The settings with the hole are below, and then the last cycles without it and with it.

```
ENCUT = 450
LREAL = Auto
NBANDS = 201
ISMEAR = 0
SIGMA = 0.1
NELECT = 373.0
METAGGA = R2SCAN
ICORELEVEL = 2
CLNT = 1
CLN = 3
CLL = 2
CLZ = 1

       N       E                     dE             d eps       ncg     rms          rms(c)
DAV:   7    -0.101585802079E+04   -0.82456E-04   -0.79049E-04 22111   0.103E-01    0.442E-02
DAV:   8    -0.101585801700E+04    0.37888E-05   -0.19268E-05  9390   0.503E-02
   1 F= -.10158580E+04 E0= -.10158351E+04  d E =-.457956E-01
the core state eigenenergies are
   1-  1s -25425.9888  2s  -3759.5085  2p  -3377.1716  3s   -692.2760  3p   -565.4444
       3d   -365.3842

       N       E                     dE             d eps       ncg     rms          rms(c)
DAV:  10    -0.143867502543E+04   -0.83058E-04   -0.22376E-04 13126   0.906E-02    0.418E-02
DAV:  11    -0.143867504060E+04   -0.15170E-04   -0.35225E-05  9757   0.434E-02
   1 F= -.14386750E+04 E0= -.14386562E+04  d E =-.376929E-01
```

VASP's list of core levels for the supercell without the hole has it at -365.3842 eV, and that run has its Fermi level at 6.5428 eV. So the hole adds (-1438.656) − (-1015.835) + (-365.384) − (6.543) = -794.748 eV to the level's depth.

A hole in Hg1's 4f shell, on a 5×4×4 mesh. The settings with the hole are below, and then the last cycles without it and with it.

```
ENCUT = 450
LREAL = Auto
NBANDS = 201
ISMEAR = 0
SIGMA = 0.1
NELECT = 373.0
METAGGA = R2SCAN
ICORELEVEL = 2
CLNT = 2
CLN = 4
CLL = 3
CLZ = 1

       N       E                     dE             d eps       ncg     rms          rms(c)
DAV:   5    -0.101791795871E+04    0.62615E-04   -0.21146E-03 17239   0.252E-01    0.135E-01
DAV:   6    -0.101791796279E+04   -0.40806E-05   -0.14540E-04 14404   0.451E-02
   1 F= -.10179180E+04 E0= -.10178951E+04  d E =-.457671E-01
the core state eigenenergies are
  21-  1s -83354.3050  2s -14809.4898  2p -12777.3422  3s  -3528.1401  3p  -2939.4166
       3d  -2322.0341  4s   -781.2828  4p   -587.2199  4d   -356.7448  4f   -101.0321

       N       E                     dE             d eps       ncg     rms          rms(c)
DAV:  13    -0.141333466122E+04    0.30178E-04   -0.45532E-04 18606   0.809E-02    0.191E-01
DAV:  14    -0.141333468368E+04   -0.22459E-04   -0.79253E-05 11536   0.470E-02
   1 F= -.14133347E+04 E0= -.14133152E+04  d E =-.389351E-01
```

VASP's list of core levels for the supercell without the hole has it at -101.0321 eV, and that run has its Fermi level at 6.7063 eV. So the hole adds (-1413.315) − (-1017.895) + (-101.032) − (6.706) = -503.159 eV to the level's depth.

A hole in Hg2's 4f shell, on a 5×4×4 mesh. The settings with the hole are below, and then the last cycles without it and with it.

```
ENCUT = 450
LREAL = Auto
NBANDS = 201
ISMEAR = 0
SIGMA = 0.1
NELECT = 373.0
METAGGA = R2SCAN
ICORELEVEL = 2
CLNT = 2
CLN = 4
CLL = 3
CLZ = 1

       N       E                     dE             d eps       ncg     rms          rms(c)
DAV:   5    -0.101792049423E+04    0.79961E-04   -0.22740E-03 17198   0.266E-01    0.139E-01
DAV:   6    -0.101792050062E+04   -0.63896E-05   -0.15807E-04 14812   0.471E-02
   1 F= -.10179205E+04 E0= -.10178976E+04  d E =-.457820E-01
the core state eigenenergies are
  21-  1s -83354.3059  2s -14809.4905  2p -12777.3430  3s  -3528.1398  3p  -2939.4162
       3d  -2322.0339  4s   -781.2807  4p   -587.2176  4d   -356.7424  4f   -101.0295

       N       E                     dE             d eps       ncg     rms          rms(c)
DAV:  13    -0.141333074551E+04    0.49815E-04   -0.28694E-04 14536   0.682E-02    0.375E-01
DAV:  14    -0.141333077531E+04   -0.29798E-04   -0.20639E-04 16469   0.374E-02
   1 F= -.14133308E+04 E0= -.14133119E+04  d E =-.378219E-01
```

VASP's list of core levels for the supercell without the hole has it at -101.0295 eV, and that run has its Fermi level at 6.7063 eV. So the hole adds (-1413.312) − (-1017.898) + (-101.029) − (6.706) = -503.150 eV to the level's depth.

| Site | Depth (eV) | Hole taken from | What it adds (eV) | Sum (eV) |
| --- | --- | --- | --- | --- |
| Ag1 | 372.084 | Ag1 | -794.748 | -422.663 |
| Ag2 | 372.098 | Ag2 | -794.748 | -422.650 |
| Ag3 | 372.104 | Ag2 | -794.748 | -422.644 |
| Hg1 | 107.872 | Hg1 | -503.159 | -395.287 |
| Hg2 | 107.863 | Hg2 | -503.150 | -395.287 |

### Shifts

The mean of O's sums in Hg2Sb2O7, weighted by atoms, is -127.686 eV. So O1's line lies at -127.448 − (-127.686) = +0.24 eV from it. The column without the hole is the same difference of the depths alone, and the error bar is how much that changes in LAK.

| Element | Reference | Mean of its sums (eV) |
| --- | --- | --- |
| O | Hg2Sb2O7 | -127.686 |
| K | KSbO3 | -138.582 |
| Ag | Ag7Hg3 | -422.711 |
| Sb | Hg2Sb2O7 | -277.097 |
| Hg | Hg2Sb2O7 | -397.499 |
| Tl | TlSbO3 | -245.039 |

| Line | Phase | Site | Atoms | Reference | Shift (eV) | That shell's level, without the hole (eV) | Own hole |
| --- | --- | --- | --- | --- | --- | --- | --- |
| O 1s | F1-1 | O1 | 1 | Hg2Sb2O7 | +0.24 ± 0.05 | -0.05 | yes |
| O 1s | F1-1 | O2 | 1 | Hg2Sb2O7 | +0.47 ± 0.04 | +0.31 | no |
| O 1s | F1-1 | O3 | 1 | Hg2Sb2O7 | +0.56 ± 0.05 | +0.25 | no |
| O 1s | F1-1 | O4 | 1 | Hg2Sb2O7 | +0.50 ± 0.03 | +0.21 | no |
| O 1s | F1-1 | O5 | 1 | Hg2Sb2O7 | +0.58 ± 0.04 | +0.50 | no |
| O 1s | F1-1 | O6 | 1 | Hg2Sb2O7 | +0.48 ± 0.03 | +0.19 | no |
| O 1s | F1-1 | O7 | 1 | Hg2Sb2O7 | +0.58 ± 0.02 | +0.29 | no |
| O 1s | F1-1 | O8 | 1 | Hg2Sb2O7 | +0.66 ± 0.02 | +0.36 | no |
| O 1s | F1-1 | O9 | 1 | Hg2Sb2O7 | +0.27 ± 0.06 | -0.04 | no |
| O 1s | F1-1 | O10 | 1 | Hg2Sb2O7 | +0.55 ± 0.05 | +0.25 | no |
| O 1s | F1-1 | O11 | 1 | Hg2Sb2O7 | +0.33 ± 0.06 | +0.03 | no |
| O 1s | F1-1 | O12 | 1 | Hg2Sb2O7 | +0.46 ± 0.05 | +0.17 | no |
| O 1s | F1-1 | O13 | 1 | Hg2Sb2O7 | +0.64 ± 0.05 | +0.33 | no |
| O 1s | F1-1 | O14 | 1 | Hg2Sb2O7 | +0.42 ± 0.03 | +0.11 | no |
| O 1s | F1-1 | O15 | 1 | Hg2Sb2O7 | +0.48 ± 0.07 | +0.17 | no |
| O 1s | F1-1 | O16 | 1 | Hg2Sb2O7 | +0.53 ± 0.01 | +0.37 | no |
| O 1s | F1-1 | O17 | 1 | Hg2Sb2O7 | +0.63 ± 0.01 | +0.56 | no |
| O 1s | F1-1 | O18 | 1 | Hg2Sb2O7 | +0.50 ± 0.05 | +0.19 | no |
| O 1s | F1-1 | O19 | 1 | Hg2Sb2O7 | +0.70 ± 0.04 | +0.63 | yes |
| O 1s | F1-1 | O20 | 1 | Hg2Sb2O7 | +0.45 ± 0.06 | +0.15 | no |
| O 1s | F1-1 | O21 | 1 | Hg2Sb2O7 | +0.70 ± 0.02 | +0.41 | no |
| O 1s | F1-1 | O22 | 1 | Hg2Sb2O7 | +0.45 ± 0.06 | +0.15 | no |
| O 1s | F1-1 | O23 | 1 | Hg2Sb2O7 | +0.42 ± 0.06 | +0.11 | no |
| O 1s | F1-1 | O24 | 1 | Hg2Sb2O7 | +0.57 ± 0.03 | +0.42 | yes |
| O 1s | F1-1 | O25 | 1 | Hg2Sb2O7 | +0.42 ± 0.06 | +0.12 | no |
| O 1s | F1-1 | O26 | 1 | Hg2Sb2O7 | +0.36 ± 0.04 | +0.05 | no |
| O 1s | F1-1 | O27 | 1 | Hg2Sb2O7 | +0.64 ± 0.01 | +0.35 | no |
| O 1s | F1-1 | O28 | 1 | Hg2Sb2O7 | +0.50 ± 0.04 | +0.20 | yes |
| O 1s | F1-1 | O29 | 1 | Hg2Sb2O7 | +0.40 ± 0.07 | +0.10 | no |
| O 1s | F1-1 | O30 | 1 | Hg2Sb2O7 | +0.57 ± 0.01 | +0.28 | no |
| O 1s | F1-1 | O31 | 1 | Hg2Sb2O7 | +0.62 ± 0.03 | +0.55 | no |
| O 1s | F1-1 | O32 | 1 | Hg2Sb2O7 | +0.47 ± 0.05 | +0.16 | no |
| O 1s | F1-1 | O33 | 1 | Hg2Sb2O7 | +0.37 ± 0.06 | +0.07 | no |
| O 1s | F1-1 | O34 | 1 | Hg2Sb2O7 | +0.67 ± 0.02 | +0.38 | no |
| O 1s | F1-1 | O35 | 1 | Hg2Sb2O7 | +0.39 ± 0.02 | +0.09 | no |
| O 1s | F1-1 | O36 | 1 | Hg2Sb2O7 | +0.44 ± 0.06 | +0.13 | no |
| O 1s | F1-26 | O1 | 1 | Hg2Sb2O7 | +0.06 ± 0.03 | -0.14 | yes |
| O 1s | F1-26 | O2 | 1 | Hg2Sb2O7 | +0.39 ± 0.03 | +0.27 | no |
| O 1s | F1-26 | O3 | 1 | Hg2Sb2O7 | +0.50 ± 0.06 | +0.06 | no |
| O 1s | F1-26 | O4 | 1 | Hg2Sb2O7 | +0.26 ± 0.02 | +0.06 | no |
| O 1s | F1-26 | O5 | 1 | Hg2Sb2O7 | +0.38 ± 0.03 | +0.18 | no |
| O 1s | F1-26 | O6 | 1 | Hg2Sb2O7 | +0.15 ± 0.06 | -0.05 | no |
| O 1s | F1-26 | O7 | 1 | Hg2Sb2O7 | +0.07 ± 0.03 | -0.13 | no |
| O 1s | F1-26 | O8 | 1 | Hg2Sb2O7 | +0.40 ± 0.02 | +0.29 | yes |
| O 1s | F1-26 | O9 | 1 | Hg2Sb2O7 | +0.26 ± 0.02 | +0.07 | no |
| O 1s | F1-26 | O10 | 1 | Hg2Sb2O7 | +0.50 ± 0.06 | +0.06 | no |
| O 1s | F1-26 | O11 | 1 | Hg2Sb2O7 | +0.14 ± 0.06 | -0.06 | no |
| O 1s | F1-26 | O12 | 1 | Hg2Sb2O7 | +0.38 ± 0.03 | +0.18 | no |
| O 1s | F1-26 | O13 | 1 | Hg2Sb2O7 | +0.61 ± 0.04 | +0.51 | no |
| O 1s | F1-26 | O14 | 1 | Hg2Sb2O7 | +0.39 ± 0.06 | -0.05 | no |
| O 1s | F1-26 | O15 | 1 | Hg2Sb2O7 | +0.54 ± 0.06 | +0.10 | no |
| O 1s | F1-26 | O16 | 1 | Hg2Sb2O7 | +0.43 ± 0.01 | +0.31 | no |
| O 1s | F1-26 | O17 | 1 | Hg2Sb2O7 | +0.52 ± 0.01 | +0.33 | no |
| O 1s | F1-26 | O18 | 1 | Hg2Sb2O7 | +0.53 ± 0.05 | +0.09 | no |
| O 1s | F1-26 | O19 | 1 | Hg2Sb2O7 | +0.61 ± 0.04 | +0.51 | no |
| O 1s | F1-26 | O20 | 1 | Hg2Sb2O7 | +0.40 ± 0.06 | -0.04 | no |
| O 1s | F1-26 | O21 | 1 | Hg2Sb2O7 | +0.43 ± 0.01 | +0.31 | no |
| O 1s | F1-26 | O22 | 1 | Hg2Sb2O7 | +0.54 ± 0.06 | +0.10 | no |
| O 1s | F1-26 | O23 | 1 | Hg2Sb2O7 | +0.53 ± 0.05 | +0.09 | no |
| O 1s | F1-26 | O24 | 1 | Hg2Sb2O7 | +0.44 ± 0.01 | +0.32 | no |
| O 1s | F1-26 | O25 | 1 | Hg2Sb2O7 | +0.62 ± 0.04 | +0.52 | no |
| O 1s | F1-26 | O26 | 1 | Hg2Sb2O7 | +0.27 ± 0.03 | +0.08 | no |
| O 1s | F1-26 | O27 | 1 | Hg2Sb2O7 | +0.51 ± 0.01 | +0.39 | no |
| O 1s | F1-26 | O28 | 1 | Hg2Sb2O7 | +0.54 ± 0.05 | +0.10 | yes |
| O 1s | F1-26 | O29 | 1 | Hg2Sb2O7 | +0.54 ± 0.06 | +0.10 | no |
| O 1s | F1-26 | O30 | 1 | Hg2Sb2O7 | +0.48 ± 0.01 | +0.36 | no |
| O 1s | F1-26 | O31 | 1 | Hg2Sb2O7 | +0.64 ± 0.04 | +0.53 | yes |
| O 1s | F1-26 | O32 | 1 | Hg2Sb2O7 | +0.27 ± 0.03 | +0.07 | no |
| O 1s | F1-26 | O33 | 1 | Hg2Sb2O7 | +0.54 ± 0.05 | +0.10 | no |
| O 1s | F1-26 | O34 | 1 | Hg2Sb2O7 | +0.50 ± 0.01 | +0.39 | no |
| O 1s | F1-26 | O35 | 1 | Hg2Sb2O7 | +0.47 ± 0.01 | +0.36 | no |
| O 1s | F1-26 | O36 | 1 | Hg2Sb2O7 | +0.53 ± 0.06 | +0.09 | no |
| O 1s | Hg2Sb2O7 | O1 | 12 | Hg2Sb2O7 | +0.10 ± 0.02 | -0.04 | yes |
| O 1s | Hg2Sb2O7 | O2 | 2 | Hg2Sb2O7 | -0.61 ± 0.11 | +0.26 | yes |
| O 1s | KSbO3 | O1 | 24 | Hg2Sb2O7 | -0.43 ± 0.06 | -0.95 | no |
| O 1s | KSbO3 | O2 | 12 | Hg2Sb2O7 | -0.52 ± 0.09 | -1.03 | yes |
| O 1s | KSb5O13 | O1 | 2 | Hg2Sb2O7 | -0.13 ± 0.05 | -0.79 | yes |
| O 1s | KSb5O13 | O2 | 4 | Hg2Sb2O7 | +0.01 ± 0.06 | -0.50 | yes |
| O 1s | KSb5O13 | O3 | 4 | Hg2Sb2O7 | -0.01 ± 0.05 | -0.51 | yes |
| O 1s | KSb5O13 | O4 | 4 | Hg2Sb2O7 | +0.86 ± 0.08 | +0.46 | yes |
| O 1s | KSb5O13 | O5 | 8 | Hg2Sb2O7 | -0.05 ± 0.06 | -0.71 | no |
| O 1s | KSb5O13 | O6 | 4 | Hg2Sb2O7 | +0.63 ± 0.08 | +0.22 | no |
| O 1s | TlSbO3 | O1 | 6 | Hg2Sb2O7 | +0.61 ± 0.07 | +0.39 | yes |
| K 2p | F1-1 | K1 | 1 | KSbO3 | +0.64 ± 0.04 | +0.88 | no |
| K 2p | F1-1 | K2 | 1 | KSbO3 | +0.61 ± 0.05 | +0.85 | no |
| K 2p | F1-1 | K3 | 1 | KSbO3 | +0.69 ± 0.05 | +0.93 | no |
| K 2p | F1-1 | K4 | 1 | KSbO3 | +0.62 ± 0.04 | +0.87 | yes |
| K 2p | F1-26 | K1 | 1 | KSbO3 | +0.52 ± 0.04 | +0.81 | no |
| K 2p | F1-26 | K2 | 1 | KSbO3 | +0.74 ± 0.03 | +0.93 | no |
| K 2p | F1-26 | K3 | 1 | KSbO3 | +0.74 ± 0.03 | +0.93 | yes |
| K 2p | F1-26 | K4 | 1 | KSbO3 | +0.53 ± 0.04 | +0.82 | yes |
| K 2p | KSbO3 | K1 | 4 | KSbO3 | -0.71 ± 0.02 | -0.63 | yes |
| K 2p | KSbO3 | K2 | 8 | KSbO3 | +0.35 ± 0.01 | +0.31 | yes |
| K 2p | KSb5O13 | K1 | 2 | KSbO3 | -1.05 ± 0.03 | -1.06 | yes |
| Ag 3d | F1-1 | Ag1 | 1 | Ag7Hg3 | -1.46 ± 0.14 | -2.78 | yes |
| Ag 3d | F1-1 | Ag2 | 1 | Ag7Hg3 | -1.54 ± 0.15 | -2.79 | yes |
| Ag 3d | F1-26 | Ag1 | 1 | Ag7Hg3 | -1.62 ± 0.14 | -2.89 | yes |
| Ag 3d | F1-26 | Ag2 | 1 | Ag7Hg3 | -1.62 ± 0.14 | -2.89 | yes |
| Ag 3d | Ag7Hg3 | Ag1 | 1 | Ag7Hg3 | -0.01 ± <0.01 | -0.01 | yes |
| Ag 3d | Ag7Hg3 | Ag2 | 2 | Ag7Hg3 | +0.02 ± <0.01 | +0.03 | yes |
| Ag 3d | Ag7Hg3 | Ag3 | 2 | Ag7Hg3 | -0.01 ± <0.01 | -0.01 | no |
| Ag 3d | Ag7Hg3 | Ag4 | 2 | Ag7Hg3 | -0.01 ± <0.01 | -0.01 | no |
| Ag 3d | Ag5Hg3 | Ag1 | 1 | Ag7Hg3 | +0.05 ± 0.01 | +0.01 | yes |
| Ag 3d | Ag5Hg3 | Ag2 | 2 | Ag7Hg3 | +0.06 ± 0.01 | +0.02 | yes |
| Ag 3d | Ag5Hg3 | Ag3 | 2 | Ag7Hg3 | +0.07 ± <0.01 | +0.03 | no |
| Sb 3d | F1-1 | Sb1 | 1 | Hg2Sb2O7 | +0.38 ± <0.01 | +0.36 | no |
| Sb 3d | F1-1 | Sb2 | 1 | Hg2Sb2O7 | +0.39 ± 0.01 | +0.37 | no |
| Sb 3d | F1-1 | Sb3 | 1 | Hg2Sb2O7 | +0.27 ± <0.01 | +0.25 | yes |
| Sb 3d | F1-1 | Sb4 | 1 | Hg2Sb2O7 | +0.28 ± <0.01 | +0.26 | no |
| Sb 3d | F1-1 | Sb5 | 1 | Hg2Sb2O7 | +0.35 ± <0.01 | +0.33 | no |
| Sb 3d | F1-1 | Sb6 | 1 | Hg2Sb2O7 | +0.32 ± <0.01 | +0.30 | no |
| Sb 3d | F1-1 | Sb7 | 1 | Hg2Sb2O7 | +0.44 ± <0.01 | +0.43 | no |
| Sb 3d | F1-1 | Sb8 | 1 | Hg2Sb2O7 | +0.47 ± <0.01 | +0.46 | yes |
| Sb 3d | F1-1 | Sb9 | 1 | Hg2Sb2O7 | +0.31 ± <0.01 | +0.29 | no |
| Sb 3d | F1-1 | Sb10 | 1 | Hg2Sb2O7 | +0.29 ± <0.01 | +0.26 | no |
| Sb 3d | F1-1 | Sb11 | 1 | Hg2Sb2O7 | +0.37 ± <0.01 | +0.35 | no |
| Sb 3d | F1-1 | Sb12 | 1 | Hg2Sb2O7 | +0.36 ± <0.01 | +0.33 | no |
| Sb 3d | F1-26 | Sb1 | 1 | Hg2Sb2O7 | +0.26 ± <0.01 | +0.27 | yes |
| Sb 3d | F1-26 | Sb2 | 1 | Hg2Sb2O7 | +0.23 ± <0.01 | +0.23 | no |
| Sb 3d | F1-26 | Sb3 | 1 | Hg2Sb2O7 | +0.13 ± <0.01 | +0.10 | no |
| Sb 3d | F1-26 | Sb4 | 1 | Hg2Sb2O7 | +0.13 ± <0.01 | +0.10 | yes |
| Sb 3d | F1-26 | Sb5 | 1 | Hg2Sb2O7 | +0.22 ± <0.01 | +0.23 | no |
| Sb 3d | F1-26 | Sb6 | 1 | Hg2Sb2O7 | +0.22 ± 0.01 | +0.23 | no |
| Sb 3d | F1-26 | Sb7 | 1 | Hg2Sb2O7 | +0.38 ± <0.01 | +0.38 | no |
| Sb 3d | F1-26 | Sb8 | 1 | Hg2Sb2O7 | +0.38 ± <0.01 | +0.37 | no |
| Sb 3d | F1-26 | Sb9 | 1 | Hg2Sb2O7 | +0.23 ± 0.01 | +0.24 | no |
| Sb 3d | F1-26 | Sb10 | 1 | Hg2Sb2O7 | +0.27 ± <0.01 | +0.28 | no |
| Sb 3d | F1-26 | Sb11 | 1 | Hg2Sb2O7 | +0.42 ± <0.01 | +0.41 | no |
| Sb 3d | F1-26 | Sb12 | 1 | Hg2Sb2O7 | +0.42 ± <0.01 | +0.41 | yes |
| Sb 3d | KSbO3 | Sb1 | 12 | Hg2Sb2O7 | -0.57 ± <0.01 | -0.85 | yes |
| Sb 3d | KSb5O13 | Sb1 | 4 | Hg2Sb2O7 | +0.16 ± 0.01 | -0.06 | no |
| Sb 3d | KSb5O13 | Sb2 | 2 | Hg2Sb2O7 | +0.27 ± 0.02 | +0.06 | yes |
| Sb 3d | KSb5O13 | Sb3 | 4 | Hg2Sb2O7 | -0.20 ± 0.02 | -0.40 | yes |
| Sb 3d | TlSbO3 | Sb1 | 2 | Hg2Sb2O7 | +0.37 ± 0.01 | +0.28 | yes |
| Hg 4f | F1-1 | Hg1 | 1 | Hg2Sb2O7 | +1.22 ± 0.03 | +1.54 | yes |
| Hg 4f | F1-1 | Hg2 | 1 | Hg2Sb2O7 | +1.18 ± 0.04 | +1.50 | no |
| Hg 4f | F1-1 | Hg3 | 1 | Hg2Sb2O7 | +1.27 ± 0.02 | +1.46 | yes |
| Hg 4f | F1-1 | Hg4 | 1 | Hg2Sb2O7 | +1.24 ± 0.02 | +1.43 | no |
| Hg 4f | F1-26 | Hg1 | 1 | Hg2Sb2O7 | +1.20 ± 0.02 | +1.49 | no |
| Hg 4f | F1-26 | Hg2 | 1 | Hg2Sb2O7 | +1.20 ± 0.03 | +1.48 | no |
| Hg 4f | F1-26 | Hg3 | 1 | Hg2Sb2O7 | +1.19 ± 0.02 | +1.48 | yes |
| Hg 4f | F1-26 | Hg4 | 1 | Hg2Sb2O7 | +1.19 ± 0.03 | +1.48 | no |
| Hg 4f | Ag7Hg3 | Hg1 | 1 | Hg2Sb2O7 | +2.14 ± 0.22 | +3.49 | yes |
| Hg 4f | Ag7Hg3 | Hg2 | 2 | Hg2Sb2O7 | +2.17 ± 0.22 | +3.51 | yes |
| Hg 4f | Ag5Hg3 | Hg1 | 1 | Hg2Sb2O7 | +2.21 ± 0.21 | +3.53 | yes |
| Hg 4f | Ag5Hg3 | Hg2 | 2 | Hg2Sb2O7 | +2.21 ± 0.22 | +3.53 | yes |
| Tl 4f | F1-1 | Tl1 | 1 | TlSbO3 | +0.30 ± 0.02 | +0.34 | yes |
| Tl 4f | F1-1 | Tl2 | 1 | TlSbO3 | +0.35 ± 0.02 | +0.29 | yes |
| Tl 4f | F1-26 | Tl1 | 1 | TlSbO3 | +0.21 ± 0.02 | +0.16 | no |
| Tl 4f | F1-26 | Tl2 | 1 | TlSbO3 | +0.22 ± 0.02 | +0.16 | yes |

The spacing of two elements' lines needs no valence top, and no correction for images while both holes stay compact, so its change from a competing phase is the surer mark. Its error bar is how much the same change, taken from the depths alone, differs in LAK.

| Lines | Phase | Competing phase | Difference of the mean sums (eV) | The same in the competing phase (eV) | Change (eV) |
| --- | --- | --- | --- | --- | --- |
| K 2p − O 1s | F1-1 | KSbO3 | -10.756 | -10.434 | -0.32 ± 0.07 |
| K 2p − O 1s | F1-1 | KSb5O13 | -10.756 | -12.144 | +1.39 ± 0.10 |
| K 2p − O 1s | F1-26 | KSbO3 | -10.691 | -10.434 | -0.26 ± 0.06 |
| K 2p − O 1s | F1-26 | KSb5O13 | -10.691 | -12.144 | +1.45 ± 0.09 |
| Sb 3d − O 1s | F1-1 | Hg2Sb2O7 | -149.559 | -149.410 | -0.15 ± 0.04 |
| Sb 3d − O 1s | F1-1 | KSbO3 | -149.559 | -149.517 | -0.04 ± 0.03 |
| Sb 3d − O 1s | F1-1 | KSb5O13 | -149.559 | -149.576 | +0.02 ± 0.02 |
| Sb 3d − O 1s | F1-1 | TlSbO3 | -149.559 | -149.650 | +0.09 ± 0.02 |
| Sb 3d − O 1s | F1-26 | Hg2Sb2O7 | -149.565 | -149.410 | -0.15 ± 0.04 |
| Sb 3d − O 1s | F1-26 | KSbO3 | -149.565 | -149.517 | -0.05 ± 0.04 |
| Sb 3d − O 1s | F1-26 | KSb5O13 | -149.565 | -149.576 | +0.01 ± 0.02 |
| Sb 3d − O 1s | F1-26 | TlSbO3 | -149.565 | -149.650 | +0.09 ± 0.03 |
| Hg 4f − O 1s | F1-1 | Hg2Sb2O7 | -269.089 | -269.812 | +0.72 ± 0.01 |
| Hg 4f − O 1s | F1-26 | Hg2Sb2O7 | -269.043 | -269.812 | +0.77 ± 0.01 |
| Tl 4f − O 1s | F1-1 | TlSbO3 | -117.529 | -117.959 | +0.43 ± 0.05 |
| Tl 4f − O 1s | F1-26 | TlSbO3 | -117.564 | -117.959 | +0.40 ± 0.06 |
| Sb 3d − K 2p | F1-1 | KSbO3 | -138.803 | -139.083 | +0.28 ± 0.04 |
| Sb 3d − K 2p | F1-1 | KSb5O13 | -138.803 | -137.432 | -1.37 ± 0.08 |
| Sb 3d − K 2p | F1-26 | KSbO3 | -138.874 | -139.083 | +0.21 ± 0.03 |
| Sb 3d − K 2p | F1-26 | KSb5O13 | -138.874 | -137.432 | -1.44 ± 0.06 |
| Hg 4f − Ag 3d | F1-1 | Ag7Hg3 | 27.938 | 27.374 | +0.56 ± 0.05 |
| Hg 4f − Ag 3d | F1-1 | Ag5Hg3 | 27.938 | 27.363 | +0.57 ± 0.04 |
| Hg 4f − Ag 3d | F1-26 | Ag7Hg3 | 28.029 | 27.374 | +0.66 ± 0.05 |
| Hg 4f − Ag 3d | F1-26 | Ag5Hg3 | 28.029 | 27.363 | +0.67 ± 0.05 |
| Hg 4f − Sb 3d | F1-1 | Hg2Sb2O7 | -119.530 | -120.402 | +0.87 ± 0.03 |
| Hg 4f − Sb 3d | F1-26 | Hg2Sb2O7 | -119.478 | -120.402 | +0.92 ± 0.02 |
| Tl 4f − Sb 3d | F1-1 | TlSbO3 | 32.030 | 31.690 | +0.34 ± 0.03 |
| Tl 4f − Sb 3d | F1-26 | TlSbO3 | 32.000 | 31.690 | +0.31 ± 0.03 |

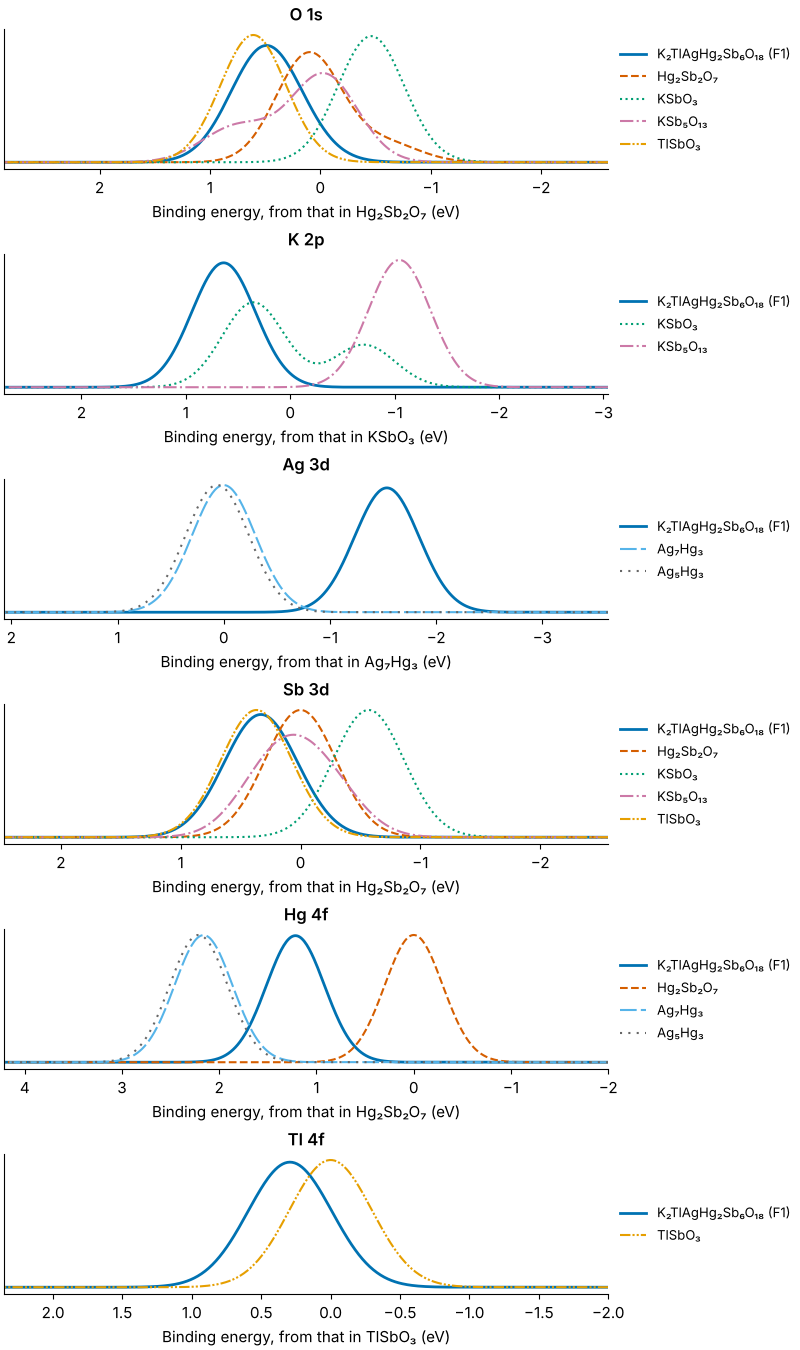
The core-level photoemission lines of K2TlAgHg2Sb6O18 (F1) and of its competing phases, with a core hole, in r²SCAN. Each crystal's energies are counted from its own valence top, or Fermi level if it has no gap, so unless both are metals, an offset between two crystals' lines includes the difference between those zeros. Each panel's zero is the mean line of the phase that its axis names. Lines are drawn 0.7 eV wide, without spin–orbit partners or satellites.

### Wall times

Each is the whole time from the start to the converged result. Like runs can differ several times over from one machine to another.

```
VASP, r²SCAN, core levels, K2TlAgHg2Sb6O18 (F1-1), 60 atoms, 500 eV, 4×3×2 k-points: 59.3 min on 16 virtual CPU cores (AMD EPYC)
VASP, LAK, core levels, K2TlAgHg2Sb6O18 (F1-1), 60 atoms, 500 eV, 4×3×2 k-points: 70.7 min on 16 virtual CPU cores (AMD EPYC)
VASP, r²SCAN, permittivity, K2TlAgHg2Sb6O18 (F1-1), 60 atoms, 450 eV, 4×3×3 k-points: 14.3 min on 60 virtual CPU cores (AMD EPYC)
VASP, r²SCAN, ground state, a hole in O1's 1s and its K edge, K2TlAgHg2Sb6O18 (F1-1), 120 atoms, 450 eV, 2×2×2 k-points, then 1380 bands on 2×3×3: 46.5 min on 60 virtual CPU cores (AMD EPYC)
VASP, r²SCAN, ground state, a hole in O19's 1s and its K edge, K2TlAgHg2Sb6O18 (F1-1), 120 atoms, 450 eV, 2×2×2 k-points, then 1380 bands on 2×3×3: 27.9 min on 60 virtual CPU cores (AMD EPYC)
VASP, r²SCAN, ground state, a hole in O24's 1s and its K edge, K2TlAgHg2Sb6O18 (F1-1), 120 atoms, 450 eV, 2×2×2 k-points, then 1380 bands on 2×3×3: 21.8 min on 60 virtual CPU cores (Intel(R) Xeon(R) Processor)
VASP, r²SCAN, ground state, a hole in O28's 1s and its K edge, K2TlAgHg2Sb6O18 (F1-1), 120 atoms, 450 eV, 2×2×2 k-points, then 1380 bands on 2×3×3: 47.5 min on 60 virtual CPU cores (AMD EPYC)
VASP, r²SCAN, ground state and a hole in K4's 2p, K2TlAgHg2Sb6O18 (F1-1), 120 atoms, 450 eV, 2×2×2 k-points: 28.7 min on 16 virtual CPU cores (AMD EPYC)
VASP, r²SCAN, ground state and a hole in Ag1's 3d, K2TlAgHg2Sb6O18 (F1-1), 120 atoms, 450 eV, 2×2×2 k-points: 26.4 min on 16 virtual CPU cores (AMD EPYC)
VASP, r²SCAN, ground state and a hole in Ag2's 3d, K2TlAgHg2Sb6O18 (F1-1), 120 atoms, 450 eV, 2×2×2 k-points: 40.0 min on 16 virtual CPU cores (AMD EPYC)
VASP, r²SCAN, ground state and a hole in Sb3's 3d, K2TlAgHg2Sb6O18 (F1-1), 120 atoms, 450 eV, 2×2×2 k-points: 33.4 min on 16 virtual CPU cores (AMD EPYC)
VASP, r²SCAN, ground state and a hole in Sb8's 3d, K2TlAgHg2Sb6O18 (F1-1), 120 atoms, 450 eV, 2×2×2 k-points: 42.7 min on 16 virtual CPU cores (Intel(R) Xeon(R) Processor)
VASP, r²SCAN, ground state and a hole in Hg1's 4f, K2TlAgHg2Sb6O18 (F1-1), 120 atoms, 450 eV, 2×2×2 k-points: 40.5 min on 16 virtual CPU cores (AMD EPYC)
VASP, r²SCAN, ground state and a hole in Hg3's 4f, K2TlAgHg2Sb6O18 (F1-1), 120 atoms, 450 eV, 2×2×2 k-points: 33.5 min on 16 virtual CPU cores (AMD EPYC)
VASP, r²SCAN, ground state and a hole in Tl1's 4f, K2TlAgHg2Sb6O18 (F1-1), 120 atoms, 450 eV, 2×2×2 k-points: 16.9 min on 16 virtual CPU cores (AMD EPYC)
VASP, r²SCAN, ground state and a hole in Tl2's 4f, K2TlAgHg2Sb6O18 (F1-1), 120 atoms, 450 eV, 2×2×2 k-points: 24.1 min on 16 virtual CPU cores (AMD EPYC)
VASP, r²SCAN, core levels, K2TlAgHg2Sb6O18 (F1-26), 60 atoms, 500 eV, 4×3×2 k-points: 40.3 min on 16 virtual CPU cores (AMD EPYC)
VASP, LAK, core levels, K2TlAgHg2Sb6O18 (F1-26), 60 atoms, 500 eV, 4×3×2 k-points: 81.2 min on 16 virtual CPU cores (AMD EPYC)
VASP, r²SCAN, permittivity, K2TlAgHg2Sb6O18 (F1-26), 60 atoms, 450 eV, 4×3×3 k-points: 27.2 min on 60 virtual CPU cores (AMD EPYC)
VASP, r²SCAN, ground state, a hole in O1's 1s and its K edge, K2TlAgHg2Sb6O18 (F1-26), 120 atoms, 450 eV, 2×2×2 k-points, then 1380 bands on 2×3×3: 23.5 min on 60 virtual CPU cores (AMD EPYC)
VASP, r²SCAN, ground state, a hole in O8's 1s and its K edge, K2TlAgHg2Sb6O18 (F1-26), 120 atoms, 450 eV, 2×2×2 k-points, then 1380 bands on 2×3×3: 23.0 min on 60 virtual CPU cores (AMD EPYC)
VASP, r²SCAN, ground state, a hole in O28's 1s and its K edge, K2TlAgHg2Sb6O18 (F1-26), 120 atoms, 450 eV, 2×2×2 k-points, then 1380 bands on 2×3×3: 27.6 min on 60 virtual CPU cores (AMD EPYC)
VASP, r²SCAN, ground state, a hole in O31's 1s and its K edge, K2TlAgHg2Sb6O18 (F1-26), 120 atoms, 450 eV, 2×2×2 k-points, then 1380 bands on 2×3×3: 23.2 min on 60 virtual CPU cores (AMD EPYC)
VASP, r²SCAN, ground state and a hole in K3's 2p, K2TlAgHg2Sb6O18 (F1-26), 120 atoms, 450 eV, 2×2×2 k-points: 18.5 min on 16 virtual CPU cores (AMD EPYC)
VASP, r²SCAN, ground state and a hole in K4's 2p, K2TlAgHg2Sb6O18 (F1-26), 120 atoms, 450 eV, 2×2×2 k-points: 34.4 min on 16 virtual CPU cores (AMD EPYC)
VASP, r²SCAN, ground state and a hole in Ag1's 3d, K2TlAgHg2Sb6O18 (F1-26), 120 atoms, 450 eV, 2×2×2 k-points: 35.8 min on 16 virtual CPU cores (AMD EPYC)
VASP, r²SCAN, ground state and a hole in Ag2's 3d, K2TlAgHg2Sb6O18 (F1-26), 120 atoms, 450 eV, 2×2×2 k-points: 58.0 min on 16 virtual CPU cores (AMD EPYC)
VASP, r²SCAN, ground state and a hole in Sb1's 3d, K2TlAgHg2Sb6O18 (F1-26), 120 atoms, 450 eV, 2×2×2 k-points: 45.3 min on 16 virtual CPU cores (AMD EPYC)
VASP, r²SCAN, ground state and a hole in Sb4's 3d, K2TlAgHg2Sb6O18 (F1-26), 120 atoms, 450 eV, 2×2×2 k-points: 51.5 min on 16 virtual CPU cores (AMD EPYC)
VASP, r²SCAN, ground state and a hole in Sb12's 3d, K2TlAgHg2Sb6O18 (F1-26), 120 atoms, 450 eV, 2×2×2 k-points: 48.1 min on 16 virtual CPU cores (AMD EPYC)
VASP, r²SCAN, ground state and a hole in Hg3's 4f, K2TlAgHg2Sb6O18 (F1-26), 120 atoms, 450 eV, 2×2×2 k-points: 45.8 min on 16 virtual CPU cores (AMD EPYC)
VASP, r²SCAN, ground state and a hole in Tl2's 4f, K2TlAgHg2Sb6O18 (F1-26), 120 atoms, 450 eV, 2×2×2 k-points: 24.7 min on 16 virtual CPU cores (AMD EPYC)
VASP, r²SCAN, core levels, Hg2Sb2O7, 22 atoms, 500 eV, 4×4×4 k-points: 2.9 min on 16 virtual CPU cores (AMD EPYC)
VASP, LAK, core levels, Hg2Sb2O7, 22 atoms, 500 eV, 4×4×4 k-points: 5.1 min on 16 virtual CPU cores (AMD EPYC)
VASP, r²SCAN, permittivity, Hg2Sb2O7, 22 atoms, 450 eV, 6×6×6 k-points: 5.5 min on 16 virtual CPU cores (AMD EPYC)
VASP, r²SCAN, ground state, a hole in O1's 1s and its K edge, Hg2Sb2O7, 88 atoms, 450 eV, 3×3×2 k-points, then 960 bands on 3×3×3: 11.3 min on 60 virtual CPU cores (AMD EPYC)
VASP, r²SCAN, ground state, a hole in O2's 1s and its K edge, Hg2Sb2O7, 88 atoms, 450 eV, 3×3×2 k-points, then 960 bands on 3×3×3: 8.3 min on 60 virtual CPU cores (AMD EPYC)
VASP, r²SCAN, ground state and a hole in Sb1's 3d, Hg2Sb2O7, 88 atoms, 450 eV, 3×3×2 k-points: 16.2 min on 16 virtual CPU cores (AMD EPYC)
VASP, r²SCAN, ground state and a hole in Hg1's 4f, Hg2Sb2O7, 88 atoms, 450 eV, 3×3×2 k-points: 27.4 min on 16 virtual CPU cores (AMD EPYC)
VASP, r²SCAN, core levels, KSbO3, 60 atoms, 500 eV, 3×3×3 k-points: 17.6 min on 16 virtual CPU cores (AMD EPYC)
VASP, LAK, core levels, KSbO3, 60 atoms, 500 eV, 3×3×3 k-points: 9.0 min on 16 virtual CPU cores (AMD EPYC)
VASP, r²SCAN, permittivity, KSbO3, 60 atoms, 450 eV, 3×3×3 k-points: 7.1 min on 16 virtual CPU cores (AMD EPYC)
VASP, r²SCAN, ground state, a hole in O2's 1s and its K edge, KSbO3, 60 atoms, 450 eV, 2×2×2 k-points, then 688 bands on 3×3×3: 11.5 min on 16 virtual CPU cores (AMD EPYC)
VASP, r²SCAN, ground state and a hole in K1's 2p, KSbO3, 60 atoms, 450 eV, 2×2×2 k-points: 4.8 min on 16 virtual CPU cores (AMD EPYC)
VASP, r²SCAN, ground state and a hole in K2's 2p, KSbO3, 60 atoms, 450 eV, 2×2×2 k-points: 3.6 min on 16 virtual CPU cores (Intel(R) Xeon(R) Processor)
VASP, r²SCAN, ground state and a hole in Sb1's 3d, KSbO3, 60 atoms, 450 eV, 2×2×2 k-points: 4.7 min on 16 virtual CPU cores (Intel(R) Xeon(R) Processor)
VASP, r²SCAN, core levels, KSb5O13, 38 atoms, 500 eV, 5×5×2 k-points: 16.7 min on 16 virtual CPU cores (AMD EPYC)
VASP, LAK, core levels, KSb5O13, 38 atoms, 500 eV, 5×5×2 k-points: 18.1 min on 16 virtual CPU cores (AMD EPYC)
VASP, r²SCAN, permittivity, KSb5O13, 38 atoms, 450 eV, 5×5×2 k-points: 11.7 min on 16 virtual CPU cores (AMD EPYC)
VASP, r²SCAN, ground state, a hole in O1's 1s and its K edge, KSb5O13, 114 atoms, 450 eV, 3×2×2 k-points, then 1200 bands on 3×3×2: 14.8 min on 60 virtual CPU cores (AMD EPYC)
VASP, r²SCAN, ground state, a hole in O2's 1s and its K edge, KSb5O13, 114 atoms, 450 eV, 3×2×2 k-points, then 1200 bands on 3×3×2: 20.3 min on 60 virtual CPU cores (Intel(R) Xeon(R) Processor)
VASP, r²SCAN, ground state, a hole in O3's 1s and its K edge, KSb5O13, 114 atoms, 450 eV, 3×2×2 k-points, then 1200 bands on 3×3×2: 30.4 min on 60 virtual CPU cores (AMD EPYC)
VASP, r²SCAN, ground state, a hole in O4's 1s and its K edge, KSb5O13, 114 atoms, 450 eV, 3×2×2 k-points, then 1200 bands on 3×3×2: 15.9 min on 60 virtual CPU cores (AMD EPYC)
VASP, r²SCAN, ground state and a hole in K1's 2p, KSb5O13, 114 atoms, 450 eV, 3×2×2 k-points: 28.9 min on 16 virtual CPU cores (AMD EPYC)
VASP, r²SCAN, ground state and a hole in Sb2's 3d, KSb5O13, 114 atoms, 450 eV, 3×2×2 k-points: 42.9 min on 16 virtual CPU cores (AMD EPYC)
VASP, r²SCAN, ground state and a hole in Sb3's 3d, KSb5O13, 114 atoms, 450 eV, 3×2×2 k-points: 35.0 min on 16 virtual CPU cores (AMD EPYC)
VASP, r²SCAN, core levels, TlSbO3, 10 atoms, 500 eV, 5×6×4 k-points: 1.2 min on 16 virtual CPU cores (AMD EPYC)
VASP, LAK, core levels, TlSbO3, 10 atoms, 500 eV, 5×6×4 k-points: 2.8 min on 16 virtual CPU cores (AMD EPYC)
VASP, r²SCAN, permittivity, TlSbO3, 10 atoms, 450 eV, 6×7×4 k-points: 2.0 min on 16 virtual CPU cores (AMD EPYC)
VASP, r²SCAN, ground state, a hole in O1's 1s and its K edge, TlSbO3, 40 atoms, 450 eV, 2×2×2 k-points, then 496 bands on 3×3×3: 6.5 min on 16 virtual CPU cores (AMD EPYC)
VASP, r²SCAN, ground state and a hole in Sb1's 3d, TlSbO3, 40 atoms, 450 eV, 2×2×2 k-points: 2.8 min on 16 virtual CPU cores (AMD EPYC)
VASP, r²SCAN, ground state and a hole in Tl1's 4f, TlSbO3, 40 atoms, 450 eV, 2×2×2 k-points: 14.8 min on 16 virtual CPU cores (Intel(R) Xeon(R) Processor @ 2.80GHz)
VASP, r²SCAN, core levels, Ag7Hg3, 10 atoms, 500 eV, 8×6×5 k-points: 7.5 min on 16 virtual CPU cores (AMD EPYC)
VASP, LAK, core levels, Ag7Hg3, 10 atoms, 500 eV, 8×6×5 k-points: 5.6 min on 16 virtual CPU cores (AMD EPYC)
VASP, r²SCAN, ground state and a hole in Ag1's 3d, Ag7Hg3, 40 atoms, 450 eV, 4×4×4 k-points: 19.6 min on 16 virtual CPU cores (AMD EPYC)
VASP, r²SCAN, ground state and a hole in Ag2's 3d, Ag7Hg3, 40 atoms, 450 eV, 4×4×4 k-points: 21.1 min on 16 virtual CPU cores (AMD EPYC)
VASP, r²SCAN, ground state and a hole in Hg1's 4f, Ag7Hg3, 40 atoms, 450 eV, 4×4×4 k-points: 31.0 min on 16 virtual CPU cores (AMD EPYC)
VASP, r²SCAN, ground state and a hole in Hg2's 4f, Ag7Hg3, 40 atoms, 450 eV, 4×4×4 k-points: 39.8 min on 16 virtual CPU cores (AMD EPYC)
VASP, r²SCAN, core levels, Ag5Hg3, 8 atoms, 500 eV, 8×6×6 k-points: 1.8 min on 16 virtual CPU cores (AMD EPYC)
VASP, LAK, core levels, Ag5Hg3, 8 atoms, 500 eV, 8×6×6 k-points: 1.7 min on 16 virtual CPU cores (AMD EPYC)
VASP, r²SCAN, ground state and a hole in Ag1's 3d, Ag5Hg3, 32 atoms, 450 eV, 5×4×4 k-points: 13.5 min on 16 virtual CPU cores (AMD EPYC)
VASP, r²SCAN, ground state and a hole in Ag2's 3d, Ag5Hg3, 32 atoms, 450 eV, 5×4×4 k-points: 19.2 min on 16 virtual CPU cores (AMD EPYC)
VASP, r²SCAN, ground state and a hole in Hg1's 4f, Ag5Hg3, 32 atoms, 450 eV, 5×4×4 k-points: 14.3 min on 16 virtual CPU cores (AMD EPYC)
VASP, r²SCAN, ground state and a hole in Hg2's 4f, Ag5Hg3, 32 atoms, 450 eV, 5×4×4 k-points: 25.2 min on 16 virtual CPU cores (AMD EPYC)
```

Further known sources of error: the form of the fit or interpolation; a numerical error that none of the above covers.

## Valence photoemission of K2TlAgHg2Sb6O18, polymorph F1

An X-ray ejects a valence electron from close to a nucleus, where its orbital is much as in the free atom. So the spectrum is the density of filled states, with each element's s, p, d and f parts weighted by that atomic shell's cross-section: I(E) = Σ (σ/s) × D(E), with s the share that is explained below. The weights fall at different rates as the photons harden, so two photon energies tell the orbitals apart.

The states are from r²SCAN, at a cutoff of 500 eV, on the structure that r²SCAN+rVV10 relaxed, and are repeated in LAK, a meta-GGA of another design, for an error bar. Their energies are Kohn–Sham levels, which put localised bands at too small a binding energy. Spin–orbit splitting, satellites, lifetimes and the angle of emission are left out. Spectra are broadened to 0.6 eV at half height.

A cross-section is for a whole electron, while D(E) counts only the part of each state that lies inside the atoms' spheres. So each cross-section is divided by the share of the free atom's orbital that lies inside the same sphere. That is rough where the share is small, as for a cation's empty outer shells.

Nothing bound by more than 34 eV is shown.

Orderings of polymorph F1: F1-1, P1, 60 atoms, standing for orderings with 70% of the polymorph's weight at 300 K; F1-26, P1, 60 atoms, standing for orderings with 29% of the polymorph's weight at 300 K. Taken as metals: Ag7Hg3, Ag5Hg3. Within 0.1 Å F1-26 has the symmetry Cc, so small splittings between sites which that makes alike may be left over from the relaxation.

For reference, Hg2Sb2O7, KSbO3, KSb5O13, TlSbO3, Ag7Hg3 and Ag5Hg3 are relaxed in the same way and put through the same calculation. They made up the lowest mixture of competing phases at 0 K in the learned potential of the structure search. DFT may favour another mixture, so a sample that split could hold other phases, with other spectra.

The cross-sections are calculated for free atoms in their ground configurations, in the Hartree–Fock–Slater model, without relativity. For each electron of a shell l they are σ = (4π²αω/3)[l R(l − 1)² + (l + 1) R(l + 1)²]/(2l + 1), with R the radial dipole integral to the continuum. Each orbital is given the cross-section of the element's outermost shell of that kind. Where the filled s or p shell beneath is in the valence too, states within 6 eV of that deep band's peak are given the deep shell's cross-section instead. A d or f part with no such shell in the valence is mostly the neighbours' tails, and gets no weight.

| Shell | Level in the free atom (eV) | Barns per electron at 1.5 keV | Barns per electron at 6 keV | Radius set for the sphere (Å) | Share inside it |
| --- | --- | --- | --- | --- | --- |
| O 2s | -29.2 | 934 | 18.3 | 0.85 | 0.85 |
| O 2p | -14.2 | 63.5 | 0.31 | 0.85 | 0.778 |
| K 4s | -4.2 | 92.7 | 3.65 | 1.45 | 0.0918 |
| K 3s | -40.2 | 1890 | 75.2 | 1.45 | 0.992 |
| K 4p | -2.7 | 19.1 | 0.226 | 1.45 | 0.0236 |
| K 3p | -23.6 | 799 | 9.34 | 1.45 | 0.975 |
| Ag 4d | -12.7 | 2100 | 24.3 | 1.45 | 0.969 |
| Sb 5s | -14.9 | 737 | 50.7 | 1.39 | 0.737 |
| Sb 5p | -7.3 | 516 | 23.3 | 1.39 | 0.503 |
| Sb 4d | -43.0 | 4230 | 58.2 | 1.39 | 0.998 |
| Hg 6s | -7.7 | 355 | 27.6 | 1.32 | 0.361 |
| Hg 6p | -3.6 | 130 | 9.32 | 1.32 | 0.107 |
| Hg 5d | -17.3 | 2990 | 113 | 1.32 | 0.955 |
| Tl 6s | -10.0 | 470 | 36.6 | 1.45 | 0.576 |
| Tl 5d | -24.0 | 3410 | 132 | 1.45 | 0.985 |
| K 3d | -1.8 | 2.96 | 0.00784 | 1.45 | 0.185 |
| Tl 6p | -4.6 | 237 | 17.1 | 1.45 | 0.273 |
| Ag 5s | -6.4 | 271 | 18.3 | 1.45 | 0.375 |
| Ag 5p | -3.3 | 85 | 3.48 | 1.45 | 0.101 |

### K2TlAgHg2Sb6O18, polymorph F1, ordering F1-1

In r²SCAN, on a 4×3×3 mesh, the highest filled level is at 4.3754 eV. The settings and the last cycles are below, and then, as a sample of VASP's projections, those of the highest filled band at the first k-point. The atoms are 36 O, 4 K, 2 Ag, 12 Sb, 4 Hg, 2 Tl, in that order.

```
ENCUT = 500
ISMEAR = 0
SIGMA = 0.03
METAGGA = R2SCAN
LORBIT = 1
RWIGS = 0.85 1.45 1.45 1.39 1.32 1.45

       N       E                     dE             d eps       ncg     rms          rms(c)
DAV:   9    -0.985316986942E+03   -0.71374E-04   -0.12342E-03 16368   0.257E-01    0.619E-02
DAV:  10    -0.985316977621E+03    0.93214E-05   -0.23475E-04 12152   0.178E-01
   1 F= -.98531698E+03 E0= -.98531698E+03  d E =-.138492E-56

band   290 # energy    3.92946270 # occ.  2.00000000
ion      s     py     pz     px    dxy    dyz    dz2    dxz  x2-y2  fy3x2   fxyz   fyz2    fz3   fxz2   fzx2    fx3    tot
    1  0.001  0.009  0.000  0.000  0.000  0.000  0.000  0.000  0.000  0.000  0.000  0.000  0.000  0.000  0.000  0.000  0.010
    2  0.001  0.005  0.000  0.000  0.000  0.000  0.000  0.000  0.000  0.000  0.000  0.000  0.000  0.000  0.000  0.000  0.006
    3  0.000  0.000  0.002  0.001  0.000  0.000  0.000  0.000  0.000  0.000  0.000  0.000  0.000  0.000  0.000  0.000  0.003
    4  0.000  0.001  0.009  0.002  0.000  0.000  0.000  0.000  0.000  0.000  0.000  0.000  0.000  0.000  0.000  0.000  0.012
    5  0.000  0.000  0.002  0.000  0.000  0.000  0.000  0.000  0.000  0.000  0.000  0.000  0.000  0.000  0.000  0.000  0.003
    6  0.000  0.000  0.001  0.000  0.000  0.000  0.000  0.000  0.000  0.000  0.000  0.000  0.000  0.000  0.000  0.000  0.001
    7  0.002  0.020  0.000  0.000  0.000  0.000  0.000  0.000  0.000  0.000  0.000  0.000  0.000  0.000  0.000  0.000  0.022
    8  0.002  0.027  0.000  0.000  0.000  0.000  0.000  0.000  0.000  0.000  0.000  0.000  0.000  0.000  0.000  0.000  0.029
    9  0.000  0.000  0.002  0.001  0.000  0.000  0.000  0.000  0.000  0.000  0.000  0.000  0.000  0.000  0.000  0.000  0.004
   10  0.000  0.002  0.004  0.000  0.000  0.000  0.000  0.000  0.000  0.000  0.000  0.000  0.000  0.000  0.000  0.000  0.007
   11  0.000  0.000  0.002  0.002  0.000  0.000  0.000  0.000  0.000  0.000  0.000  0.000  0.000  0.000  0.000  0.000  0.004
   12  0.000  0.004  0.007  0.000  0.000  0.000  0.000  0.000  0.000  0.000  0.000  0.000  0.000  0.000  0.000  0.000  0.011
   13  0.000  0.002  0.005  0.000  0.000  0.000  0.000  0.000  0.000  0.000  0.000  0.000  0.000  0.000  0.000  0.000  0.007
   14  0.000  0.002  0.000  0.000  0.000  0.000  0.000  0.000  0.000  0.000  0.000  0.000  0.000  0.000  0.000  0.000  0.003
   15  0.000  0.000  0.001  0.000  0.000  0.000  0.000  0.000  0.000  0.000  0.000  0.000  0.000  0.000  0.000  0.000  0.001
   16  0.001  0.000  0.006  0.000  0.000  0.000  0.000  0.000  0.000  0.000  0.000  0.000  0.000  0.000  0.000  0.000  0.007
   17  0.001  0.000  0.005  0.002  0.000  0.000  0.000  0.000  0.000  0.000  0.000  0.000  0.000  0.000  0.000  0.000  0.008
   18  0.000  0.000  0.007  0.002  0.000  0.000  0.000  0.000  0.000  0.000  0.000  0.000  0.000  0.000  0.000  0.000  0.009
   19  0.001  0.002  0.002  0.000  0.000  0.000  0.000  0.000  0.000  0.000  0.000  0.000  0.000  0.000  0.000  0.000  0.004
   20  0.000  0.005  0.001  0.000  0.000  0.000  0.000  0.000  0.000  0.000  0.000  0.000  0.000  0.000  0.000  0.000  0.007
   21  0.002  0.001  0.013  0.003  0.000  0.000  0.000  0.000  0.000  0.000  0.000  0.000  0.000  0.000  0.000  0.000  0.019
   22  0.000  0.001  0.005  0.000  0.000  0.000  0.000  0.000  0.000  0.000  0.000  0.000  0.000  0.000  0.000  0.000  0.006
   23  0.000  0.000  0.002  0.000  0.000  0.000  0.000  0.000  0.000  0.000  0.000  0.000  0.000  0.000  0.000  0.000  0.002
   24  0.002  0.001  0.012  0.002  0.000  0.000  0.000  0.000  0.000  0.000  0.000  0.000  0.000  0.000  0.000  0.000  0.016
   25  0.000  0.001  0.008  0.000  0.000  0.000  0.000  0.000  0.000  0.000  0.000  0.000  0.000  0.000  0.000  0.000  0.010
   26  0.000  0.016  0.000  0.000  0.000  0.000  0.000  0.000  0.000  0.000  0.000  0.000  0.000  0.000  0.000  0.000  0.017
   27  0.002  0.001  0.008  0.003  0.000  0.000  0.000  0.000  0.000  0.000  0.000  0.000  0.000  0.000  0.000  0.000  0.013
   28  0.000  0.000  0.002  0.000  0.000  0.000  0.000  0.000  0.000  0.000  0.000  0.000  0.000  0.000  0.000  0.000  0.003
   29  0.000  0.000  0.001  0.000  0.000  0.000  0.000  0.000  0.000  0.000  0.000  0.000  0.000  0.000  0.000  0.000  0.002
   30  0.001  0.001  0.011  0.001  0.000  0.000  0.000  0.000  0.000  0.000  0.000  0.000  0.000  0.000  0.000  0.000  0.015
   31  0.001  0.003  0.002  0.000  0.000  0.000  0.000  0.000  0.000  0.000  0.000  0.000  0.000  0.000  0.000  0.000  0.006
   32  0.000  0.007  0.001  0.002  0.000  0.000  0.000  0.000  0.000  0.000  0.000  0.000  0.000  0.000  0.000  0.000  0.011
   33  0.000  0.000  0.003  0.000  0.000  0.000  0.000  0.000  0.000  0.000  0.000  0.000  0.000  0.000  0.000  0.000  0.003
   34  0.002  0.000  0.011  0.003  0.000  0.000  0.000  0.000  0.000  0.000  0.000  0.000  0.000  0.000  0.000  0.000  0.017
   35  0.003  0.000  0.018  0.005  0.000  0.000  0.000  0.000  0.000  0.000  0.000  0.000  0.000  0.000  0.000  0.000  0.025
   36  0.000  0.000  0.003  0.000  0.000  0.000  0.000  0.000  0.000  0.000  0.000  0.000  0.000  0.000  0.000  0.000  0.003
   37  0.000  0.000  0.000  0.000  0.000  0.001  0.000  0.000  0.000  0.000  0.000  0.000  0.000  0.000  0.000  0.000  0.001
   38  0.000  0.000  0.000  0.000  0.000  0.000  0.000  0.000  0.000  0.000  0.000  0.000  0.000  0.000  0.000  0.000  0.001
   39  0.000  0.000  0.000  0.000  0.000  0.000  0.000  0.000  0.000  0.000  0.000  0.000  0.000  0.000  0.000  0.000  0.001
   40  0.000  0.000  0.000  0.000  0.000  0.000  0.000  0.000  0.000  0.000  0.000  0.000  0.000  0.000  0.000  0.000  0.001
   41  0.003  0.001  0.003  0.000  0.007  0.012  0.013  0.003  0.000  0.000  0.000  0.000  0.000  0.000  0.000  0.000  0.043
   42  0.004  0.000  0.000  0.001  0.085  0.005  0.039  0.000  0.009  0.000  0.000  0.000  0.000  0.000  0.000  0.000  0.143
   43  0.002  0.001  0.000  0.000  0.000  0.000  0.000  0.000  0.000  0.000  0.000  0.000  0.001  0.000  0.000  0.000  0.005
   44  0.002  0.000  0.000  0.000  0.000  0.000  0.000  0.000  0.000  0.000  0.000  0.000  0.001  0.000  0.000  0.000  0.004
   45  0.001  0.000  0.000  0.000  0.000  0.000  0.000  0.000  0.002  0.000  0.000  0.000  0.000  0.000  0.000  0.000  0.003
   46  0.001  0.000  0.000  0.000  0.000  0.000  0.000  0.000  0.001  0.000  0.000  0.000  0.000  0.000  0.000  0.000  0.003
   47  0.002  0.000  0.000  0.000  0.000  0.000  0.000  0.000  0.000  0.000  0.000  0.000  0.001  0.000  0.000  0.000  0.004
   48  0.001  0.000  0.000  0.000  0.000  0.001  0.000  0.000  0.000  0.000  0.000  0.000  0.000  0.000  0.000  0.000  0.002
   49  0.002  0.000  0.000  0.000  0.000  0.000  0.000  0.000  0.000  0.000  0.001  0.000  0.000  0.000  0.000  0.000  0.003
   50  0.002  0.000  0.000  0.000  0.000  0.000  0.000  0.000  0.000  0.000  0.000  0.000  0.000  0.000  0.000  0.000  0.003
   51  0.001  0.000  0.000  0.000  0.000  0.001  0.001  0.000  0.000  0.000  0.000  0.000  0.000  0.000  0.000  0.000  0.002
   52  0.002  0.000  0.000  0.000  0.000  0.000  0.000  0.000  0.000  0.000  0.000  0.000  0.002  0.000  0.000  0.000  0.005
   53  0.002  0.000  0.000  0.000  0.000  0.000  0.000  0.000  0.000  0.000  0.001  0.000  0.000  0.000  0.000  0.000  0.004
   54  0.002  0.000  0.000  0.000  0.000  0.000  0.000  0.000  0.000  0.000  0.001  0.000  0.000  0.000  0.000  0.000  0.004
   55  0.039  0.002  0.001  0.001  0.004  0.003  0.000  0.000  0.000  0.000  0.000  0.000  0.000  0.000  0.000  0.000  0.050
   56  0.051  0.002  0.000  0.001  0.009  0.001  0.001  0.000  0.000  0.000  0.000  0.000  0.000  0.000  0.000  0.000  0.066
   57  0.015  0.000  0.001  0.000  0.001  0.000  0.003  0.001  0.000  0.000  0.000  0.000  0.000  0.000  0.000  0.000  0.021
   58  0.015  0.000  0.001  0.000  0.000  0.000  0.002  0.001  0.001  0.000  0.000  0.000  0.000  0.000  0.000  0.000  0.020
   59  0.006  0.000  0.000  0.001  0.000  0.000  0.000  0.000  0.000  0.000  0.000  0.000  0.000  0.000  0.000  0.000  0.008
   60  0.037  0.000  0.000  0.001  0.000  0.000  0.000  0.000  0.000  0.000  0.000  0.000  0.000  0.000  0.000  0.000  0.040
tot    0.216  0.120  0.167  0.038  0.106  0.024  0.060  0.006  0.014  0.000  0.003  0.001  0.006  0.000  0.002  0.000  0.762
```

In LAK, on a 4×3×3 mesh, the highest filled level is at 4.5579 eV. The settings and the last cycles are below, and then, as a sample of VASP's projections, those of the highest filled band at the first k-point. The atoms are 36 O, 4 K, 2 Ag, 12 Sb, 4 Hg, 2 Tl, in that order.

```
ENCUT = 500
ISMEAR = 0
SIGMA = 0.03
METAGGA = LAK
LORBIT = 1
RWIGS = 0.85 1.45 1.45 1.39 1.32 1.45

       N       E                     dE             d eps       ncg     rms          rms(c)
DAV:  10     0.488744354614E+03   -0.56541E-04   -0.62870E-04 15952   0.273E-01    0.342E-01
DAV:  11     0.488744377803E+03    0.23189E-04   -0.32644E-04 12888   0.199E-01
   1 F= 0.48874438E+03 E0= 0.48874438E+03  d E =-.107598E-16

band   290 # energy    4.12198215 # occ.  2.00000000
ion      s     py     pz     px    dxy    dyz    dz2    dxz  x2-y2  fy3x2   fxyz   fyz2    fz3   fxz2   fzx2    fx3    tot
    1  0.001  0.006  0.000  0.000  0.000  0.000  0.000  0.000  0.000  0.000  0.000  0.000  0.000  0.000  0.000  0.000  0.007
    2  0.001  0.004  0.000  0.000  0.000  0.000  0.000  0.000  0.000  0.000  0.000  0.000  0.000  0.000  0.000  0.000  0.005
    3  0.000  0.000  0.002  0.000  0.000  0.000  0.000  0.000  0.000  0.000  0.000  0.000  0.000  0.000  0.000  0.000  0.003
    4  0.000  0.001  0.009  0.001  0.000  0.000  0.000  0.000  0.000  0.000  0.000  0.000  0.000  0.000  0.000  0.000  0.011
    5  0.000  0.001  0.002  0.000  0.000  0.000  0.000  0.000  0.000  0.000  0.000  0.000  0.000  0.000  0.000  0.000  0.003
    6  0.000  0.000  0.000  0.000  0.000  0.000  0.000  0.000  0.000  0.000  0.000  0.000  0.000  0.000  0.000  0.000  0.001
    7  0.002  0.024  0.000  0.000  0.000  0.000  0.000  0.000  0.000  0.000  0.000  0.000  0.000  0.000  0.000  0.000  0.026
    8  0.002  0.029  0.000  0.000  0.000  0.000  0.000  0.000  0.000  0.000  0.000  0.000  0.000  0.000  0.000  0.000  0.031
    9  0.000  0.000  0.002  0.001  0.000  0.000  0.000  0.000  0.000  0.000  0.000  0.000  0.000  0.000  0.000  0.000  0.004
   10  0.000  0.001  0.004  0.000  0.000  0.000  0.000  0.000  0.000  0.000  0.000  0.000  0.000  0.000  0.000  0.000  0.006
   11  0.000  0.000  0.002  0.002  0.000  0.000  0.000  0.000  0.000  0.000  0.000  0.000  0.000  0.000  0.000  0.000  0.004
   12  0.000  0.003  0.007  0.000  0.000  0.000  0.000  0.000  0.000  0.000  0.000  0.000  0.000  0.000  0.000  0.000  0.011
   13  0.000  0.001  0.005  0.000  0.000  0.000  0.000  0.000  0.000  0.000  0.000  0.000  0.000  0.000  0.000  0.000  0.007
   14  0.000  0.001  0.000  0.000  0.000  0.000  0.000  0.000  0.000  0.000  0.000  0.000  0.000  0.000  0.000  0.000  0.002
   15  0.000  0.000  0.001  0.000  0.000  0.000  0.000  0.000  0.000  0.000  0.000  0.000  0.000  0.000  0.000  0.000  0.001
   16  0.001  0.000  0.004  0.000  0.000  0.000  0.000  0.000  0.000  0.000  0.000  0.000  0.000  0.000  0.000  0.000  0.006
   17  0.001  0.000  0.004  0.001  0.000  0.000  0.000  0.000  0.000  0.000  0.000  0.000  0.000  0.000  0.000  0.000  0.007
   18  0.000  0.000  0.006  0.002  0.000  0.000  0.000  0.000  0.000  0.000  0.000  0.000  0.000  0.000  0.000  0.000  0.009
   19  0.001  0.002  0.002  0.000  0.000  0.000  0.000  0.000  0.000  0.000  0.000  0.000  0.000  0.000  0.000  0.000  0.004
   20  0.000  0.004  0.001  0.000  0.000  0.000  0.000  0.000  0.000  0.000  0.000  0.000  0.000  0.000  0.000  0.000  0.006
   21  0.002  0.001  0.015  0.004  0.000  0.000  0.000  0.000  0.000  0.000  0.000  0.000  0.000  0.000  0.000  0.000  0.022
   22  0.000  0.001  0.005  0.000  0.000  0.000  0.000  0.000  0.000  0.000  0.000  0.000  0.000  0.000  0.000  0.000  0.005
   23  0.000  0.000  0.002  0.000  0.000  0.000  0.000  0.000  0.000  0.000  0.000  0.000  0.000  0.000  0.000  0.000  0.002
   24  0.002  0.001  0.011  0.002  0.000  0.000  0.000  0.000  0.000  0.000  0.000  0.000  0.000  0.000  0.000  0.000  0.015
   25  0.000  0.001  0.009  0.000  0.000  0.000  0.000  0.000  0.000  0.000  0.000  0.000  0.000  0.000  0.000  0.000  0.010
   26  0.000  0.015  0.000  0.001  0.000  0.000  0.000  0.000  0.000  0.000  0.000  0.000  0.000  0.000  0.000  0.000  0.015
   27  0.001  0.001  0.007  0.002  0.000  0.000  0.000  0.000  0.000  0.000  0.000  0.000  0.000  0.000  0.000  0.000  0.011
   28  0.000  0.000  0.002  0.000  0.000  0.000  0.000  0.000  0.000  0.000  0.000  0.000  0.000  0.000  0.000  0.000  0.002
   29  0.000  0.000  0.001  0.000  0.000  0.000  0.000  0.000  0.000  0.000  0.000  0.000  0.000  0.000  0.000  0.000  0.001
   30  0.001  0.002  0.009  0.001  0.000  0.000  0.000  0.000  0.000  0.000  0.000  0.000  0.000  0.000  0.000  0.000  0.013
   31  0.001  0.003  0.002  0.000  0.000  0.000  0.000  0.000  0.000  0.000  0.000  0.000  0.000  0.000  0.000  0.000  0.006
   32  0.000  0.007  0.002  0.002  0.000  0.000  0.000  0.000  0.000  0.000  0.000  0.000  0.000  0.000  0.000  0.000  0.011
   33  0.000  0.000  0.003  0.000  0.000  0.000  0.000  0.000  0.000  0.000  0.000  0.000  0.000  0.000  0.000  0.000  0.003
   34  0.002  0.000  0.013  0.004  0.000  0.000  0.000  0.000  0.000  0.000  0.000  0.000  0.000  0.000  0.000  0.000  0.019
   35  0.003  0.000  0.020  0.006  0.000  0.000  0.000  0.000  0.000  0.000  0.000  0.000  0.000  0.000  0.000  0.000  0.029
   36  0.000  0.000  0.003  0.000  0.000  0.000  0.000  0.000  0.000  0.000  0.000  0.000  0.000  0.000  0.000  0.000  0.003
   37  0.000  0.000  0.000  0.000  0.000  0.000  0.000  0.000  0.000  0.000  0.000  0.000  0.000  0.000  0.000  0.000  0.001
   38  0.000  0.000  0.000  0.000  0.000  0.000  0.000  0.000  0.000  0.000  0.000  0.000  0.000  0.000  0.000  0.000  0.001
   39  0.000  0.000  0.000  0.000  0.000  0.000  0.000  0.000  0.000  0.000  0.000  0.000  0.000  0.000  0.000  0.000  0.001
   40  0.000  0.000  0.000  0.000  0.000  0.000  0.000  0.000  0.000  0.000  0.000  0.000  0.000  0.000  0.000  0.000  0.001
   41  0.003  0.001  0.004  0.000  0.004  0.017  0.016  0.003  0.000  0.000  0.000  0.000  0.000  0.000  0.000  0.000  0.049
   42  0.004  0.001  0.000  0.002  0.073  0.005  0.035  0.000  0.009  0.000  0.000  0.000  0.000  0.000  0.000  0.000  0.129
   43  0.002  0.001  0.000  0.000  0.000  0.000  0.000  0.000  0.000  0.000  0.000  0.000  0.001  0.000  0.000  0.000  0.005
   44  0.002  0.000  0.000  0.000  0.000  0.000  0.000  0.000  0.000  0.000  0.000  0.000  0.001  0.000  0.000  0.000  0.004
   45  0.001  0.000  0.000  0.000  0.000  0.000  0.000  0.000  0.002  0.000  0.000  0.000  0.000  0.000  0.000  0.000  0.003
   46  0.001  0.000  0.000  0.000  0.000  0.000  0.000  0.000  0.001  0.000  0.000  0.000  0.000  0.000  0.000  0.000  0.002
   47  0.002  0.000  0.000  0.000  0.000  0.000  0.000  0.000  0.000  0.000  0.000  0.000  0.001  0.000  0.000  0.000  0.003
   48  0.000  0.000  0.000  0.000  0.000  0.001  0.000  0.000  0.000  0.000  0.000  0.000  0.000  0.000  0.000  0.000  0.002
   49  0.001  0.000  0.000  0.000  0.000  0.000  0.000  0.000  0.000  0.000  0.001  0.000  0.000  0.000  0.000  0.000  0.003
   50  0.002  0.000  0.000  0.000  0.000  0.000  0.000  0.000  0.000  0.000  0.000  0.000  0.000  0.000  0.000  0.000  0.003
   51  0.000  0.000  0.000  0.000  0.000  0.000  0.001  0.000  0.000  0.000  0.000  0.000  0.000  0.000  0.000  0.000  0.002
   52  0.002  0.000  0.000  0.000  0.000  0.000  0.000  0.000  0.000  0.000  0.000  0.000  0.002  0.000  0.000  0.000  0.004
   53  0.002  0.000  0.000  0.000  0.000  0.000  0.000  0.000  0.000  0.000  0.001  0.000  0.000  0.000  0.000  0.000  0.003
   54  0.002  0.000  0.000  0.000  0.000  0.000  0.000  0.000  0.000  0.000  0.001  0.000  0.000  0.000  0.000  0.000  0.004
   55  0.049  0.003  0.001  0.001  0.004  0.004  0.000  0.000  0.000  0.000  0.000  0.000  0.000  0.000  0.000  0.000  0.062
   56  0.061  0.002  0.001  0.001  0.010  0.001  0.001  0.000  0.000  0.000  0.000  0.000  0.000  0.000  0.000  0.000  0.078
   57  0.012  0.000  0.001  0.000  0.000  0.000  0.002  0.001  0.000  0.000  0.000  0.000  0.000  0.000  0.000  0.000  0.016
   58  0.011  0.000  0.001  0.000  0.000  0.000  0.001  0.001  0.001  0.000  0.000  0.000  0.000  0.000  0.000  0.000  0.015
   59  0.004  0.000  0.000  0.001  0.000  0.000  0.000  0.000  0.000  0.000  0.000  0.000  0.000  0.000  0.000  0.000  0.005
   60  0.035  0.000  0.000  0.001  0.000  0.000  0.000  0.000  0.000  0.000  0.000  0.000  0.000  0.000  0.000  0.000  0.038
tot    0.220  0.119  0.164  0.039  0.093  0.030  0.058  0.005  0.013  0.000  0.003  0.001  0.005  0.000  0.002  0.000  0.753
```

The filled states of r²SCAN, per eV and atom, summed from VASP's projections with a Gaussian of standard deviation 0.15 eV, and the two spectra in barns per eV and atom, are below. Rows with next to no filled states are left out.

| Binding energy (eV) | O s | O p | K s | K p | Ag d | Sb s | Sb p | Sb d | Sb f | Hg s | Hg p | Hg d | Tl s | Tl d | At 1.5 keV | At 6 keV |
| --- | --- | --- | --- | --- | --- | --- | --- | --- | --- | --- | --- | --- | --- | --- | --- | --- |
| -0.2 | 0.000 | 0.003 | 0.000 | 0.000 | 0.002 | 0.000 | 0.000 | 0.000 | 0.000 | 0.002 | 0.000 | 0.000 | 0.000 | 0.000 | 15.3 | 0.467 |
| 0.0 | 0.001 | 0.014 | 0.000 | 0.000 | 0.009 | 0.000 | 0.000 | 0.000 | 0.000 | 0.007 | 0.001 | 0.001 | 0.000 | 0.000 | 33.7 | 1.03 |
| 0.2 | 0.001 | 0.023 | 0.000 | 0.000 | 0.014 | 0.000 | 0.000 | 0.001 | 0.001 | 0.011 | 0.001 | 0.002 | 0.001 | 0.000 | 56.9 | 1.67 |
| 0.4 | 0.001 | 0.034 | 0.000 | 0.000 | 0.015 | 0.000 | 0.000 | 0.001 | 0.001 | 0.012 | 0.002 | 0.003 | 0.002 | 0.000 | 96 | 2.43 |
| 0.6 | 0.001 | 0.081 | 0.000 | 0.000 | 0.044 | 0.000 | 0.001 | 0.002 | 0.002 | 0.011 | 0.002 | 0.004 | 0.007 | 0.000 | 167 | 3.46 |
| 0.8 | 0.002 | 0.186 | 0.000 | 0.000 | 0.112 | 0.000 | 0.001 | 0.004 | 0.003 | 0.005 | 0.001 | 0.003 | 0.017 | 0.000 | 238 | 4.37 |
| 1.0 | 0.002 | 0.265 | 0.000 | 0.000 | 0.092 | 0.000 | 0.001 | 0.005 | 0.005 | 0.002 | 0.000 | 0.003 | 0.020 | 0.001 | 251 | 4.56 |
| 1.2 | 0.002 | 0.390 | 0.000 | 0.000 | 0.037 | 0.000 | 0.002 | 0.007 | 0.006 | 0.001 | 0.000 | 0.008 | 0.015 | 0.001 | 234 | 4.45 |
| 1.4 | 0.002 | 0.512 | 0.000 | 0.000 | 0.032 | 0.001 | 0.003 | 0.011 | 0.009 | 0.001 | 0.001 | 0.016 | 0.007 | 0.001 | 253 | 4.86 |
| 1.6 | 0.003 | 0.620 | 0.000 | 0.001 | 0.047 | 0.001 | 0.004 | 0.017 | 0.012 | 0.001 | 0.001 | 0.020 | 0.004 | 0.001 | 319 | 5.83 |
| 1.8 | 0.003 | 0.648 | 0.000 | 0.003 | 0.084 | 0.001 | 0.006 | 0.020 | 0.016 | 0.002 | 0.001 | 0.019 | 0.004 | 0.001 | 406 | 7.01 |
| 2.0 | 0.003 | 0.652 | 0.000 | 0.005 | 0.124 | 0.001 | 0.008 | 0.023 | 0.019 | 0.002 | 0.002 | 0.021 | 0.003 | 0.001 | 486 | 8.02 |
| 2.2 | 0.003 | 0.596 | 0.000 | 0.005 | 0.136 | 0.001 | 0.009 | 0.025 | 0.019 | 0.001 | 0.002 | 0.018 | 0.002 | 0.001 | 545 | 8.72 |
| 2.4 | 0.003 | 0.560 | 0.001 | 0.004 | 0.164 | 0.001 | 0.011 | 0.029 | 0.017 | 0.001 | 0.003 | 0.015 | 0.001 | 0.001 | 587 | 9.23 |
| 2.6 | 0.003 | 0.558 | 0.001 | 0.003 | 0.173 | 0.001 | 0.014 | 0.032 | 0.017 | 0.001 | 0.004 | 0.015 | 0.001 | 0.001 | 589 | 9.33 |
| 2.8 | 0.003 | 0.496 | 0.001 | 0.002 | 0.142 | 0.002 | 0.014 | 0.031 | 0.014 | 0.001 | 0.004 | 0.015 | 0.001 | 0.001 | 524 | 8.56 |
| 3.0 | 0.004 | 0.363 | 0.001 | 0.001 | 0.091 | 0.002 | 0.013 | 0.023 | 0.009 | 0.002 | 0.003 | 0.013 | 0.001 | 0.001 | 413 | 7.14 |
| 3.2 | 0.005 | 0.284 | 0.001 | 0.001 | 0.048 | 0.002 | 0.015 | 0.017 | 0.006 | 0.002 | 0.002 | 0.012 | 0.001 | 0.000 | 314 | 5.94 |
| 3.4 | 0.007 | 0.276 | 0.001 | 0.001 | 0.032 | 0.003 | 0.018 | 0.018 | 0.005 | 0.002 | 0.001 | 0.013 | 0.001 | 0.000 | 259 | 5.4 |
| 3.6 | 0.007 | 0.244 | 0.001 | 0.001 | 0.026 | 0.002 | 0.018 | 0.017 | 0.004 | 0.003 | 0.001 | 0.014 | 0.001 | 0.000 | 234 | 5.28 |
| 3.8 | 0.006 | 0.201 | 0.000 | 0.001 | 0.022 | 0.002 | 0.017 | 0.015 | 0.003 | 0.005 | 0.001 | 0.016 | 0.002 | 0.000 | 221 | 5.4 |
| 4.0 | 0.006 | 0.177 | 0.000 | 0.001 | 0.017 | 0.002 | 0.018 | 0.014 | 0.003 | 0.006 | 0.001 | 0.019 | 0.002 | 0.000 | 220 | 5.87 |
| 4.2 | 0.007 | 0.163 | 0.000 | 0.001 | 0.011 | 0.003 | 0.022 | 0.014 | 0.002 | 0.006 | 0.001 | 0.025 | 0.003 | 0.000 | 238 | 7.01 |
| 4.4 | 0.009 | 0.172 | 0.000 | 0.001 | 0.008 | 0.004 | 0.031 | 0.014 | 0.002 | 0.008 | 0.001 | 0.037 | 0.006 | 0.000 | 285 | 9.12 |
| 4.6 | 0.012 | 0.196 | 0.000 | 0.001 | 0.007 | 0.005 | 0.040 | 0.014 | 0.003 | 0.009 | 0.001 | 0.060 | 0.011 | 0.000 | 351 | 11.9 |
| 4.8 | 0.013 | 0.198 | 0.000 | 0.001 | 0.006 | 0.006 | 0.045 | 0.013 | 0.003 | 0.007 | 0.001 | 0.077 | 0.012 | 0.001 | 426 | 14.9 |
| 5.0 | 0.012 | 0.187 | 0.000 | 0.001 | 0.005 | 0.006 | 0.046 | 0.012 | 0.003 | 0.007 | 0.001 | 0.099 | 0.013 | 0.001 | 531 | 19.1 |
| 5.2 | 0.011 | 0.187 | 0.000 | 0.001 | 0.005 | 0.006 | 0.050 | 0.010 | 0.003 | 0.009 | 0.001 | 0.160 | 0.017 | 0.001 | 701 | 25.8 |
| 5.4 | 0.008 | 0.186 | 0.000 | 0.001 | 0.005 | 0.005 | 0.053 | 0.009 | 0.004 | 0.010 | 0.001 | 0.249 | 0.017 | 0.001 | 903 | 33.6 |
| 5.6 | 0.007 | 0.176 | 0.000 | 0.001 | 0.005 | 0.005 | 0.054 | 0.008 | 0.003 | 0.007 | 0.001 | 0.311 | 0.011 | 0.001 | 1050 | 39.2 |
| 5.8 | 0.006 | 0.166 | 0.000 | 0.001 | 0.006 | 0.006 | 0.054 | 0.007 | 0.003 | 0.004 | 0.001 | 0.325 | 0.007 | 0.000 | 1100 | 40.8 |
| 6.0 | 0.006 | 0.160 | 0.000 | 0.001 | 0.006 | 0.007 | 0.053 | 0.006 | 0.003 | 0.003 | 0.001 | 0.306 | 0.005 | 0.000 | 1030 | 38.2 |
| 6.2 | 0.006 | 0.138 | 0.000 | 0.000 | 0.005 | 0.007 | 0.049 | 0.005 | 0.003 | 0.002 | 0.001 | 0.236 | 0.002 | 0.000 | 895 | 33.3 |
| 6.4 | 0.005 | 0.120 | 0.000 | 0.000 | 0.004 | 0.007 | 0.048 | 0.004 | 0.002 | 0.001 | 0.000 | 0.202 | 0.001 | 0.000 | 784 | 29.3 |
| 6.6 | 0.005 | 0.128 | 0.000 | 0.000 | 0.004 | 0.011 | 0.054 | 0.004 | 0.003 | 0.001 | 0.000 | 0.212 | 0.001 | 0.000 | 691 | 25.9 |
| 6.8 | 0.005 | 0.125 | 0.000 | 0.000 | 0.003 | 0.011 | 0.056 | 0.003 | 0.003 | 0.001 | 0.000 | 0.147 | 0.001 | 0.000 | 549 | 20.7 |
| 7.0 | 0.004 | 0.082 | 0.000 | 0.000 | 0.001 | 0.011 | 0.037 | 0.001 | 0.002 | 0.002 | 0.000 | 0.070 | 0.001 | 0.000 | 412 | 15.8 |
| 7.2 | 0.004 | 0.047 | 0.000 | 0.000 | 0.001 | 0.014 | 0.017 | 0.001 | 0.001 | 0.007 | 0.001 | 0.104 | 0.000 | 0.000 | 347 | 13.5 |
| 7.4 | 0.006 | 0.042 | 0.000 | 0.000 | 0.001 | 0.019 | 0.013 | 0.001 | 0.001 | 0.008 | 0.001 | 0.094 | 0.000 | 0.000 | 278 | 11 |
| 7.6 | 0.005 | 0.030 | 0.000 | 0.000 | 0.000 | 0.016 | 0.009 | 0.000 | 0.001 | 0.002 | 0.000 | 0.024 | 0.000 | 0.000 | 162 | 6.55 |
| 7.8 | 0.003 | 0.017 | 0.000 | 0.000 | 0.000 | 0.011 | 0.005 | 0.000 | 0.001 | 0.000 | 0.000 | 0.002 | 0.000 | 0.000 | 68.3 | 2.9 |
| 8.0 | 0.003 | 0.013 | 0.000 | 0.000 | 0.000 | 0.010 | 0.004 | 0.000 | 0.001 | 0.000 | 0.000 | 0.001 | 0.000 | 0.000 | 30.7 | 1.41 |
| 8.2 | 0.003 | 0.014 | 0.000 | 0.000 | 0.000 | 0.011 | 0.004 | 0.000 | 0.001 | 0.000 | 0.000 | 0.000 | 0.000 | 0.000 | 22.9 | 1.11 |
| 8.4 | 0.002 | 0.013 | 0.000 | 0.000 | 0.000 | 0.011 | 0.004 | 0.000 | 0.000 | 0.000 | 0.000 | 0.000 | 0.000 | 0.000 | 24.5 | 1.21 |
| 8.6 | 0.003 | 0.016 | 0.000 | 0.000 | 0.000 | 0.014 | 0.004 | 0.000 | 0.001 | 0.000 | 0.000 | 0.000 | 0.000 | 0.000 | 32.6 | 1.62 |
| 8.8 | 0.006 | 0.027 | 0.000 | 0.000 | 0.000 | 0.026 | 0.006 | 0.001 | 0.001 | 0.000 | 0.000 | 0.000 | 0.000 | 0.000 | 46 | 2.29 |
| 9.0 | 0.008 | 0.036 | 0.000 | 0.000 | 0.000 | 0.036 | 0.008 | 0.001 | 0.001 | 0.000 | 0.000 | 0.000 | 0.000 | 0.001 | 56.6 | 2.82 |
| 9.2 | 0.007 | 0.031 | 0.000 | 0.000 | 0.000 | 0.033 | 0.006 | 0.002 | 0.001 | 0.000 | 0.000 | 0.000 | 0.000 | 0.001 | 62.6 | 3.09 |
| 9.4 | 0.007 | 0.029 | 0.000 | 0.000 | 0.000 | 0.033 | 0.004 | 0.002 | 0.000 | 0.000 | 0.000 | 0.000 | 0.000 | 0.001 | 86.6 | 4.09 |
| 9.6 | 0.009 | 0.036 | 0.000 | 0.000 | 0.000 | 0.044 | 0.004 | 0.002 | 0.000 | 0.000 | 0.000 | 0.000 | 0.000 | 0.004 | 215 | 9.34 |
| 9.8 | 0.013 | 0.060 | 0.000 | 0.000 | 0.000 | 0.074 | 0.008 | 0.003 | 0.001 | 0.000 | 0.000 | 0.000 | 0.000 | 0.047 | 630 | 25.9 |
| 10.0 | 0.018 | 0.091 | 0.000 | 0.002 | 0.000 | 0.110 | 0.015 | 0.003 | 0.001 | 0.000 | 0.000 | 0.000 | 0.000 | 0.345 | 1340 | 53.8 |
| 10.2 | 0.015 | 0.084 | 0.000 | 0.003 | 0.000 | 0.100 | 0.015 | 0.002 | 0.001 | 0.000 | 0.000 | 0.000 | 0.000 | 0.738 | 1740 | 69.2 |
| 10.4 | 0.005 | 0.034 | 0.000 | 0.001 | 0.000 | 0.040 | 0.006 | 0.001 | 0.000 | 0.000 | 0.000 | 0.000 | 0.000 | 0.388 | 1320 | 52.1 |
| 10.6 | 0.001 | 0.004 | 0.000 | 0.000 | 0.000 | 0.005 | 0.001 | 0.000 | 0.000 | 0.000 | 0.000 | 0.000 | 0.000 | 0.045 | 569 | 22.5 |
| 10.8 | 0.000 | 0.000 | 0.000 | 0.000 | 0.000 | 0.000 | 0.000 | 0.000 | 0.000 | 0.000 | 0.000 | 0.000 | 0.000 | 0.001 | 138 | 5.46 |
| 11.6 | 0.000 | 0.000 | 0.000 | 0.001 | 0.000 | 0.000 | 0.000 | 0.000 | 0.000 | 0.000 | 0.000 | 0.000 | 0.000 | 0.000 | 22.8 | 0.273 |
| 11.8 | 0.000 | 0.000 | 0.000 | 0.031 | 0.000 | 0.000 | 0.000 | 0.000 | 0.000 | 0.000 | 0.000 | 0.000 | 0.000 | 0.000 | 98 | 1.18 |
| 12.0 | 0.001 | 0.002 | 0.000 | 0.272 | 0.000 | 0.001 | 0.000 | 0.000 | 0.000 | 0.000 | 0.000 | 0.000 | 0.000 | 0.000 | 246 | 2.96 |
| 12.2 | 0.003 | 0.004 | 0.000 | 0.636 | 0.000 | 0.001 | 0.000 | 0.000 | 0.000 | 0.000 | 0.000 | 0.000 | 0.000 | 0.001 | 368 | 4.43 |
| 12.4 | 0.002 | 0.003 | 0.000 | 0.484 | 0.000 | 0.001 | 0.000 | 0.000 | 0.000 | 0.000 | 0.000 | 0.000 | 0.000 | 0.001 | 339 | 4.1 |
| 12.6 | 0.000 | 0.001 | 0.000 | 0.164 | 0.000 | 0.000 | 0.000 | 0.000 | 0.000 | 0.000 | 0.000 | 0.000 | 0.000 | 0.000 | 219 | 2.65 |
| 12.8 | 0.000 | 0.000 | 0.000 | 0.163 | 0.000 | 0.000 | 0.000 | 0.000 | 0.000 | 0.000 | 0.000 | 0.000 | 0.000 | 0.000 | 126 | 1.52 |
| 13.0 | 0.000 | 0.000 | 0.000 | 0.066 | 0.000 | 0.000 | 0.000 | 0.000 | 0.000 | 0.000 | 0.000 | 0.000 | 0.000 | 0.000 | 65.3 | 0.786 |
| 13.2 | 0.000 | 0.000 | 0.000 | 0.005 | 0.000 | 0.000 | 0.000 | 0.000 | 0.000 | 0.000 | 0.000 | 0.000 | 0.000 | 0.000 | 23.5 | 0.283 |
| 17.4 | 0.007 | 0.000 | 0.000 | 0.000 | 0.000 | 0.000 | 0.000 | 0.001 | 0.000 | 0.000 | 0.000 | 0.000 | 0.000 | 0.000 | 53.7 | 0.988 |
| 17.6 | 0.068 | 0.000 | 0.000 | 0.000 | 0.000 | 0.000 | 0.001 | 0.007 | 0.000 | 0.000 | 0.000 | 0.000 | 0.000 | 0.000 | 164 | 3.04 |
| 17.8 | 0.232 | 0.001 | 0.000 | 0.000 | 0.000 | 0.001 | 0.005 | 0.022 | 0.001 | 0.000 | 0.000 | 0.000 | 0.000 | 0.000 | 324 | 6.05 |
| 18.0 | 0.361 | 0.002 | 0.000 | 0.001 | 0.000 | 0.002 | 0.010 | 0.031 | 0.002 | 0.000 | 0.000 | 0.000 | 0.000 | 0.000 | 437 | 8.27 |
| 18.2 | 0.303 | 0.002 | 0.000 | 0.000 | 0.000 | 0.002 | 0.011 | 0.023 | 0.002 | 0.000 | 0.000 | 0.000 | 0.000 | 0.000 | 455 | 8.77 |
| 18.4 | 0.284 | 0.002 | 0.000 | 0.000 | 0.000 | 0.003 | 0.015 | 0.016 | 0.003 | 0.000 | 0.000 | 0.000 | 0.000 | 0.000 | 448 | 8.91 |
| 18.6 | 0.361 | 0.003 | 0.000 | 0.000 | 0.000 | 0.005 | 0.023 | 0.017 | 0.005 | 0.000 | 0.000 | 0.000 | 0.000 | 0.000 | 467 | 9.55 |
| 18.8 | 0.356 | 0.002 | 0.000 | 0.001 | 0.000 | 0.005 | 0.026 | 0.012 | 0.006 | 0.000 | 0.000 | 0.000 | 0.000 | 0.000 | 485 | 10.2 |
| 19.0 | 0.412 | 0.002 | 0.000 | 0.001 | 0.000 | 0.004 | 0.037 | 0.007 | 0.008 | 0.000 | 0.000 | 0.000 | 0.000 | 0.000 | 475 | 10.2 |
| 19.2 | 0.358 | 0.002 | 0.000 | 0.001 | 0.000 | 0.004 | 0.034 | 0.003 | 0.007 | 0.000 | 0.000 | 0.000 | 0.000 | 0.000 | 415 | 9.12 |
| 19.4 | 0.201 | 0.002 | 0.000 | 0.001 | 0.000 | 0.011 | 0.016 | 0.002 | 0.003 | 0.000 | 0.000 | 0.000 | 0.000 | 0.000 | 342 | 7.86 |
| 19.6 | 0.243 | 0.003 | 0.000 | 0.001 | 0.000 | 0.027 | 0.014 | 0.004 | 0.003 | 0.000 | 0.000 | 0.000 | 0.000 | 0.000 | 312 | 7.53 |
| 19.8 | 0.252 | 0.003 | 0.000 | 0.001 | 0.000 | 0.030 | 0.014 | 0.003 | 0.003 | 0.000 | 0.000 | 0.000 | 0.000 | 0.000 | 284 | 7.07 |
| 20.0 | 0.146 | 0.002 | 0.000 | 0.000 | 0.000 | 0.020 | 0.008 | 0.001 | 0.002 | 0.000 | 0.000 | 0.000 | 0.000 | 0.000 | 223 | 5.7 |
| 20.2 | 0.113 | 0.002 | 0.000 | 0.000 | 0.000 | 0.020 | 0.004 | 0.001 | 0.001 | 0.000 | 0.000 | 0.000 | 0.000 | 0.000 | 169 | 4.47 |
| 20.4 | 0.098 | 0.001 | 0.000 | 0.000 | 0.000 | 0.020 | 0.003 | 0.000 | 0.001 | 0.000 | 0.000 | 0.000 | 0.000 | 0.000 | 145 | 3.99 |
| 20.6 | 0.102 | 0.001 | 0.000 | 0.000 | 0.000 | 0.024 | 0.002 | 0.000 | 0.000 | 0.000 | 0.000 | 0.000 | 0.000 | 0.000 | 140 | 3.94 |
| 20.8 | 0.113 | 0.001 | 0.000 | 0.000 | 0.000 | 0.029 | 0.002 | 0.000 | 0.000 | 0.000 | 0.000 | 0.000 | 0.000 | 0.000 | 126 | 3.6 |
| 21.0 | 0.063 | 0.001 | 0.000 | 0.000 | 0.000 | 0.017 | 0.001 | 0.000 | 0.000 | 0.000 | 0.000 | 0.000 | 0.000 | 0.000 | 85.6 | 2.48 |
| 21.2 | 0.014 | 0.000 | 0.000 | 0.000 | 0.000 | 0.004 | 0.000 | 0.000 | 0.000 | 0.000 | 0.000 | 0.000 | 0.000 | 0.000 | 39.1 | 1.14 |
| 21.4 | 0.001 | 0.000 | 0.000 | 0.000 | 0.000 | 0.000 | 0.000 | 0.000 | 0.000 | 0.000 | 0.000 | 0.000 | 0.000 | 0.000 | 11.3 | 0.33 |
| 29.0 | 0.000 | 0.000 | 0.001 | 0.000 | 0.000 | 0.000 | 0.000 | 0.000 | 0.000 | 0.000 | 0.000 | 0.000 | 0.000 | 0.000 | 66 | 1.88 |
| 29.2 | 0.000 | 0.000 | 0.025 | 0.000 | 0.000 | 0.000 | 0.000 | 0.000 | 0.000 | 0.000 | 0.000 | 0.000 | 0.000 | 0.000 | 428 | 9.64 |
| 29.4 | 0.000 | 0.000 | 0.196 | 0.000 | 0.000 | 0.000 | 0.000 | 0.038 | 0.000 | 0.000 | 0.000 | 0.000 | 0.000 | 0.000 | 1880 | 33.9 |
| 29.6 | 0.000 | 0.000 | 0.303 | 0.000 | 0.000 | 0.000 | 0.000 | 0.701 | 0.000 | 0.000 | 0.000 | 0.000 | 0.000 | 0.000 | 5370 | 83.4 |
| 29.8 | 0.002 | 0.002 | 0.097 | 0.000 | 0.000 | 0.000 | 0.000 | 2.851 | 0.000 | 0.000 | 0.000 | 0.000 | 0.000 | 0.000 | 9690 | 140 |
| 30.0 | 0.014 | 0.007 | 0.007 | 0.000 | 0.000 | 0.000 | 0.000 | 3.413 | 0.000 | 0.000 | 0.000 | 0.000 | 0.000 | 0.000 | 11100 | 156 |
| 30.2 | 0.024 | 0.007 | 0.000 | 0.000 | 0.000 | 0.000 | 0.000 | 2.116 | 0.000 | 0.000 | 0.000 | 0.000 | 0.000 | 0.000 | 8400 | 116 |
| 30.4 | 0.010 | 0.002 | 0.000 | 0.000 | 0.000 | 0.000 | 0.000 | 0.637 | 0.000 | 0.000 | 0.000 | 0.000 | 0.000 | 0.000 | 4200 | 58 |
| 30.6 | 0.001 | 0.000 | 0.000 | 0.000 | 0.000 | 0.000 | 0.000 | 0.056 | 0.000 | 0.000 | 0.000 | 0.000 | 0.000 | 0.000 | 1360 | 18.8 |
| 30.8 | 0.000 | 0.000 | 0.000 | 0.000 | 0.000 | 0.000 | 0.000 | 0.001 | 0.000 | 0.000 | 0.000 | 0.000 | 0.000 | 0.000 | 271 | 3.74 |

The peaks at 1.5 keV are below. A peak's place in LAK is the energy that has the same share of the electrons above it.

| Phase | Binding energy (eV) | In LAK (eV) | Height (b/eV per atom) | Made of |
| --- | --- | --- | --- | --- |
| F1-1 | 2.5 ± <0.1 | 2.5 | 595 | Ag d 57%, Sb d 21% |
| F1-1 | 5.8 ± <0.1 | 5.8 | 1100 | Hg d 87% |
| F1-1 | 10.2 ± 0.1 | 10.3 | 1740 | Tl d 93% |
| F1-1 | 12.3 ± 0.2 | 12.5 | 373 | K p 98% |
| F1-1 | 18.9 ± 0.5 | 19.4 | 485 | O s 84% |
| F1-1 | 30.0 ± 0.3 | 30.3 | 11100 | Sb d 99% |

### K2TlAgHg2Sb6O18, polymorph F1, ordering F1-26

In r²SCAN, on a 4×3×3 mesh, the highest filled level is at 4.3338 eV. The settings and the last cycles are below, and then, as a sample of VASP's projections, those of the highest filled band at the first k-point. The atoms are 36 O, 4 K, 2 Ag, 12 Sb, 4 Hg, 2 Tl, in that order.

```
ENCUT = 500
ISMEAR = 0
SIGMA = 0.03
METAGGA = R2SCAN
LORBIT = 1
RWIGS = 0.85 1.45 1.45 1.39 1.32 1.45

       N       E                     dE             d eps       ncg     rms          rms(c)
DAV:  10    -0.985237245375E+03    0.42870E-04   -0.11806E-03 19128   0.293E-01    0.295E-01
DAV:  11    -0.985237199778E+03    0.45597E-04   -0.10343E-04 10208   0.203E-01
   1 F= -.98523720E+03 E0= -.98523720E+03  d E =-.439549E-35

band   290 # energy    4.16523738 # occ.  2.00000000
ion      s     py     pz     px    dxy    dyz    dz2    dxz  x2-y2  fy3x2   fxyz   fyz2    fz3   fxz2   fzx2    fx3    tot
    1  0.002  0.011  0.002  0.000  0.000  0.000  0.000  0.000  0.000  0.000  0.000  0.000  0.000  0.000  0.000  0.000  0.014
    2  0.002  0.012  0.000  0.000  0.000  0.000  0.000  0.000  0.000  0.000  0.000  0.000  0.000  0.000  0.000  0.000  0.014
    3  0.001  0.001  0.001  0.000  0.000  0.000  0.000  0.000  0.000  0.000  0.000  0.000  0.000  0.000  0.000  0.000  0.003
    4  0.000  0.001  0.011  0.002  0.000  0.000  0.000  0.000  0.000  0.000  0.000  0.000  0.000  0.000  0.000  0.000  0.014
    5  0.000  0.003  0.009  0.000  0.000  0.000  0.000  0.000  0.000  0.000  0.000  0.000  0.000  0.000  0.000  0.000  0.012
    6  0.001  0.000  0.000  0.000  0.000  0.000  0.000  0.000  0.000  0.000  0.000  0.000  0.000  0.000  0.000  0.000  0.002
    7  0.002  0.012  0.002  0.000  0.000  0.000  0.000  0.000  0.000  0.000  0.000  0.000  0.000  0.000  0.000  0.000  0.015
    8  0.002  0.013  0.000  0.000  0.000  0.000  0.000  0.000  0.000  0.000  0.000  0.000  0.000  0.000  0.000  0.000  0.015
    9  0.000  0.001  0.011  0.002  0.000  0.000  0.000  0.000  0.000  0.000  0.000  0.000  0.000  0.000  0.000  0.000  0.015
   10  0.001  0.001  0.001  0.000  0.000  0.000  0.000  0.000  0.000  0.000  0.000  0.000  0.000  0.000  0.000  0.000  0.003
   11  0.001  0.000  0.000  0.000  0.000  0.000  0.000  0.000  0.000  0.000  0.000  0.000  0.000  0.000  0.000  0.000  0.002
   12  0.000  0.003  0.009  0.000  0.000  0.000  0.000  0.000  0.000  0.000  0.000  0.000  0.000  0.000  0.000  0.000  0.012
   13  0.001  0.001  0.006  0.000  0.000  0.000  0.000  0.000  0.000  0.000  0.000  0.000  0.000  0.000  0.000  0.000  0.007
   14  0.000  0.001  0.001  0.000  0.000  0.000  0.000  0.000  0.000  0.000  0.000  0.000  0.000  0.000  0.000  0.000  0.002
   15  0.000  0.000  0.006  0.000  0.000  0.000  0.000  0.000  0.000  0.000  0.000  0.000  0.000  0.000  0.000  0.000  0.006
   16  0.002  0.000  0.007  0.002  0.000  0.000  0.000  0.000  0.000  0.000  0.000  0.000  0.000  0.000  0.000  0.000  0.012
   17  0.002  0.000  0.006  0.002  0.000  0.000  0.000  0.000  0.000  0.000  0.000  0.000  0.000  0.000  0.000  0.000  0.010
   18  0.000  0.000  0.008  0.001  0.000  0.000  0.000  0.000  0.000  0.000  0.000  0.000  0.000  0.000  0.000  0.000  0.010
   19  0.001  0.001  0.005  0.000  0.000  0.000  0.000  0.000  0.000  0.000  0.000  0.000  0.000  0.000  0.000  0.000  0.007
   20  0.000  0.001  0.001  0.000  0.000  0.000  0.000  0.000  0.000  0.000  0.000  0.000  0.000  0.000  0.000  0.000  0.002
   21  0.002  0.000  0.008  0.002  0.000  0.000  0.000  0.000  0.000  0.000  0.000  0.000  0.000  0.000  0.000  0.000  0.012
   22  0.000  0.000  0.006  0.000  0.000  0.000  0.000  0.000  0.000  0.000  0.000  0.000  0.000  0.000  0.000  0.000  0.006
   23  0.000  0.000  0.009  0.001  0.000  0.000  0.000  0.000  0.000  0.000  0.000  0.000  0.000  0.000  0.000  0.000  0.010
   24  0.002  0.000  0.006  0.002  0.000  0.000  0.000  0.000  0.000  0.000  0.000  0.000  0.000  0.000  0.000  0.000  0.010
   25  0.001  0.003  0.002  0.000  0.000  0.000  0.000  0.000  0.000  0.000  0.000  0.000  0.000  0.000  0.000  0.000  0.006
   26  0.000  0.017  0.000  0.000  0.000  0.000  0.000  0.000  0.000  0.000  0.000  0.000  0.000  0.000  0.000  0.000  0.017
   27  0.002  0.000  0.005  0.002  0.000  0.000  0.000  0.000  0.000  0.000  0.000  0.000  0.000  0.000  0.000  0.000  0.009
   28  0.000  0.000  0.000  0.000  0.000  0.000  0.000  0.000  0.000  0.000  0.000  0.000  0.000  0.000  0.000  0.000  0.001
   29  0.000  0.000  0.001  0.000  0.000  0.000  0.000  0.000  0.000  0.000  0.000  0.000  0.000  0.000  0.000  0.000  0.001
   30  0.002  0.000  0.006  0.003  0.000  0.000  0.000  0.000  0.000  0.000  0.000  0.000  0.000  0.000  0.000  0.000  0.011
   31  0.001  0.003  0.002  0.000  0.000  0.000  0.000  0.000  0.000  0.000  0.000  0.000  0.000  0.000  0.000  0.000  0.006
   32  0.000  0.017  0.000  0.000  0.000  0.000  0.000  0.000  0.000  0.000  0.000  0.000  0.000  0.000  0.000  0.000  0.018
   33  0.000  0.000  0.000  0.000  0.000  0.000  0.000  0.000  0.000  0.000  0.000  0.000  0.000  0.000  0.000  0.000  0.001
   34  0.002  0.000  0.006  0.002  0.000  0.000  0.000  0.000  0.000  0.000  0.000  0.000  0.000  0.000  0.000  0.000  0.010
   35  0.002  0.000  0.007  0.003  0.000  0.000  0.000  0.000  0.000  0.000  0.000  0.000  0.000  0.000  0.000  0.000  0.012
   36  0.000  0.000  0.001  0.000  0.000  0.000  0.000  0.000  0.000  0.000  0.000  0.000  0.000  0.000  0.000  0.000  0.001
   37  0.000  0.000  0.000  0.000  0.000  0.000  0.000  0.000  0.000  0.000  0.000  0.000  0.000  0.000  0.000  0.000  0.001
   38  0.000  0.000  0.000  0.000  0.000  0.000  0.000  0.000  0.000  0.000  0.000  0.000  0.000  0.000  0.000  0.000  0.000
   39  0.000  0.000  0.000  0.000  0.000  0.000  0.000  0.000  0.000  0.000  0.000  0.000  0.000  0.000  0.000  0.000  0.000
   40  0.000  0.000  0.000  0.000  0.000  0.000  0.000  0.000  0.000  0.000  0.000  0.000  0.000  0.000  0.000  0.000  0.001
   41  0.004  0.000  0.000  0.000  0.092  0.000  0.015  0.000  0.000  0.000  0.000  0.000  0.000  0.000  0.000  0.000  0.111
   42  0.004  0.000  0.000  0.000  0.092  0.000  0.015  0.000  0.000  0.000  0.000  0.000  0.000  0.000  0.000  0.000  0.111
   43  0.002  0.000  0.000  0.000  0.000  0.000  0.000  0.000  0.000  0.000  0.000  0.000  0.002  0.000  0.000  0.000  0.004
   44  0.003  0.000  0.000  0.000  0.000  0.000  0.000  0.000  0.000  0.000  0.000  0.000  0.001  0.000  0.000  0.000  0.005
   45  0.002  0.000  0.000  0.000  0.000  0.000  0.000  0.000  0.001  0.000  0.000  0.000  0.000  0.000  0.000  0.000  0.004
   46  0.002  0.000  0.000  0.000  0.000  0.000  0.000  0.000  0.001  0.000  0.000  0.000  0.000  0.000  0.000  0.000  0.004
   47  0.003  0.000  0.000  0.000  0.000  0.000  0.000  0.000  0.000  0.000  0.000  0.000  0.001  0.000  0.000  0.000  0.004
   48  0.001  0.000  0.000  0.000  0.000  0.001  0.000  0.000  0.000  0.000  0.000  0.000  0.000  0.000  0.000  0.000  0.002
   49  0.002  0.000  0.000  0.000  0.000  0.000  0.000  0.000  0.000  0.000  0.001  0.000  0.000  0.000  0.000  0.000  0.004
   50  0.002  0.000  0.000  0.000  0.000  0.000  0.000  0.000  0.000  0.000  0.001  0.000  0.000  0.000  0.000  0.000  0.004
   51  0.001  0.000  0.000  0.000  0.000  0.001  0.000  0.000  0.000  0.000  0.000  0.000  0.000  0.000  0.000  0.000  0.002
   52  0.002  0.000  0.000  0.000  0.000  0.000  0.000  0.000  0.000  0.000  0.000  0.000  0.002  0.000  0.000  0.000  0.004
   53  0.003  0.000  0.000  0.000  0.000  0.000  0.000  0.000  0.000  0.000  0.000  0.000  0.000  0.000  0.000  0.000  0.003
   54  0.003  0.000  0.000  0.000  0.000  0.000  0.000  0.000  0.000  0.000  0.000  0.000  0.000  0.000  0.000  0.000  0.003
   55  0.034  0.000  0.002  0.000  0.000  0.000  0.003  0.000  0.001  0.000  0.000  0.000  0.000  0.000  0.000  0.000  0.040
   56  0.028  0.000  0.002  0.000  0.000  0.000  0.004  0.000  0.000  0.000  0.000  0.000  0.000  0.000  0.000  0.000  0.034
   57  0.033  0.000  0.001  0.000  0.000  0.000  0.003  0.000  0.001  0.000  0.000  0.000  0.000  0.000  0.000  0.000  0.038
   58  0.027  0.000  0.002  0.000  0.000  0.000  0.004  0.000  0.000  0.000  0.000  0.000  0.000  0.000  0.000  0.000  0.033
   59  0.027  0.001  0.001  0.000  0.000  0.000  0.000  0.000  0.000  0.000  0.000  0.000  0.000  0.000  0.000  0.000  0.030
   60  0.026  0.001  0.001  0.000  0.000  0.000  0.000  0.000  0.000  0.000  0.000  0.000  0.000  0.000  0.000  0.000  0.029
tot    0.241  0.107  0.156  0.027  0.184  0.003  0.045  0.000  0.006  0.000  0.002  0.001  0.005  0.000  0.001  0.000  0.780
```

In LAK, on a 4×3×3 mesh, the highest filled level is at 4.5197 eV. The settings and the last cycles are below, and then, as a sample of VASP's projections, those of the highest filled band at the first k-point. The atoms are 36 O, 4 K, 2 Ag, 12 Sb, 4 Hg, 2 Tl, in that order.

```
ENCUT = 500
ISMEAR = 0
SIGMA = 0.03
METAGGA = LAK
LORBIT = 1
RWIGS = 0.85 1.45 1.45 1.39 1.32 1.45

       N       E                     dE             d eps       ncg     rms          rms(c)
DAV:  15     0.488814837629E+03    0.99431E-04   -0.70062E-04 17328   0.160E-01    0.143E-01
DAV:  16     0.488814880104E+03    0.42475E-04   -0.68394E-05  9032   0.110E-01
   1 F= 0.48881488E+03 E0= 0.48881488E+03  d E =-.121520-105

band   290 # energy    4.35761000 # occ.  2.00000000
ion      s     py     pz     px    dxy    dyz    dz2    dxz  x2-y2  fy3x2   fxyz   fyz2    fz3   fxz2   fzx2    fx3    tot
    1  0.001  0.012  0.002  0.000  0.000  0.000  0.000  0.000  0.000  0.000  0.000  0.000  0.000  0.000  0.000  0.000  0.015
    2  0.002  0.011  0.000  0.000  0.000  0.000  0.000  0.000  0.000  0.000  0.000  0.000  0.000  0.000  0.000  0.000  0.013
    3  0.001  0.001  0.001  0.000  0.000  0.000  0.000  0.000  0.000  0.000  0.000  0.000  0.000  0.000  0.000  0.000  0.003
    4  0.000  0.001  0.010  0.002  0.000  0.000  0.000  0.000  0.000  0.000  0.000  0.000  0.000  0.000  0.000  0.000  0.013
    5  0.000  0.003  0.008  0.000  0.000  0.000  0.000  0.000  0.000  0.000  0.000  0.000  0.000  0.000  0.000  0.000  0.011
    6  0.001  0.000  0.000  0.000  0.000  0.000  0.000  0.000  0.000  0.000  0.000  0.000  0.000  0.000  0.000  0.000  0.001
    7  0.001  0.013  0.002  0.000  0.000  0.000  0.000  0.000  0.000  0.000  0.000  0.000  0.000  0.000  0.000  0.000  0.016
    8  0.002  0.012  0.000  0.000  0.000  0.000  0.000  0.000  0.000  0.000  0.000  0.000  0.000  0.000  0.000  0.000  0.014
    9  0.000  0.001  0.011  0.002  0.000  0.000  0.000  0.000  0.000  0.000  0.000  0.000  0.000  0.000  0.000  0.000  0.014
   10  0.001  0.001  0.001  0.000  0.000  0.000  0.000  0.000  0.000  0.000  0.000  0.000  0.000  0.000  0.000  0.000  0.003
   11  0.001  0.000  0.000  0.000  0.000  0.000  0.000  0.000  0.000  0.000  0.000  0.000  0.000  0.000  0.000  0.000  0.001
   12  0.000  0.003  0.008  0.000  0.000  0.000  0.000  0.000  0.000  0.000  0.000  0.000  0.000  0.000  0.000  0.000  0.011
   13  0.001  0.001  0.006  0.000  0.000  0.000  0.000  0.000  0.000  0.000  0.000  0.000  0.000  0.000  0.000  0.000  0.007
   14  0.000  0.001  0.001  0.000  0.000  0.000  0.000  0.000  0.000  0.000  0.000  0.000  0.000  0.000  0.000  0.000  0.002
   15  0.000  0.000  0.005  0.000  0.000  0.000  0.000  0.000  0.000  0.000  0.000  0.000  0.000  0.000  0.000  0.000  0.006
   16  0.002  0.000  0.008  0.003  0.000  0.000  0.000  0.000  0.000  0.000  0.000  0.000  0.000  0.000  0.000  0.000  0.012
   17  0.002  0.000  0.006  0.002  0.000  0.000  0.000  0.000  0.000  0.000  0.000  0.000  0.000  0.000  0.000  0.000  0.010
   18  0.000  0.000  0.008  0.001  0.000  0.000  0.000  0.000  0.000  0.000  0.000  0.000  0.000  0.000  0.000  0.000  0.009
   19  0.001  0.001  0.006  0.000  0.000  0.000  0.000  0.000  0.000  0.000  0.000  0.000  0.000  0.000  0.000  0.000  0.007
   20  0.000  0.001  0.001  0.000  0.000  0.000  0.000  0.000  0.000  0.000  0.000  0.000  0.000  0.000  0.000  0.000  0.002
   21  0.002  0.000  0.008  0.003  0.000  0.000  0.000  0.000  0.000  0.000  0.000  0.000  0.000  0.000  0.000  0.000  0.013
   22  0.000  0.000  0.005  0.000  0.000  0.000  0.000  0.000  0.000  0.000  0.000  0.000  0.000  0.000  0.000  0.000  0.006
   23  0.000  0.000  0.008  0.001  0.000  0.000  0.000  0.000  0.000  0.000  0.000  0.000  0.000  0.000  0.000  0.000  0.009
   24  0.002  0.000  0.006  0.002  0.000  0.000  0.000  0.000  0.000  0.000  0.000  0.000  0.000  0.000  0.000  0.000  0.011
   25  0.000  0.002  0.003  0.000  0.000  0.000  0.000  0.000  0.000  0.000  0.000  0.000  0.000  0.000  0.000  0.000  0.006
   26  0.000  0.016  0.000  0.000  0.000  0.000  0.000  0.000  0.000  0.000  0.000  0.000  0.000  0.000  0.000  0.000  0.016
   27  0.001  0.000  0.006  0.002  0.000  0.000  0.000  0.000  0.000  0.000  0.000  0.000  0.000  0.000  0.000  0.000  0.010
   28  0.000  0.000  0.000  0.000  0.000  0.000  0.000  0.000  0.000  0.000  0.000  0.000  0.000  0.000  0.000  0.000  0.001
   29  0.000  0.000  0.001  0.000  0.000  0.000  0.000  0.000  0.000  0.000  0.000  0.000  0.000  0.000  0.000  0.000  0.001
   30  0.002  0.000  0.007  0.003  0.000  0.000  0.000  0.000  0.000  0.000  0.000  0.000  0.000  0.000  0.000  0.000  0.012
   31  0.000  0.002  0.003  0.000  0.000  0.000  0.000  0.000  0.000  0.000  0.000  0.000  0.000  0.000  0.000  0.000  0.006
   32  0.000  0.016  0.000  0.000  0.000  0.000  0.000  0.000  0.000  0.000  0.000  0.000  0.000  0.000  0.000  0.000  0.017
   33  0.000  0.000  0.000  0.000  0.000  0.000  0.000  0.000  0.000  0.000  0.000  0.000  0.000  0.000  0.000  0.000  0.001
   34  0.001  0.000  0.006  0.003  0.000  0.000  0.000  0.000  0.000  0.000  0.000  0.000  0.000  0.000  0.000  0.000  0.010
   35  0.002  0.000  0.007  0.003  0.000  0.000  0.000  0.000  0.000  0.000  0.000  0.000  0.000  0.000  0.000  0.000  0.012
   36  0.000  0.000  0.001  0.000  0.000  0.000  0.000  0.000  0.000  0.000  0.000  0.000  0.000  0.000  0.000  0.000  0.001
   37  0.000  0.000  0.000  0.000  0.000  0.000  0.000  0.000  0.000  0.000  0.000  0.000  0.000  0.000  0.000  0.000  0.001
   38  0.000  0.000  0.000  0.000  0.000  0.000  0.000  0.000  0.000  0.000  0.000  0.000  0.000  0.000  0.000  0.000  0.000
   39  0.000  0.000  0.000  0.000  0.000  0.000  0.000  0.000  0.000  0.000  0.000  0.000  0.000  0.000  0.000  0.000  0.000
   40  0.000  0.000  0.000  0.000  0.000  0.000  0.000  0.000  0.000  0.000  0.000  0.000  0.000  0.000  0.000  0.000  0.001
   41  0.004  0.000  0.000  0.000  0.088  0.000  0.015  0.000  0.000  0.000  0.000  0.000  0.000  0.000  0.000  0.000  0.107
   42  0.004  0.000  0.000  0.000  0.088  0.000  0.015  0.000  0.000  0.000  0.000  0.000  0.000  0.000  0.000  0.000  0.108
   43  0.002  0.000  0.000  0.000  0.000  0.000  0.000  0.000  0.000  0.000  0.000  0.000  0.002  0.000  0.000  0.000  0.004
   44  0.003  0.000  0.000  0.000  0.000  0.000  0.000  0.000  0.000  0.000  0.000  0.000  0.001  0.000  0.000  0.000  0.004
   45  0.002  0.000  0.000  0.000  0.000  0.000  0.000  0.000  0.001  0.000  0.000  0.000  0.000  0.000  0.000  0.000  0.003
   46  0.002  0.000  0.000  0.000  0.000  0.000  0.000  0.000  0.001  0.000  0.000  0.000  0.000  0.000  0.000  0.000  0.004
   47  0.003  0.000  0.000  0.000  0.000  0.000  0.000  0.000  0.000  0.000  0.000  0.000  0.001  0.000  0.000  0.000  0.004
   48  0.001  0.000  0.000  0.000  0.000  0.001  0.000  0.000  0.000  0.000  0.000  0.000  0.000  0.000  0.000  0.000  0.002
   49  0.002  0.000  0.000  0.000  0.000  0.000  0.000  0.000  0.000  0.000  0.001  0.000  0.000  0.000  0.000  0.000  0.003
   50  0.002  0.000  0.000  0.000  0.000  0.000  0.000  0.000  0.000  0.000  0.001  0.000  0.000  0.000  0.000  0.000  0.004
   51  0.001  0.000  0.000  0.000  0.000  0.001  0.000  0.000  0.000  0.000  0.000  0.000  0.000  0.000  0.000  0.000  0.002
   52  0.002  0.000  0.000  0.000  0.000  0.000  0.000  0.000  0.000  0.000  0.000  0.000  0.002  0.000  0.000  0.000  0.004
   53  0.002  0.000  0.000  0.000  0.000  0.000  0.000  0.000  0.000  0.000  0.000  0.000  0.000  0.000  0.000  0.000  0.003
   54  0.002  0.000  0.000  0.000  0.000  0.000  0.000  0.000  0.000  0.000  0.000  0.000  0.000  0.000  0.000  0.000  0.003
   55  0.037  0.000  0.002  0.000  0.000  0.000  0.003  0.000  0.001  0.000  0.000  0.000  0.000  0.000  0.000  0.000  0.043
   56  0.031  0.000  0.002  0.000  0.000  0.000  0.004  0.000  0.000  0.000  0.000  0.000  0.000  0.000  0.000  0.000  0.037
   57  0.035  0.000  0.002  0.000  0.000  0.000  0.003  0.000  0.001  0.000  0.000  0.000  0.000  0.000  0.000  0.000  0.042
   58  0.030  0.000  0.002  0.000  0.000  0.000  0.004  0.000  0.000  0.000  0.000  0.000  0.000  0.000  0.000  0.000  0.036
   59  0.026  0.001  0.001  0.000  0.000  0.000  0.000  0.000  0.000  0.000  0.000  0.000  0.000  0.000  0.000  0.000  0.028
   60  0.025  0.001  0.001  0.000  0.000  0.000  0.000  0.000  0.000  0.000  0.000  0.000  0.000  0.000  0.000  0.000  0.028
tot    0.242  0.104  0.156  0.028  0.176  0.003  0.046  0.000  0.006  0.000  0.003  0.001  0.005  0.000  0.001  0.000  0.773
```

The filled states of r²SCAN, per eV and atom, summed from VASP's projections with a Gaussian of standard deviation 0.15 eV, and the two spectra in barns per eV and atom, are below. Rows with next to no filled states are left out.

| Binding energy (eV) | O s | O p | K s | K p | Ag d | Sb s | Sb p | Sb d | Sb f | Hg s | Hg p | Hg d | Tl s | Tl d | At 1.5 keV | At 6 keV |
| --- | --- | --- | --- | --- | --- | --- | --- | --- | --- | --- | --- | --- | --- | --- | --- | --- |
| -0.4 | 0.000 | 0.000 | 0.000 | 0.000 | 0.000 | 0.000 | 0.000 | 0.000 | 0.000 | 0.000 | 0.000 | 0.000 | 0.000 | 0.000 | 9.91 | 0.293 |
| -0.2 | 0.000 | 0.007 | 0.000 | 0.000 | 0.005 | 0.000 | 0.000 | 0.000 | 0.000 | 0.004 | 0.000 | 0.001 | 0.000 | 0.000 | 30.3 | 0.898 |
| 0.0 | 0.001 | 0.029 | 0.000 | 0.000 | 0.020 | 0.001 | 0.000 | 0.001 | 0.001 | 0.014 | 0.001 | 0.003 | 0.001 | 0.000 | 54.3 | 1.59 |
| 0.2 | 0.001 | 0.026 | 0.000 | 0.000 | 0.016 | 0.000 | 0.000 | 0.001 | 0.001 | 0.012 | 0.001 | 0.003 | 0.001 | 0.000 | 70.6 | 1.89 |
| 0.4 | 0.001 | 0.027 | 0.000 | 0.000 | 0.015 | 0.000 | 0.000 | 0.001 | 0.001 | 0.007 | 0.001 | 0.002 | 0.001 | 0.000 | 107 | 2.25 |
| 0.6 | 0.001 | 0.102 | 0.000 | 0.000 | 0.069 | 0.000 | 0.001 | 0.002 | 0.002 | 0.007 | 0.001 | 0.002 | 0.005 | 0.000 | 185 | 3.26 |
| 0.8 | 0.002 | 0.221 | 0.000 | 0.000 | 0.122 | 0.000 | 0.001 | 0.004 | 0.004 | 0.004 | 0.001 | 0.002 | 0.015 | 0.000 | 245 | 4.26 |
| 1.0 | 0.002 | 0.316 | 0.000 | 0.000 | 0.065 | 0.000 | 0.002 | 0.006 | 0.006 | 0.002 | 0.000 | 0.003 | 0.026 | 0.001 | 240 | 4.49 |
| 1.2 | 0.002 | 0.427 | 0.000 | 0.000 | 0.025 | 0.001 | 0.002 | 0.008 | 0.007 | 0.001 | 0.000 | 0.008 | 0.017 | 0.001 | 228 | 4.52 |
| 1.4 | 0.002 | 0.552 | 0.000 | 0.001 | 0.036 | 0.001 | 0.003 | 0.013 | 0.010 | 0.001 | 0.000 | 0.018 | 0.007 | 0.001 | 269 | 5.19 |
| 1.6 | 0.003 | 0.606 | 0.000 | 0.002 | 0.062 | 0.001 | 0.004 | 0.017 | 0.013 | 0.001 | 0.000 | 0.021 | 0.006 | 0.001 | 356 | 6.39 |
| 1.8 | 0.003 | 0.636 | 0.000 | 0.004 | 0.106 | 0.001 | 0.006 | 0.021 | 0.016 | 0.001 | 0.001 | 0.022 | 0.004 | 0.001 | 456 | 7.7 |
| 2.0 | 0.003 | 0.634 | 0.000 | 0.005 | 0.151 | 0.001 | 0.008 | 0.023 | 0.019 | 0.001 | 0.002 | 0.022 | 0.003 | 0.001 | 539 | 8.71 |
| 2.2 | 0.003 | 0.588 | 0.000 | 0.005 | 0.159 | 0.001 | 0.010 | 0.026 | 0.018 | 0.001 | 0.002 | 0.018 | 0.002 | 0.001 | 585 | 9.24 |
| 2.4 | 0.003 | 0.585 | 0.001 | 0.005 | 0.166 | 0.001 | 0.013 | 0.030 | 0.018 | 0.001 | 0.004 | 0.015 | 0.002 | 0.001 | 597 | 9.4 |
| 2.6 | 0.003 | 0.557 | 0.001 | 0.003 | 0.157 | 0.002 | 0.015 | 0.032 | 0.016 | 0.001 | 0.004 | 0.015 | 0.002 | 0.001 | 561 | 9 |
| 2.8 | 0.003 | 0.451 | 0.001 | 0.002 | 0.114 | 0.001 | 0.013 | 0.029 | 0.012 | 0.001 | 0.004 | 0.014 | 0.002 | 0.001 | 468 | 7.81 |
| 3.0 | 0.004 | 0.334 | 0.002 | 0.001 | 0.065 | 0.002 | 0.013 | 0.021 | 0.008 | 0.001 | 0.002 | 0.012 | 0.002 | 0.001 | 353 | 6.35 |
| 3.2 | 0.006 | 0.281 | 0.001 | 0.001 | 0.031 | 0.002 | 0.016 | 0.017 | 0.006 | 0.002 | 0.001 | 0.012 | 0.002 | 0.000 | 268 | 5.34 |
| 3.4 | 0.007 | 0.261 | 0.001 | 0.001 | 0.023 | 0.003 | 0.019 | 0.017 | 0.005 | 0.002 | 0.001 | 0.012 | 0.002 | 0.000 | 227 | 4.94 |
| 3.6 | 0.006 | 0.220 | 0.000 | 0.001 | 0.021 | 0.002 | 0.017 | 0.016 | 0.004 | 0.003 | 0.001 | 0.012 | 0.002 | 0.000 | 214 | 4.95 |
| 3.8 | 0.006 | 0.197 | 0.000 | 0.001 | 0.020 | 0.002 | 0.017 | 0.015 | 0.003 | 0.005 | 0.001 | 0.015 | 0.003 | 0.000 | 213 | 5.3 |
| 4.0 | 0.006 | 0.173 | 0.000 | 0.001 | 0.015 | 0.002 | 0.019 | 0.014 | 0.002 | 0.005 | 0.001 | 0.019 | 0.003 | 0.000 | 223 | 6.1 |
| 4.2 | 0.008 | 0.174 | 0.000 | 0.001 | 0.012 | 0.003 | 0.026 | 0.014 | 0.002 | 0.007 | 0.001 | 0.029 | 0.006 | 0.000 | 249 | 7.48 |
| 4.4 | 0.010 | 0.177 | 0.000 | 0.001 | 0.008 | 0.004 | 0.033 | 0.013 | 0.003 | 0.007 | 0.001 | 0.041 | 0.010 | 0.000 | 284 | 9.19 |
| 4.6 | 0.011 | 0.182 | 0.000 | 0.001 | 0.005 | 0.004 | 0.039 | 0.013 | 0.003 | 0.008 | 0.001 | 0.050 | 0.012 | 0.000 | 328 | 11.1 |
| 4.8 | 0.013 | 0.203 | 0.000 | 0.001 | 0.006 | 0.006 | 0.047 | 0.013 | 0.003 | 0.008 | 0.001 | 0.062 | 0.012 | 0.001 | 396 | 13.9 |
| 5.0 | 0.014 | 0.204 | 0.000 | 0.001 | 0.005 | 0.007 | 0.051 | 0.012 | 0.003 | 0.008 | 0.001 | 0.093 | 0.013 | 0.001 | 514 | 18.6 |
| 5.2 | 0.011 | 0.181 | 0.000 | 0.001 | 0.004 | 0.006 | 0.049 | 0.010 | 0.003 | 0.011 | 0.001 | 0.155 | 0.014 | 0.001 | 707 | 26.1 |
| 5.4 | 0.007 | 0.180 | 0.000 | 0.001 | 0.004 | 0.005 | 0.053 | 0.009 | 0.004 | 0.012 | 0.001 | 0.273 | 0.011 | 0.001 | 931 | 34.7 |
| 5.6 | 0.006 | 0.171 | 0.000 | 0.001 | 0.004 | 0.005 | 0.054 | 0.008 | 0.004 | 0.007 | 0.001 | 0.321 | 0.007 | 0.001 | 1090 | 40.5 |
| 5.8 | 0.006 | 0.155 | 0.000 | 0.001 | 0.006 | 0.006 | 0.051 | 0.006 | 0.003 | 0.003 | 0.001 | 0.338 | 0.005 | 0.000 | 1120 | 41.7 |
| 6.0 | 0.007 | 0.152 | 0.000 | 0.000 | 0.007 | 0.008 | 0.051 | 0.006 | 0.003 | 0.002 | 0.001 | 0.312 | 0.004 | 0.000 | 1030 | 38.4 |
| 6.2 | 0.006 | 0.134 | 0.000 | 0.000 | 0.005 | 0.007 | 0.048 | 0.005 | 0.002 | 0.002 | 0.000 | 0.227 | 0.002 | 0.000 | 889 | 33 |
| 6.4 | 0.005 | 0.124 | 0.000 | 0.000 | 0.004 | 0.007 | 0.051 | 0.004 | 0.003 | 0.001 | 0.000 | 0.194 | 0.001 | 0.000 | 787 | 29.4 |
| 6.6 | 0.005 | 0.134 | 0.000 | 0.000 | 0.005 | 0.011 | 0.057 | 0.004 | 0.003 | 0.001 | 0.000 | 0.235 | 0.001 | 0.001 | 706 | 26.4 |
| 6.8 | 0.004 | 0.111 | 0.000 | 0.000 | 0.003 | 0.011 | 0.050 | 0.002 | 0.003 | 0.001 | 0.000 | 0.135 | 0.001 | 0.000 | 560 | 21.2 |
| 7.0 | 0.004 | 0.069 | 0.000 | 0.000 | 0.001 | 0.012 | 0.030 | 0.001 | 0.002 | 0.003 | 0.001 | 0.080 | 0.001 | 0.000 | 428 | 16.5 |
| 7.2 | 0.005 | 0.046 | 0.000 | 0.000 | 0.001 | 0.016 | 0.016 | 0.001 | 0.002 | 0.009 | 0.001 | 0.128 | 0.000 | 0.000 | 353 | 13.8 |
| 7.4 | 0.006 | 0.039 | 0.000 | 0.000 | 0.001 | 0.020 | 0.013 | 0.001 | 0.001 | 0.005 | 0.001 | 0.062 | 0.000 | 0.000 | 244 | 9.72 |
| 7.6 | 0.004 | 0.023 | 0.000 | 0.000 | 0.000 | 0.014 | 0.007 | 0.000 | 0.001 | 0.001 | 0.000 | 0.008 | 0.000 | 0.000 | 117 | 4.82 |
| 7.8 | 0.003 | 0.015 | 0.000 | 0.000 | 0.000 | 0.010 | 0.004 | 0.000 | 0.001 | 0.000 | 0.000 | 0.001 | 0.000 | 0.000 | 46 | 2.02 |
| 8.0 | 0.003 | 0.014 | 0.000 | 0.000 | 0.000 | 0.010 | 0.004 | 0.000 | 0.001 | 0.000 | 0.000 | 0.000 | 0.000 | 0.000 | 25.3 | 1.2 |
| 8.2 | 0.003 | 0.014 | 0.000 | 0.000 | 0.000 | 0.011 | 0.004 | 0.000 | 0.001 | 0.000 | 0.000 | 0.000 | 0.000 | 0.000 | 22.6 | 1.11 |
| 8.4 | 0.003 | 0.013 | 0.000 | 0.000 | 0.000 | 0.011 | 0.004 | 0.000 | 0.000 | 0.000 | 0.000 | 0.000 | 0.000 | 0.000 | 26.4 | 1.31 |
| 8.6 | 0.004 | 0.018 | 0.000 | 0.000 | 0.000 | 0.017 | 0.004 | 0.001 | 0.001 | 0.000 | 0.000 | 0.000 | 0.000 | 0.000 | 37 | 1.84 |
| 8.8 | 0.007 | 0.033 | 0.000 | 0.000 | 0.000 | 0.032 | 0.008 | 0.001 | 0.001 | 0.000 | 0.000 | 0.000 | 0.000 | 0.001 | 50.7 | 2.52 |
| 9.0 | 0.007 | 0.034 | 0.000 | 0.000 | 0.000 | 0.035 | 0.007 | 0.001 | 0.001 | 0.000 | 0.000 | 0.000 | 0.000 | 0.001 | 60.2 | 2.98 |
| 9.2 | 0.007 | 0.030 | 0.000 | 0.000 | 0.000 | 0.034 | 0.005 | 0.002 | 0.001 | 0.000 | 0.000 | 0.000 | 0.000 | 0.001 | 75.3 | 3.6 |
| 9.4 | 0.007 | 0.030 | 0.000 | 0.000 | 0.000 | 0.035 | 0.004 | 0.002 | 0.000 | 0.000 | 0.000 | 0.000 | 0.000 | 0.003 | 163 | 7.11 |
| 9.6 | 0.010 | 0.043 | 0.000 | 0.000 | 0.000 | 0.053 | 0.005 | 0.003 | 0.000 | 0.000 | 0.000 | 0.000 | 0.000 | 0.027 | 499 | 20.5 |
| 9.8 | 0.015 | 0.069 | 0.000 | 0.001 | 0.000 | 0.084 | 0.010 | 0.003 | 0.001 | 0.000 | 0.000 | 0.000 | 0.000 | 0.255 | 1180 | 47.5 |
| 10.0 | 0.017 | 0.090 | 0.000 | 0.002 | 0.000 | 0.107 | 0.015 | 0.003 | 0.001 | 0.000 | 0.000 | 0.000 | 0.000 | 0.710 | 1730 | 68.9 |
| 10.2 | 0.012 | 0.072 | 0.000 | 0.001 | 0.000 | 0.086 | 0.013 | 0.002 | 0.001 | 0.000 | 0.000 | 0.000 | 0.000 | 0.489 | 1480 | 58.9 |
| 10.4 | 0.004 | 0.023 | 0.000 | 0.000 | 0.000 | 0.027 | 0.004 | 0.001 | 0.000 | 0.000 | 0.000 | 0.000 | 0.000 | 0.083 | 729 | 29.1 |
| 10.6 | 0.000 | 0.002 | 0.000 | 0.000 | 0.000 | 0.002 | 0.000 | 0.000 | 0.000 | 0.000 | 0.000 | 0.000 | 0.000 | 0.003 | 206 | 8.3 |
| 11.8 | 0.000 | 0.000 | 0.000 | 0.025 | 0.000 | 0.000 | 0.000 | 0.000 | 0.000 | 0.000 | 0.000 | 0.000 | 0.000 | 0.000 | 96 | 1.15 |
| 12.0 | 0.001 | 0.002 | 0.000 | 0.269 | 0.000 | 0.001 | 0.000 | 0.000 | 0.000 | 0.000 | 0.000 | 0.000 | 0.000 | 0.000 | 246 | 2.95 |
| 12.2 | 0.003 | 0.004 | 0.000 | 0.651 | 0.000 | 0.002 | 0.000 | 0.000 | 0.000 | 0.000 | 0.000 | 0.000 | 0.000 | 0.000 | 370 | 4.45 |
| 12.4 | 0.002 | 0.002 | 0.000 | 0.469 | 0.000 | 0.001 | 0.000 | 0.000 | 0.000 | 0.000 | 0.000 | 0.000 | 0.000 | 0.001 | 347 | 4.17 |
| 12.6 | 0.001 | 0.001 | 0.000 | 0.221 | 0.000 | 0.000 | 0.000 | 0.000 | 0.000 | 0.000 | 0.000 | 0.000 | 0.000 | 0.000 | 229 | 2.76 |
| 12.8 | 0.000 | 0.000 | 0.000 | 0.144 | 0.000 | 0.000 | 0.000 | 0.000 | 0.000 | 0.000 | 0.000 | 0.000 | 0.000 | 0.000 | 125 | 1.5 |
| 13.0 | 0.000 | 0.000 | 0.000 | 0.041 | 0.000 | 0.000 | 0.000 | 0.000 | 0.000 | 0.000 | 0.000 | 0.000 | 0.000 | 0.000 | 55.6 | 0.664 |
| 13.2 | 0.000 | 0.000 | 0.000 | 0.003 | 0.000 | 0.000 | 0.000 | 0.000 | 0.000 | 0.000 | 0.000 | 0.000 | 0.000 | 0.000 | 17.2 | 0.204 |
| 17.2 | 0.002 | 0.000 | 0.000 | 0.000 | 0.000 | 0.000 | 0.000 | 0.000 | 0.000 | 0.000 | 0.000 | 0.000 | 0.000 | 0.000 | 24.1 | 0.443 |
| 17.4 | 0.026 | 0.000 | 0.000 | 0.000 | 0.000 | 0.000 | 0.000 | 0.003 | 0.000 | 0.000 | 0.000 | 0.000 | 0.000 | 0.000 | 89.1 | 1.65 |
| 17.6 | 0.122 | 0.000 | 0.000 | 0.000 | 0.000 | 0.000 | 0.002 | 0.012 | 0.000 | 0.000 | 0.000 | 0.000 | 0.000 | 0.000 | 216 | 4.03 |
| 17.8 | 0.276 | 0.001 | 0.000 | 0.001 | 0.000 | 0.001 | 0.007 | 0.025 | 0.001 | 0.000 | 0.000 | 0.000 | 0.000 | 0.000 | 360 | 6.77 |
| 18.0 | 0.340 | 0.002 | 0.000 | 0.001 | 0.000 | 0.002 | 0.010 | 0.028 | 0.002 | 0.000 | 0.000 | 0.000 | 0.000 | 0.000 | 438 | 8.34 |
| 18.2 | 0.281 | 0.002 | 0.000 | 0.000 | 0.000 | 0.002 | 0.012 | 0.020 | 0.003 | 0.000 | 0.000 | 0.000 | 0.000 | 0.000 | 448 | 8.72 |
| 18.4 | 0.323 | 0.002 | 0.000 | 0.000 | 0.000 | 0.003 | 0.019 | 0.017 | 0.004 | 0.000 | 0.000 | 0.000 | 0.000 | 0.000 | 456 | 9.14 |
| 18.6 | 0.361 | 0.003 | 0.000 | 0.000 | 0.000 | 0.005 | 0.024 | 0.015 | 0.005 | 0.000 | 0.000 | 0.000 | 0.000 | 0.000 | 474 | 9.77 |
| 18.8 | 0.360 | 0.002 | 0.000 | 0.001 | 0.000 | 0.005 | 0.029 | 0.010 | 0.006 | 0.000 | 0.000 | 0.000 | 0.000 | 0.000 | 481 | 10.2 |
| 19.0 | 0.414 | 0.002 | 0.000 | 0.001 | 0.000 | 0.004 | 0.038 | 0.006 | 0.008 | 0.000 | 0.000 | 0.000 | 0.000 | 0.000 | 456 | 9.83 |
| 19.2 | 0.291 | 0.002 | 0.000 | 0.001 | 0.000 | 0.005 | 0.027 | 0.003 | 0.006 | 0.000 | 0.000 | 0.000 | 0.000 | 0.000 | 388 | 8.61 |
| 19.4 | 0.210 | 0.002 | 0.000 | 0.001 | 0.000 | 0.016 | 0.015 | 0.003 | 0.003 | 0.000 | 0.000 | 0.000 | 0.000 | 0.000 | 330 | 7.69 |
| 19.6 | 0.259 | 0.003 | 0.000 | 0.001 | 0.000 | 0.029 | 0.015 | 0.004 | 0.003 | 0.000 | 0.000 | 0.000 | 0.000 | 0.000 | 307 | 7.47 |
| 19.8 | 0.218 | 0.002 | 0.000 | 0.001 | 0.000 | 0.027 | 0.012 | 0.003 | 0.002 | 0.000 | 0.000 | 0.000 | 0.000 | 0.000 | 269 | 6.72 |
| 20.0 | 0.136 | 0.002 | 0.000 | 0.000 | 0.000 | 0.021 | 0.007 | 0.001 | 0.001 | 0.000 | 0.000 | 0.000 | 0.000 | 0.000 | 208 | 5.36 |
| 20.2 | 0.112 | 0.002 | 0.000 | 0.000 | 0.000 | 0.021 | 0.004 | 0.001 | 0.001 | 0.000 | 0.000 | 0.000 | 0.000 | 0.000 | 161 | 4.31 |
| 20.4 | 0.092 | 0.001 | 0.000 | 0.000 | 0.000 | 0.020 | 0.003 | 0.000 | 0.001 | 0.000 | 0.000 | 0.000 | 0.000 | 0.000 | 141 | 3.89 |
| 20.6 | 0.103 | 0.001 | 0.000 | 0.000 | 0.000 | 0.025 | 0.002 | 0.000 | 0.000 | 0.000 | 0.000 | 0.000 | 0.000 | 0.000 | 133 | 3.77 |
| 20.8 | 0.101 | 0.001 | 0.000 | 0.000 | 0.000 | 0.025 | 0.001 | 0.000 | 0.000 | 0.000 | 0.000 | 0.000 | 0.000 | 0.000 | 115 | 3.29 |
| 21.0 | 0.053 | 0.001 | 0.000 | 0.000 | 0.000 | 0.014 | 0.001 | 0.000 | 0.000 | 0.000 | 0.000 | 0.000 | 0.000 | 0.000 | 74 | 2.14 |
| 21.2 | 0.010 | 0.000 | 0.000 | 0.000 | 0.000 | 0.003 | 0.000 | 0.000 | 0.000 | 0.000 | 0.000 | 0.000 | 0.000 | 0.000 | 32 | 0.93 |
| 21.4 | 0.000 | 0.000 | 0.000 | 0.000 | 0.000 | 0.000 | 0.000 | 0.000 | 0.000 | 0.000 | 0.000 | 0.000 | 0.000 | 0.000 | 8.64 | 0.252 |
| 29.0 | 0.000 | 0.000 | 0.001 | 0.000 | 0.000 | 0.000 | 0.000 | 0.000 | 0.000 | 0.000 | 0.000 | 0.000 | 0.000 | 0.000 | 136 | 2.9 |
| 29.2 | 0.000 | 0.000 | 0.028 | 0.000 | 0.000 | 0.000 | 0.000 | 0.008 | 0.000 | 0.000 | 0.000 | 0.000 | 0.000 | 0.000 | 799 | 14.9 |
| 29.4 | 0.000 | 0.000 | 0.203 | 0.000 | 0.000 | 0.000 | 0.000 | 0.212 | 0.000 | 0.000 | 0.000 | 0.000 | 0.000 | 0.000 | 2920 | 48.3 |
| 29.6 | 0.001 | 0.001 | 0.298 | 0.000 | 0.000 | 0.000 | 0.000 | 1.380 | 0.000 | 0.000 | 0.000 | 0.000 | 0.000 | 0.000 | 6790 | 103 |
| 29.8 | 0.005 | 0.004 | 0.092 | 0.000 | 0.000 | 0.000 | 0.000 | 3.077 | 0.000 | 0.000 | 0.000 | 0.000 | 0.000 | 0.000 | 10300 | 147 |
| 30.0 | 0.017 | 0.007 | 0.007 | 0.000 | 0.000 | 0.000 | 0.000 | 3.011 | 0.000 | 0.000 | 0.000 | 0.000 | 0.000 | 0.000 | 10300 | 145 |
| 30.2 | 0.020 | 0.006 | 0.000 | 0.000 | 0.000 | 0.000 | 0.000 | 1.645 | 0.000 | 0.000 | 0.000 | 0.000 | 0.000 | 0.000 | 7080 | 98.1 |
| 30.4 | 0.007 | 0.002 | 0.000 | 0.000 | 0.000 | 0.000 | 0.000 | 0.443 | 0.000 | 0.000 | 0.000 | 0.000 | 0.000 | 0.000 | 3290 | 45.4 |
| 30.6 | 0.001 | 0.000 | 0.000 | 0.000 | 0.000 | 0.000 | 0.000 | 0.035 | 0.000 | 0.000 | 0.000 | 0.000 | 0.000 | 0.000 | 999 | 13.8 |
| 30.8 | 0.000 | 0.000 | 0.000 | 0.000 | 0.000 | 0.000 | 0.000 | 0.001 | 0.000 | 0.000 | 0.000 | 0.000 | 0.000 | 0.000 | 189 | 2.61 |

The peaks at 1.5 keV are below. A peak's place in LAK is the energy that has the same share of the electrons above it.

| Phase | Binding energy (eV) | In LAK (eV) | Height (b/eV per atom) | Made of |
| --- | --- | --- | --- | --- |
| F1-26 | 2.4 ± <0.1 | 2.4 | 597 | Ag d 57%, Sb d 21% |
| F1-26 | 5.8 ± <0.1 | 5.8 | 1120 | Hg d 88% |
| F1-26 | 10.0 ± <0.1 | 10.0 | 1730 | Tl d 92% |
| F1-26 | 12.3 ± 0.2 | 12.5 | 378 | K p 99% |
| F1-26 | 18.8 ± 0.5 | 19.3 | 481 | O s 84% |
| F1-26 | 29.9 ± 0.3 | 30.2 | 10800 | Sb d 99% |

### Hg2Sb2O7, a competing phase

In r²SCAN, on a 5×5×5 mesh, the highest filled level is at 4.6545 eV. The settings and the last cycles are below, and then, as a sample of VASP's projections, those of the highest filled band at the first k-point. The atoms are 14 O, 4 Sb, 4 Hg, in that order.

```
ENCUT = 500
ISMEAR = 0
SIGMA = 0.03
METAGGA = R2SCAN
LORBIT = 1
RWIGS = 0.85 1.39 1.32

       N       E                     dE             d eps       ncg     rms          rms(c)
DAV:   6    -0.410028215722E+03   -0.24615E-04   -0.60841E-04  4120   0.307E-01    0.116E-01
DAV:   7    -0.410028233839E+03   -0.18117E-04   -0.19337E-04  3136   0.133E-01
   1 F= -.41002823E+03 E0= -.41002823E+03  d E =-.868973E-14

band   112 # energy    4.41101263 # occ.  2.00000000
ion      s     py     pz     px    dxy    dyz    dz2    dxz  x2-y2  fy3x2   fxyz   fyz2    fz3   fxz2   fzx2    fx3    tot
    1  0.001  0.003  0.005  0.004  0.000  0.000  0.000  0.000  0.000  0.000  0.000  0.000  0.000  0.000  0.000  0.000  0.012
    2  0.000  0.000  0.000  0.000  0.000  0.000  0.000  0.000  0.000  0.000  0.000  0.000  0.000  0.000  0.000  0.000  0.000
    3  0.001  0.003  0.005  0.004  0.000  0.000  0.000  0.000  0.000  0.000  0.000  0.000  0.000  0.000  0.000  0.000  0.012
    4  0.001  0.004  0.004  0.003  0.000  0.000  0.000  0.000  0.000  0.000  0.000  0.000  0.000  0.000  0.000  0.000  0.011
    5  0.001  0.003  0.005  0.004  0.000  0.000  0.000  0.000  0.000  0.000  0.000  0.000  0.000  0.000  0.000  0.000  0.012
    6  0.000  0.015  0.000  0.015  0.000  0.000  0.000  0.000  0.000  0.000  0.000  0.000  0.000  0.000  0.000  0.000  0.030
    7  0.001  0.004  0.005  0.003  0.000  0.000  0.000  0.000  0.000  0.000  0.000  0.000  0.000  0.000  0.000  0.000  0.012
    8  0.000  0.000  0.000  0.000  0.000  0.000  0.000  0.000  0.000  0.000  0.000  0.000  0.000  0.000  0.000  0.000  0.000
    9  0.000  0.067  0.000  0.064  0.000  0.000  0.000  0.000  0.000  0.000  0.000  0.000  0.000  0.000  0.000  0.000  0.130
   10  0.000  0.015  0.000  0.015  0.000  0.000  0.000  0.000  0.000  0.000  0.000  0.000  0.000  0.000  0.000  0.000  0.030
   11  0.001  0.003  0.005  0.004  0.000  0.000  0.000  0.000  0.000  0.000  0.000  0.000  0.000  0.000  0.000  0.000  0.012
   12  0.000  0.067  0.000  0.064  0.000  0.000  0.000  0.000  0.000  0.000  0.000  0.000  0.000  0.000  0.000  0.000  0.130
   13  0.001  0.004  0.004  0.003  0.000  0.000  0.000  0.000  0.000  0.000  0.000  0.000  0.000  0.000  0.000  0.000  0.011
   14  0.001  0.004  0.005  0.003  0.000  0.000  0.000  0.000  0.000  0.000  0.000  0.000  0.000  0.000  0.000  0.000  0.012
   15  0.000  0.000  0.000  0.000  0.000  0.000  0.000  0.000  0.005  0.000  0.000  0.000  0.000  0.000  0.000  0.000  0.005
   16  0.000  0.000  0.000  0.000  0.000  0.000  0.000  0.000  0.005  0.000  0.000  0.000  0.000  0.000  0.000  0.000  0.005
   17  0.000  0.000  0.000  0.000  0.000  0.000  0.002  0.000  0.000  0.000  0.000  0.000  0.000  0.000  0.000  0.000  0.002
   18  0.000  0.000  0.000  0.000  0.000  0.000  0.002  0.000  0.000  0.000  0.000  0.000  0.000  0.000  0.000  0.000  0.002
   19  0.000  0.000  0.000  0.000  0.000  0.003  0.000  0.003  0.007  0.000  0.000  0.000  0.000  0.000  0.000  0.000  0.014
   20  0.000  0.000  0.000  0.000  0.000  0.003  0.000  0.004  0.007  0.000  0.000  0.000  0.000  0.000  0.000  0.000  0.014
   21  0.046  0.000  0.000  0.000  0.023  0.044  0.003  0.045  0.000  0.000  0.000  0.000  0.000  0.000  0.000  0.000  0.161
   22  0.048  0.000  0.000  0.000  0.025  0.046  0.002  0.046  0.000  0.000  0.000  0.000  0.000  0.000  0.000  0.000  0.168
tot    0.099  0.190  0.037  0.183  0.049  0.097  0.008  0.100  0.024  0.000  0.000  0.000  0.000  0.000  0.000  0.000  0.788
```

In LAK, on a 5×5×5 mesh, the highest filled level is at 4.8770 eV. The settings and the last cycles are below, and then, as a sample of VASP's projections, those of the highest filled band at the first k-point. The atoms are 14 O, 4 Sb, 4 Hg, in that order.

```
ENCUT = 500
ISMEAR = 0
SIGMA = 0.03
METAGGA = LAK
LORBIT = 1
RWIGS = 0.85 1.39 1.32

       N       E                     dE             d eps       ncg     rms          rms(c)
DAV:   9     0.254541835396E+03    0.35935E-05   -0.23501E-04  2904   0.128E-01    0.154E-02
DAV:  10     0.254541841664E+03    0.62687E-05   -0.21588E-05  1952   0.127E-01
   1 F= 0.25454184E+03 E0= 0.25454184E+03  d E =-.553103E-69

band   112 # energy    4.65064618 # occ.  2.00000000
ion      s     py     pz     px    dxy    dyz    dz2    dxz  x2-y2  fy3x2   fxyz   fyz2    fz3   fxz2   fzx2    fx3    tot
    1  0.000  0.003  0.004  0.004  0.000  0.000  0.000  0.000  0.000  0.000  0.000  0.000  0.000  0.000  0.000  0.000  0.011
    2  0.000  0.000  0.000  0.000  0.000  0.000  0.000  0.000  0.000  0.000  0.000  0.000  0.000  0.000  0.000  0.000  0.000
    3  0.000  0.003  0.004  0.004  0.000  0.000  0.000  0.000  0.000  0.000  0.000  0.000  0.000  0.000  0.000  0.000  0.012
    4  0.000  0.004  0.004  0.003  0.000  0.000  0.000  0.000  0.000  0.000  0.000  0.000  0.000  0.000  0.000  0.000  0.011
    5  0.000  0.003  0.004  0.004  0.000  0.000  0.000  0.000  0.000  0.000  0.000  0.000  0.000  0.000  0.000  0.000  0.011
    6  0.000  0.014  0.000  0.014  0.000  0.000  0.000  0.000  0.000  0.000  0.000  0.000  0.000  0.000  0.000  0.000  0.029
    7  0.000  0.004  0.004  0.003  0.000  0.000  0.000  0.000  0.000  0.000  0.000  0.000  0.000  0.000  0.000  0.000  0.011
    8  0.000  0.000  0.000  0.000  0.000  0.000  0.000  0.000  0.000  0.000  0.000  0.000  0.000  0.000  0.000  0.000  0.000
    9  0.000  0.068  0.000  0.068  0.000  0.000  0.000  0.000  0.000  0.000  0.000  0.000  0.000  0.000  0.000  0.000  0.135
   10  0.000  0.014  0.000  0.014  0.000  0.000  0.000  0.000  0.000  0.000  0.000  0.000  0.000  0.000  0.000  0.000  0.029
   11  0.000  0.003  0.004  0.004  0.000  0.000  0.000  0.000  0.000  0.000  0.000  0.000  0.000  0.000  0.000  0.000  0.012
   12  0.000  0.068  0.000  0.068  0.000  0.000  0.000  0.000  0.000  0.000  0.000  0.000  0.000  0.000  0.000  0.000  0.136
   13  0.000  0.004  0.004  0.003  0.000  0.000  0.000  0.000  0.000  0.000  0.000  0.000  0.000  0.000  0.000  0.000  0.011
   14  0.000  0.004  0.004  0.003  0.000  0.000  0.000  0.000  0.000  0.000  0.000  0.000  0.000  0.000  0.000  0.000  0.011
   15  0.000  0.000  0.000  0.000  0.000  0.000  0.000  0.000  0.005  0.000  0.000  0.000  0.000  0.000  0.000  0.000  0.005
   16  0.000  0.000  0.000  0.000  0.000  0.000  0.000  0.000  0.005  0.000  0.000  0.000  0.000  0.000  0.000  0.000  0.005
   17  0.000  0.000  0.000  0.000  0.000  0.000  0.002  0.000  0.000  0.000  0.000  0.000  0.000  0.000  0.000  0.000  0.002
   18  0.000  0.000  0.000  0.000  0.000  0.000  0.002  0.000  0.000  0.000  0.000  0.000  0.000  0.000  0.000  0.000  0.002
   19  0.000  0.000  0.000  0.000  0.000  0.003  0.000  0.003  0.007  0.000  0.000  0.000  0.000  0.000  0.000  0.000  0.014
   20  0.000  0.000  0.000  0.000  0.000  0.003  0.000  0.003  0.007  0.000  0.000  0.000  0.000  0.000  0.000  0.000  0.014
   21  0.047  0.000  0.000  0.000  0.023  0.044  0.002  0.044  0.000  0.000  0.000  0.000  0.000  0.000  0.000  0.000  0.161
   22  0.047  0.000  0.000  0.000  0.023  0.044  0.002  0.044  0.000  0.000  0.000  0.000  0.000  0.000  0.000  0.000  0.162
tot    0.098  0.191  0.035  0.190  0.047  0.096  0.008  0.096  0.024  0.000  0.000  0.000  0.000  0.000  0.000  0.000  0.786
```

The filled states of r²SCAN, per eV and atom, summed from VASP's projections with a Gaussian of standard deviation 0.15 eV, and the two spectra in barns per eV and atom, are below. Rows with next to no filled states are left out.

| Binding energy (eV) | O s | O p | Sb s | Sb p | Sb d | Sb f | Hg s | Hg p | Hg d | At 1.5 keV | At 6 keV |
| --- | --- | --- | --- | --- | --- | --- | --- | --- | --- | --- | --- |
| -0.4 | 0.000 | 0.002 | 0.000 | 0.000 | 0.000 | 0.000 | 0.000 | 0.000 | 0.001 | 44.7 | 1.69 |
| -0.2 | 0.000 | 0.045 | 0.000 | 0.000 | 0.001 | 0.001 | 0.005 | 0.000 | 0.023 | 144 | 5.45 |
| 0.0 | 0.001 | 0.194 | 0.000 | 0.000 | 0.003 | 0.003 | 0.020 | 0.001 | 0.098 | 274 | 10.3 |
| 0.2 | 0.002 | 0.220 | 0.000 | 0.000 | 0.003 | 0.003 | 0.023 | 0.001 | 0.113 | 333 | 12.5 |
| 0.4 | 0.002 | 0.151 | 0.000 | 0.000 | 0.002 | 0.002 | 0.012 | 0.002 | 0.071 | 322 | 11.7 |
| 0.6 | 0.002 | 0.287 | 0.000 | 0.001 | 0.004 | 0.005 | 0.006 | 0.003 | 0.074 | 352 | 12 |
| 0.8 | 0.003 | 0.691 | 0.001 | 0.002 | 0.012 | 0.010 | 0.003 | 0.002 | 0.118 | 433 | 13.9 |
| 1.0 | 0.005 | 0.782 | 0.001 | 0.003 | 0.019 | 0.012 | 0.002 | 0.002 | 0.125 | 463 | 14.4 |
| 1.2 | 0.004 | 0.515 | 0.001 | 0.003 | 0.015 | 0.009 | 0.001 | 0.004 | 0.082 | 415 | 12.9 |
| 1.4 | 0.004 | 0.478 | 0.001 | 0.004 | 0.011 | 0.008 | 0.001 | 0.013 | 0.076 | 363 | 11.4 |
| 1.6 | 0.004 | 0.485 | 0.001 | 0.005 | 0.013 | 0.009 | 0.001 | 0.015 | 0.073 | 328 | 10.1 |
| 1.8 | 0.005 | 0.372 | 0.001 | 0.006 | 0.020 | 0.009 | 0.001 | 0.007 | 0.044 | 293 | 8.48 |
| 2.0 | 0.005 | 0.401 | 0.001 | 0.010 | 0.022 | 0.011 | 0.001 | 0.006 | 0.033 | 270 | 7.4 |
| 2.2 | 0.004 | 0.444 | 0.001 | 0.013 | 0.019 | 0.015 | 0.002 | 0.008 | 0.034 | 278 | 7.65 |
| 2.4 | 0.004 | 0.458 | 0.001 | 0.014 | 0.023 | 0.015 | 0.003 | 0.010 | 0.046 | 318 | 9.05 |
| 2.6 | 0.005 | 0.469 | 0.002 | 0.017 | 0.028 | 0.014 | 0.004 | 0.011 | 0.061 | 360 | 10.7 |
| 2.8 | 0.008 | 0.354 | 0.002 | 0.018 | 0.020 | 0.009 | 0.006 | 0.007 | 0.073 | 375 | 11.7 |
| 3.0 | 0.009 | 0.264 | 0.002 | 0.018 | 0.014 | 0.006 | 0.008 | 0.004 | 0.077 | 382 | 12.6 |
| 3.2 | 0.007 | 0.167 | 0.001 | 0.013 | 0.011 | 0.004 | 0.010 | 0.002 | 0.076 | 458 | 15.9 |
| 3.4 | 0.010 | 0.196 | 0.002 | 0.018 | 0.016 | 0.004 | 0.020 | 0.001 | 0.147 | 669 | 24 |
| 3.6 | 0.013 | 0.271 | 0.004 | 0.023 | 0.019 | 0.005 | 0.039 | 0.002 | 0.289 | 918 | 33.5 |
| 3.8 | 0.012 | 0.236 | 0.004 | 0.023 | 0.016 | 0.004 | 0.032 | 0.002 | 0.294 | 1080 | 39.9 |
| 4.0 | 0.009 | 0.154 | 0.002 | 0.023 | 0.012 | 0.003 | 0.012 | 0.001 | 0.268 | 1390 | 51.4 |
| 4.2 | 0.007 | 0.151 | 0.002 | 0.030 | 0.010 | 0.003 | 0.005 | 0.002 | 0.596 | 2100 | 78.3 |
| 4.4 | 0.007 | 0.214 | 0.002 | 0.042 | 0.011 | 0.006 | 0.009 | 0.002 | 1.044 | 2880 | 107 |
| 4.6 | 0.007 | 0.237 | 0.003 | 0.036 | 0.011 | 0.007 | 0.018 | 0.002 | 1.066 | 3140 | 117 |
| 4.8 | 0.008 | 0.242 | 0.003 | 0.033 | 0.013 | 0.006 | 0.017 | 0.002 | 0.904 | 2800 | 104 |
| 5.0 | 0.009 | 0.228 | 0.004 | 0.033 | 0.014 | 0.003 | 0.011 | 0.003 | 0.644 | 2130 | 79.3 |
| 5.2 | 0.007 | 0.177 | 0.005 | 0.031 | 0.010 | 0.002 | 0.005 | 0.002 | 0.359 | 1480 | 54.7 |
| 5.4 | 0.006 | 0.175 | 0.005 | 0.035 | 0.009 | 0.002 | 0.003 | 0.003 | 0.267 | 1090 | 40.5 |
| 5.6 | 0.006 | 0.198 | 0.007 | 0.045 | 0.007 | 0.003 | 0.005 | 0.003 | 0.244 | 1010 | 37.6 |
| 5.8 | 0.008 | 0.249 | 0.010 | 0.055 | 0.007 | 0.003 | 0.011 | 0.002 | 0.341 | 1050 | 39 |
| 6.0 | 0.009 | 0.244 | 0.011 | 0.057 | 0.007 | 0.003 | 0.013 | 0.001 | 0.321 | 909 | 34 |
| 6.2 | 0.006 | 0.146 | 0.009 | 0.047 | 0.006 | 0.002 | 0.005 | 0.001 | 0.107 | 569 | 21.3 |
| 6.4 | 0.004 | 0.103 | 0.008 | 0.045 | 0.003 | 0.003 | 0.002 | 0.000 | 0.022 | 277 | 10.5 |
| 6.6 | 0.003 | 0.126 | 0.007 | 0.062 | 0.002 | 0.003 | 0.001 | 0.000 | 0.015 | 145 | 5.61 |
| 6.8 | 0.003 | 0.075 | 0.009 | 0.036 | 0.001 | 0.002 | 0.001 | 0.000 | 0.007 | 92.2 | 3.72 |
| 7.0 | 0.005 | 0.044 | 0.018 | 0.017 | 0.001 | 0.002 | 0.001 | 0.000 | 0.003 | 60.8 | 2.61 |
| 7.2 | 0.004 | 0.026 | 0.014 | 0.009 | 0.001 | 0.001 | 0.000 | 0.000 | 0.001 | 41.6 | 1.89 |
| 7.4 | 0.003 | 0.019 | 0.011 | 0.006 | 0.000 | 0.001 | 0.000 | 0.000 | 0.001 | 32.1 | 1.51 |
| 7.6 | 0.004 | 0.026 | 0.016 | 0.009 | 0.000 | 0.001 | 0.000 | 0.000 | 0.001 | 26.4 | 1.26 |
| 7.8 | 0.001 | 0.009 | 0.006 | 0.003 | 0.000 | 0.000 | 0.000 | 0.000 | 0.000 | 19.4 | 0.933 |
| 8.0 | 0.001 | 0.006 | 0.005 | 0.002 | 0.000 | 0.000 | 0.000 | 0.000 | 0.000 | 17.4 | 0.851 |
| 8.2 | 0.003 | 0.016 | 0.013 | 0.004 | 0.000 | 0.001 | 0.000 | 0.000 | 0.000 | 23.5 | 1.16 |
| 8.4 | 0.004 | 0.021 | 0.017 | 0.006 | 0.001 | 0.001 | 0.000 | 0.000 | 0.000 | 31.9 | 1.59 |
| 8.6 | 0.004 | 0.021 | 0.019 | 0.005 | 0.001 | 0.001 | 0.000 | 0.000 | 0.000 | 41.5 | 2.07 |
| 8.8 | 0.007 | 0.035 | 0.035 | 0.007 | 0.002 | 0.001 | 0.000 | 0.000 | 0.001 | 50.9 | 2.53 |
| 9.0 | 0.007 | 0.030 | 0.031 | 0.006 | 0.001 | 0.001 | 0.000 | 0.000 | 0.000 | 55.3 | 2.75 |
| 9.2 | 0.006 | 0.026 | 0.030 | 0.004 | 0.002 | 0.000 | 0.000 | 0.000 | 0.000 | 61.7 | 3.08 |
| 9.4 | 0.009 | 0.036 | 0.044 | 0.005 | 0.002 | 0.000 | 0.000 | 0.000 | 0.000 | 81.8 | 4.16 |
| 9.6 | 0.013 | 0.060 | 0.073 | 0.009 | 0.003 | 0.001 | 0.000 | 0.000 | 0.000 | 112 | 5.86 |
| 9.8 | 0.016 | 0.090 | 0.108 | 0.015 | 0.003 | 0.001 | 0.000 | 0.000 | 0.000 | 128 | 6.8 |
| 10.0 | 0.011 | 0.070 | 0.084 | 0.013 | 0.002 | 0.001 | 0.000 | 0.000 | 0.000 | 103 | 5.55 |
| 10.2 | 0.003 | 0.018 | 0.022 | 0.004 | 0.000 | 0.000 | 0.000 | 0.000 | 0.000 | 53.2 | 2.9 |
| 10.4 | 0.000 | 0.001 | 0.001 | 0.000 | 0.000 | 0.000 | 0.000 | 0.000 | 0.000 | 16.8 | 0.92 |
| 17.0 | 0.001 | 0.000 | 0.000 | 0.000 | 0.000 | 0.000 | 0.000 | 0.000 | 0.000 | 36.9 | 0.741 |
| 17.2 | 0.038 | 0.000 | 0.000 | 0.000 | 0.001 | 0.000 | 0.000 | 0.000 | 0.000 | 148 | 2.98 |
| 17.4 | 0.256 | 0.000 | 0.000 | 0.002 | 0.010 | 0.000 | 0.001 | 0.003 | 0.003 | 361 | 7.25 |
| 17.6 | 0.520 | 0.001 | 0.001 | 0.006 | 0.025 | 0.001 | 0.003 | 0.003 | 0.008 | 558 | 11.2 |
| 17.8 | 0.492 | 0.002 | 0.002 | 0.009 | 0.029 | 0.002 | 0.003 | 0.002 | 0.006 | 587 | 11.7 |
| 18.0 | 0.281 | 0.002 | 0.002 | 0.010 | 0.019 | 0.002 | 0.001 | 0.000 | 0.002 | 492 | 9.81 |
| 18.2 | 0.271 | 0.002 | 0.003 | 0.016 | 0.015 | 0.004 | 0.000 | 0.000 | 0.001 | 429 | 8.66 |
| 18.4 | 0.324 | 0.003 | 0.004 | 0.022 | 0.015 | 0.005 | 0.000 | 0.000 | 0.001 | 430 | 8.88 |
| 18.6 | 0.321 | 0.003 | 0.005 | 0.026 | 0.010 | 0.006 | 0.000 | 0.000 | 0.001 | 443 | 9.37 |
| 18.8 | 0.390 | 0.003 | 0.003 | 0.038 | 0.006 | 0.008 | 0.000 | 0.000 | 0.001 | 429 | 9.28 |
| 19.0 | 0.297 | 0.002 | 0.003 | 0.030 | 0.002 | 0.007 | 0.000 | 0.000 | 0.000 | 364 | 8.1 |
| 19.2 | 0.166 | 0.002 | 0.012 | 0.012 | 0.002 | 0.003 | 0.000 | 0.000 | 0.000 | 299 | 6.98 |
| 19.4 | 0.228 | 0.003 | 0.027 | 0.013 | 0.004 | 0.003 | 0.000 | 0.000 | 0.000 | 279 | 6.82 |
| 19.6 | 0.221 | 0.003 | 0.028 | 0.013 | 0.003 | 0.003 | 0.000 | 0.000 | 0.000 | 250 | 6.29 |
| 19.8 | 0.113 | 0.001 | 0.017 | 0.006 | 0.001 | 0.001 | 0.000 | 0.000 | 0.000 | 190 | 4.91 |
| 20.0 | 0.099 | 0.001 | 0.019 | 0.004 | 0.001 | 0.001 | 0.000 | 0.000 | 0.000 | 145 | 3.9 |
| 20.2 | 0.088 | 0.001 | 0.019 | 0.003 | 0.000 | 0.001 | 0.000 | 0.000 | 0.000 | 129 | 3.59 |
| 20.4 | 0.092 | 0.001 | 0.022 | 0.002 | 0.000 | 0.000 | 0.000 | 0.000 | 0.000 | 126 | 3.59 |
| 20.6 | 0.101 | 0.001 | 0.026 | 0.001 | 0.000 | 0.000 | 0.000 | 0.000 | 0.000 | 113 | 3.27 |
| 20.8 | 0.055 | 0.001 | 0.015 | 0.001 | 0.000 | 0.000 | 0.000 | 0.000 | 0.000 | 76.3 | 2.23 |
| 21.0 | 0.013 | 0.000 | 0.004 | 0.000 | 0.000 | 0.000 | 0.000 | 0.000 | 0.000 | 34.6 | 1.02 |
| 21.2 | 0.001 | 0.000 | 0.000 | 0.000 | 0.000 | 0.000 | 0.000 | 0.000 | 0.000 | 10 | 0.295 |
| 29.0 | 0.000 | 0.000 | 0.000 | 0.000 | 0.004 | 0.000 | 0.000 | 0.000 | 0.000 | 746 | 10.3 |
| 29.2 | 0.000 | 0.000 | 0.000 | 0.000 | 0.201 | 0.000 | 0.000 | 0.000 | 0.000 | 3080 | 42.4 |
| 29.4 | 0.000 | 0.001 | 0.000 | 0.000 | 1.826 | 0.000 | 0.000 | 0.000 | 0.000 | 7200 | 99.3 |
| 29.6 | 0.006 | 0.004 | 0.000 | 0.000 | 3.290 | 0.000 | 0.000 | 0.000 | 0.000 | 10000 | 138 |
| 29.8 | 0.023 | 0.009 | 0.000 | 0.000 | 2.379 | 0.000 | 0.000 | 0.000 | 0.000 | 8890 | 123 |
| 30.0 | 0.018 | 0.005 | 0.000 | 0.000 | 1.078 | 0.000 | 0.000 | 0.000 | 0.000 | 5230 | 72.1 |
| 30.2 | 0.003 | 0.001 | 0.000 | 0.000 | 0.137 | 0.000 | 0.000 | 0.000 | 0.000 | 2010 | 27.7 |
| 30.4 | 0.000 | 0.000 | 0.000 | 0.000 | 0.004 | 0.000 | 0.000 | 0.000 | 0.000 | 476 | 6.57 |

The peaks at 1.5 keV are below. A peak's place in LAK is the energy that has the same share of the electrons above it.

| Phase | Binding energy (eV) | In LAK (eV) | Height (b/eV per atom) | Made of |
| --- | --- | --- | --- | --- |
| Hg2Sb2O7 | 1.0 ± <0.1 | 1.0 | 463 | Hg d 72%, Sb d 14%, O p 11% |
| Hg2Sb2O7 | 4.6 ± <0.1 | 4.6 | 3140 | Hg d 96% |
| Hg2Sb2O7 | 17.7 ± 0.5 | 18.2 | 597 | O s 79%, Sb d 16% |
| Hg2Sb2O7 | 29.6 ± 0.3 | 29.9 | 10000 | Sb d 100% |

### KSbO3, a competing phase

In r²SCAN, on a 3×3×3 mesh, the highest filled level is at 2.9733 eV. The settings and the last cycles are below, and then, as a sample of VASP's projections, those of the highest filled band at the first k-point. The atoms are 36 O, 12 K, 12 Sb, in that order.

```
ENCUT = 500
ISMEAR = 0
SIGMA = 0.03
METAGGA = R2SCAN
LORBIT = 1
RWIGS = 0.85 1.45 1.39

       N       E                     dE             d eps       ncg     rms          rms(c)
DAV:   6    -0.733835350186E+03    0.34095E-03   -0.11634E-03  3560   0.263E-01    0.649E-02
DAV:   7    -0.733835310651E+03    0.39535E-04   -0.43354E-04  2400   0.267E-01
   1 F= -.73383531E+03 E0= -.73383531E+03  d E =-.714784E-25

band   252 # energy    2.97333242 # occ.  2.00000000
ion      s     py     pz     px    dxy    dyz    dz2    dxz  x2-y2  fy3x2   fxyz   fyz2    fz3   fxz2   fzx2    fx3    tot
    1  0.000  0.030  0.000  0.000  0.000  0.000  0.000  0.000  0.000  0.000  0.000  0.000  0.000  0.000  0.000  0.000  0.030
    2  0.000  0.030  0.000  0.000  0.000  0.000  0.000  0.000  0.000  0.000  0.000  0.000  0.000  0.000  0.000  0.000  0.030
    3  0.000  0.030  0.000  0.000  0.000  0.000  0.000  0.000  0.000  0.000  0.000  0.000  0.000  0.000  0.000  0.000  0.030
    4  0.000  0.000  0.030  0.000  0.000  0.000  0.000  0.000  0.000  0.000  0.000  0.000  0.000  0.000  0.000  0.000  0.030
    5  0.000  0.000  0.000  0.030  0.000  0.000  0.000  0.000  0.000  0.000  0.000  0.000  0.000  0.000  0.000  0.000  0.030
    6  0.000  0.000  0.000  0.030  0.000  0.000  0.000  0.000  0.000  0.000  0.000  0.000  0.000  0.000  0.000  0.000  0.030
    7  0.000  0.000  0.030  0.000  0.000  0.000  0.000  0.000  0.000  0.000  0.000  0.000  0.000  0.000  0.000  0.000  0.030
    8  0.000  0.000  0.000  0.030  0.000  0.000  0.000  0.000  0.000  0.000  0.000  0.000  0.000  0.000  0.000  0.000  0.030
    9  0.000  0.000  0.030  0.000  0.000  0.000  0.000  0.000  0.000  0.000  0.000  0.000  0.000  0.000  0.000  0.000  0.030
   10  0.000  0.000  0.030  0.000  0.000  0.000  0.000  0.000  0.000  0.000  0.000  0.000  0.000  0.000  0.000  0.000  0.030
   11  0.000  0.000  0.000  0.030  0.000  0.000  0.000  0.000  0.000  0.000  0.000  0.000  0.000  0.000  0.000  0.000  0.030
   12  0.000  0.030  0.000  0.000  0.000  0.000  0.000  0.000  0.000  0.000  0.000  0.000  0.000  0.000  0.000  0.000  0.030
   13  0.000  0.030  0.000  0.000  0.000  0.000  0.000  0.000  0.000  0.000  0.000  0.000  0.000  0.000  0.000  0.000  0.030
   14  0.000  0.030  0.000  0.000  0.000  0.000  0.000  0.000  0.000  0.000  0.000  0.000  0.000  0.000  0.000  0.000  0.030
   15  0.000  0.000  0.000  0.000  0.000  0.000  0.000  0.000  0.000  0.000  0.000  0.000  0.000  0.000  0.000  0.000  0.000
   16  0.000  0.030  0.000  0.000  0.000  0.000  0.000  0.000  0.000  0.000  0.000  0.000  0.000  0.000  0.000  0.000  0.030
   17  0.000  0.000  0.000  0.030  0.000  0.000  0.000  0.000  0.000  0.000  0.000  0.000  0.000  0.000  0.000  0.000  0.030
   18  0.000  0.000  0.000  0.030  0.000  0.000  0.000  0.000  0.000  0.000  0.000  0.000  0.000  0.000  0.000  0.000  0.030
   19  0.000  0.000  0.030  0.000  0.000  0.000  0.000  0.000  0.000  0.000  0.000  0.000  0.000  0.000  0.000  0.000  0.030
   20  0.000  0.000  0.000  0.030  0.000  0.000  0.000  0.000  0.000  0.000  0.000  0.000  0.000  0.000  0.000  0.000  0.030
   21  0.000  0.000  0.030  0.000  0.000  0.000  0.000  0.000  0.000  0.000  0.000  0.000  0.000  0.000  0.000  0.000  0.030
   22  0.000  0.000  0.030  0.000  0.000  0.000  0.000  0.000  0.000  0.000  0.000  0.000  0.000  0.000  0.000  0.000  0.030
   23  0.000  0.000  0.000  0.030  0.000  0.000  0.000  0.000  0.000  0.000  0.000  0.000  0.000  0.000  0.000  0.000  0.030
   24  0.000  0.030  0.000  0.000  0.000  0.000  0.000  0.000  0.000  0.000  0.000  0.000  0.000  0.000  0.000  0.000  0.030
   25  0.000  0.000  0.000  0.000  0.000  0.000  0.000  0.000  0.000  0.000  0.000  0.000  0.000  0.000  0.000  0.000  0.000
   26  0.000  0.000  0.000  0.000  0.000  0.000  0.000  0.000  0.000  0.000  0.000  0.000  0.000  0.000  0.000  0.000  0.000
   27  0.000  0.000  0.000  0.000  0.000  0.000  0.000  0.000  0.000  0.000  0.000  0.000  0.000  0.000  0.000  0.000  0.000
   28  0.000  0.000  0.000  0.000  0.000  0.000  0.000  0.000  0.000  0.000  0.000  0.000  0.000  0.000  0.000  0.000  0.000
   29  0.000  0.000  0.000  0.000  0.000  0.000  0.000  0.000  0.000  0.000  0.000  0.000  0.000  0.000  0.000  0.000  0.000
   30  0.000  0.000  0.000  0.000  0.000  0.000  0.000  0.000  0.000  0.000  0.000  0.000  0.000  0.000  0.000  0.000  0.000
   31  0.000  0.000  0.000  0.000  0.000  0.000  0.000  0.000  0.000  0.000  0.000  0.000  0.000  0.000  0.000  0.000  0.000
   32  0.000  0.000  0.000  0.000  0.000  0.000  0.000  0.000  0.000  0.000  0.000  0.000  0.000  0.000  0.000  0.000  0.000
   33  0.000  0.000  0.000  0.000  0.000  0.000  0.000  0.000  0.000  0.000  0.000  0.000  0.000  0.000  0.000  0.000  0.000
   34  0.000  0.000  0.000  0.000  0.000  0.000  0.000  0.000  0.000  0.000  0.000  0.000  0.000  0.000  0.000  0.000  0.000
   35  0.000  0.000  0.000  0.000  0.000  0.000  0.000  0.000  0.000  0.000  0.000  0.000  0.000  0.000  0.000  0.000  0.000
   36  0.000  0.000  0.030  0.000  0.000  0.000  0.000  0.000  0.000  0.000  0.000  0.000  0.000  0.000  0.000  0.000  0.030
   37  0.000  0.000  0.000  0.000  0.000  0.000  0.000  0.000  0.000  0.000  0.000  0.000  0.000  0.000  0.000  0.000  0.001
   38  0.000  0.000  0.000  0.000  0.000  0.000  0.000  0.000  0.000  0.000  0.000  0.000  0.000  0.000  0.000  0.000  0.001
   39  0.000  0.000  0.000  0.000  0.000  0.000  0.000  0.000  0.000  0.000  0.000  0.000  0.000  0.000  0.000  0.000  0.001
   40  0.000  0.000  0.000  0.000  0.000  0.000  0.000  0.000  0.000  0.000  0.000  0.000  0.000  0.000  0.000  0.000  0.001
   41  0.000  0.000  0.000  0.000  0.000  0.000  0.000  0.000  0.000  0.000  0.000  0.000  0.000  0.000  0.000  0.000  0.000
   42  0.000  0.000  0.000  0.000  0.000  0.000  0.000  0.000  0.000  0.000  0.000  0.000  0.000  0.000  0.000  0.000  0.000
   43  0.000  0.000  0.000  0.000  0.000  0.000  0.000  0.000  0.000  0.000  0.000  0.000  0.000  0.000  0.000  0.000  0.000
   44  0.000  0.000  0.000  0.000  0.000  0.000  0.000  0.000  0.000  0.000  0.000  0.000  0.000  0.000  0.000  0.000  0.000
   45  0.000  0.000  0.000  0.000  0.000  0.000  0.000  0.000  0.000  0.000  0.000  0.000  0.000  0.000  0.000  0.000  0.000
   46  0.000  0.000  0.000  0.000  0.000  0.000  0.000  0.000  0.000  0.000  0.000  0.000  0.000  0.000  0.000  0.000  0.000
   47  0.000  0.000  0.000  0.000  0.000  0.000  0.000  0.000  0.000  0.000  0.000  0.000  0.000  0.000  0.000  0.000  0.000
   48  0.000  0.000  0.000  0.000  0.000  0.000  0.000  0.000  0.000  0.000  0.000  0.000  0.000  0.000  0.000  0.000  0.000
   49  0.000  0.000  0.000  0.000  0.000  0.000  0.000  0.000  0.000  0.000  0.001  0.000  0.000  0.000  0.000  0.000  0.001
   50  0.000  0.000  0.000  0.000  0.000  0.000  0.000  0.000  0.000  0.000  0.001  0.000  0.000  0.000  0.000  0.000  0.001
   51  0.000  0.000  0.000  0.000  0.000  0.000  0.000  0.000  0.000  0.000  0.001  0.000  0.000  0.000  0.000  0.000  0.001
   52  0.000  0.000  0.000  0.000  0.000  0.000  0.000  0.000  0.000  0.000  0.001  0.000  0.000  0.000  0.000  0.000  0.001
   53  0.000  0.000  0.000  0.000  0.000  0.000  0.000  0.000  0.000  0.000  0.001  0.000  0.000  0.000  0.000  0.000  0.001
   54  0.000  0.000  0.000  0.000  0.000  0.000  0.000  0.000  0.000  0.000  0.001  0.000  0.000  0.000  0.000  0.000  0.001
   55  0.000  0.000  0.000  0.000  0.000  0.000  0.000  0.000  0.000  0.000  0.001  0.000  0.000  0.000  0.000  0.000  0.001
   56  0.000  0.000  0.000  0.000  0.000  0.000  0.000  0.000  0.000  0.000  0.001  0.000  0.000  0.000  0.000  0.000  0.001
   57  0.000  0.000  0.000  0.000  0.000  0.000  0.000  0.000  0.000  0.000  0.001  0.000  0.000  0.000  0.000  0.000  0.001
   58  0.000  0.000  0.000  0.000  0.000  0.000  0.000  0.000  0.000  0.000  0.001  0.000  0.000  0.000  0.000  0.000  0.001
   59  0.000  0.000  0.000  0.000  0.000  0.000  0.000  0.000  0.000  0.000  0.001  0.000  0.000  0.000  0.000  0.000  0.001
   60  0.000  0.000  0.000  0.000  0.000  0.000  0.000  0.000  0.000  0.000  0.001  0.000  0.000  0.000  0.000  0.000  0.001
tot    0.001  0.242  0.242  0.242  0.000  0.000  0.000  0.000  0.000  0.000  0.009  0.001  0.001  0.000  0.000  0.001  0.740
```

In LAK, on a 3×3×3 mesh, the highest filled level is at 3.0861 eV. The settings and the last cycles are below, and then, as a sample of VASP's projections, those of the highest filled band at the first k-point. The atoms are 36 O, 12 K, 12 Sb, in that order.

```
ENCUT = 500
ISMEAR = 0
SIGMA = 0.03
METAGGA = LAK
LORBIT = 1
RWIGS = 0.85 1.45 1.39

       N       E                     dE             d eps       ncg     rms          rms(c)
DAV:   9     0.630888985265E+02   -0.20512E-03   -0.23535E-04  2368   0.158E-01    0.249E-02
DAV:  10     0.630889478209E+02    0.49294E-04   -0.67660E-05  1952   0.167E-01
   1 F= 0.63088948E+02 E0= 0.63088948E+02  d E =-.195104E-29

band   252 # energy    3.08610697 # occ.  2.00000000
ion      s     py     pz     px    dxy    dyz    dz2    dxz  x2-y2  fy3x2   fxyz   fyz2    fz3   fxz2   fzx2    fx3    tot
    1  0.000  0.030  0.000  0.000  0.000  0.000  0.000  0.000  0.000  0.000  0.000  0.000  0.000  0.000  0.000  0.000  0.030
    2  0.000  0.030  0.000  0.000  0.000  0.000  0.000  0.000  0.000  0.000  0.000  0.000  0.000  0.000  0.000  0.000  0.030
    3  0.000  0.030  0.000  0.000  0.000  0.000  0.000  0.000  0.000  0.000  0.000  0.000  0.000  0.000  0.000  0.000  0.030
    4  0.000  0.000  0.030  0.000  0.000  0.000  0.000  0.000  0.000  0.000  0.000  0.000  0.000  0.000  0.000  0.000  0.030
    5  0.000  0.000  0.000  0.030  0.000  0.000  0.000  0.000  0.000  0.000  0.000  0.000  0.000  0.000  0.000  0.000  0.030
    6  0.000  0.000  0.000  0.030  0.000  0.000  0.000  0.000  0.000  0.000  0.000  0.000  0.000  0.000  0.000  0.000  0.030
    7  0.000  0.000  0.030  0.000  0.000  0.000  0.000  0.000  0.000  0.000  0.000  0.000  0.000  0.000  0.000  0.000  0.030
    8  0.000  0.000  0.000  0.030  0.000  0.000  0.000  0.000  0.000  0.000  0.000  0.000  0.000  0.000  0.000  0.000  0.030
    9  0.000  0.000  0.030  0.000  0.000  0.000  0.000  0.000  0.000  0.000  0.000  0.000  0.000  0.000  0.000  0.000  0.030
   10  0.000  0.000  0.030  0.000  0.000  0.000  0.000  0.000  0.000  0.000  0.000  0.000  0.000  0.000  0.000  0.000  0.030
   11  0.000  0.000  0.000  0.030  0.000  0.000  0.000  0.000  0.000  0.000  0.000  0.000  0.000  0.000  0.000  0.000  0.030
   12  0.000  0.030  0.000  0.000  0.000  0.000  0.000  0.000  0.000  0.000  0.000  0.000  0.000  0.000  0.000  0.000  0.030
   13  0.000  0.030  0.000  0.000  0.000  0.000  0.000  0.000  0.000  0.000  0.000  0.000  0.000  0.000  0.000  0.000  0.030
   14  0.000  0.030  0.000  0.000  0.000  0.000  0.000  0.000  0.000  0.000  0.000  0.000  0.000  0.000  0.000  0.000  0.030
   15  0.000  0.000  0.000  0.000  0.000  0.000  0.000  0.000  0.000  0.000  0.000  0.000  0.000  0.000  0.000  0.000  0.000
   16  0.000  0.030  0.000  0.000  0.000  0.000  0.000  0.000  0.000  0.000  0.000  0.000  0.000  0.000  0.000  0.000  0.030
   17  0.000  0.000  0.000  0.030  0.000  0.000  0.000  0.000  0.000  0.000  0.000  0.000  0.000  0.000  0.000  0.000  0.030
   18  0.000  0.000  0.000  0.030  0.000  0.000  0.000  0.000  0.000  0.000  0.000  0.000  0.000  0.000  0.000  0.000  0.030
   19  0.000  0.000  0.030  0.000  0.000  0.000  0.000  0.000  0.000  0.000  0.000  0.000  0.000  0.000  0.000  0.000  0.030
   20  0.000  0.000  0.000  0.030  0.000  0.000  0.000  0.000  0.000  0.000  0.000  0.000  0.000  0.000  0.000  0.000  0.030
   21  0.000  0.000  0.030  0.000  0.000  0.000  0.000  0.000  0.000  0.000  0.000  0.000  0.000  0.000  0.000  0.000  0.030
   22  0.000  0.000  0.030  0.000  0.000  0.000  0.000  0.000  0.000  0.000  0.000  0.000  0.000  0.000  0.000  0.000  0.030
   23  0.000  0.000  0.000  0.030  0.000  0.000  0.000  0.000  0.000  0.000  0.000  0.000  0.000  0.000  0.000  0.000  0.030
   24  0.000  0.030  0.000  0.000  0.000  0.000  0.000  0.000  0.000  0.000  0.000  0.000  0.000  0.000  0.000  0.000  0.030
   25  0.000  0.000  0.000  0.000  0.000  0.000  0.000  0.000  0.000  0.000  0.000  0.000  0.000  0.000  0.000  0.000  0.000
   26  0.000  0.000  0.000  0.000  0.000  0.000  0.000  0.000  0.000  0.000  0.000  0.000  0.000  0.000  0.000  0.000  0.000
   27  0.000  0.000  0.000  0.000  0.000  0.000  0.000  0.000  0.000  0.000  0.000  0.000  0.000  0.000  0.000  0.000  0.000
   28  0.000  0.000  0.000  0.000  0.000  0.000  0.000  0.000  0.000  0.000  0.000  0.000  0.000  0.000  0.000  0.000  0.000
   29  0.000  0.000  0.000  0.000  0.000  0.000  0.000  0.000  0.000  0.000  0.000  0.000  0.000  0.000  0.000  0.000  0.000
   30  0.000  0.000  0.000  0.000  0.000  0.000  0.000  0.000  0.000  0.000  0.000  0.000  0.000  0.000  0.000  0.000  0.000
   31  0.000  0.000  0.000  0.000  0.000  0.000  0.000  0.000  0.000  0.000  0.000  0.000  0.000  0.000  0.000  0.000  0.000
   32  0.000  0.000  0.000  0.000  0.000  0.000  0.000  0.000  0.000  0.000  0.000  0.000  0.000  0.000  0.000  0.000  0.000
   33  0.000  0.000  0.000  0.000  0.000  0.000  0.000  0.000  0.000  0.000  0.000  0.000  0.000  0.000  0.000  0.000  0.000
   34  0.000  0.000  0.000  0.000  0.000  0.000  0.000  0.000  0.000  0.000  0.000  0.000  0.000  0.000  0.000  0.000  0.000
   35  0.000  0.000  0.000  0.000  0.000  0.000  0.000  0.000  0.000  0.000  0.000  0.000  0.000  0.000  0.000  0.000  0.000
   36  0.000  0.000  0.030  0.000  0.000  0.000  0.000  0.000  0.000  0.000  0.000  0.000  0.000  0.000  0.000  0.000  0.030
   37  0.000  0.000  0.000  0.000  0.000  0.000  0.000  0.000  0.000  0.000  0.000  0.000  0.000  0.000  0.000  0.000  0.001
   38  0.000  0.000  0.000  0.000  0.000  0.000  0.000  0.000  0.000  0.000  0.000  0.000  0.000  0.000  0.000  0.000  0.001
   39  0.000  0.000  0.000  0.000  0.000  0.000  0.000  0.000  0.000  0.000  0.000  0.000  0.000  0.000  0.000  0.000  0.001
   40  0.000  0.000  0.000  0.000  0.000  0.000  0.000  0.000  0.000  0.000  0.000  0.000  0.000  0.000  0.000  0.000  0.001
   41  0.000  0.000  0.000  0.000  0.000  0.000  0.000  0.000  0.000  0.000  0.000  0.000  0.000  0.000  0.000  0.000  0.000
   42  0.000  0.000  0.000  0.000  0.000  0.000  0.000  0.000  0.000  0.000  0.000  0.000  0.000  0.000  0.000  0.000  0.000
   43  0.000  0.000  0.000  0.000  0.000  0.000  0.000  0.000  0.000  0.000  0.000  0.000  0.000  0.000  0.000  0.000  0.000
   44  0.000  0.000  0.000  0.000  0.000  0.000  0.000  0.000  0.000  0.000  0.000  0.000  0.000  0.000  0.000  0.000  0.000
   45  0.000  0.000  0.000  0.000  0.000  0.000  0.000  0.000  0.000  0.000  0.000  0.000  0.000  0.000  0.000  0.000  0.000
   46  0.000  0.000  0.000  0.000  0.000  0.000  0.000  0.000  0.000  0.000  0.000  0.000  0.000  0.000  0.000  0.000  0.000
   47  0.000  0.000  0.000  0.000  0.000  0.000  0.000  0.000  0.000  0.000  0.000  0.000  0.000  0.000  0.000  0.000  0.000
   48  0.000  0.000  0.000  0.000  0.000  0.000  0.000  0.000  0.000  0.000  0.000  0.000  0.000  0.000  0.000  0.000  0.000
   49  0.000  0.000  0.000  0.000  0.000  0.000  0.000  0.000  0.000  0.000  0.001  0.000  0.000  0.000  0.000  0.000  0.001
   50  0.000  0.000  0.000  0.000  0.000  0.000  0.000  0.000  0.000  0.000  0.001  0.000  0.000  0.000  0.000  0.000  0.001
   51  0.000  0.000  0.000  0.000  0.000  0.000  0.000  0.000  0.000  0.000  0.001  0.000  0.000  0.000  0.000  0.000  0.001
   52  0.000  0.000  0.000  0.000  0.000  0.000  0.000  0.000  0.000  0.000  0.001  0.000  0.000  0.000  0.000  0.000  0.001
   53  0.000  0.000  0.000  0.000  0.000  0.000  0.000  0.000  0.000  0.000  0.001  0.000  0.000  0.000  0.000  0.000  0.001
   54  0.000  0.000  0.000  0.000  0.000  0.000  0.000  0.000  0.000  0.000  0.001  0.000  0.000  0.000  0.000  0.000  0.001
   55  0.000  0.000  0.000  0.000  0.000  0.000  0.000  0.000  0.000  0.000  0.001  0.000  0.000  0.000  0.000  0.000  0.001
   56  0.000  0.000  0.000  0.000  0.000  0.000  0.000  0.000  0.000  0.000  0.001  0.000  0.000  0.000  0.000  0.000  0.001
   57  0.000  0.000  0.000  0.000  0.000  0.000  0.000  0.000  0.000  0.000  0.001  0.000  0.000  0.000  0.000  0.000  0.001
   58  0.000  0.000  0.000  0.000  0.000  0.000  0.000  0.000  0.000  0.000  0.001  0.000  0.000  0.000  0.000  0.000  0.001
   59  0.000  0.000  0.000  0.000  0.000  0.000  0.000  0.000  0.000  0.000  0.001  0.000  0.000  0.000  0.000  0.000  0.001
   60  0.000  0.000  0.000  0.000  0.000  0.000  0.000  0.000  0.000  0.000  0.001  0.000  0.000  0.000  0.000  0.000  0.001
tot    0.001  0.241  0.241  0.241  0.000  0.000  0.000  0.000  0.000  0.000  0.009  0.001  0.001  0.000  0.000  0.001  0.738
```

The filled states of r²SCAN, per eV and atom, summed from VASP's projections with a Gaussian of standard deviation 0.15 eV, and the two spectra in barns per eV and atom, are below. Rows with next to no filled states are left out.

| Binding energy (eV) | O s | O p | K s | K p | K d | Sb s | Sb p | Sb d | Sb f | At 1.5 keV | At 6 keV |
| --- | --- | --- | --- | --- | --- | --- | --- | --- | --- | --- | --- |
| -0.4 | 0.000 | 0.001 | 0.000 | 0.000 | 0.000 | 0.000 | 0.000 | 0.000 | 0.000 | 4.27 | 0.0396 |
| -0.2 | 0.000 | 0.041 | 0.000 | 0.000 | 0.000 | 0.000 | 0.000 | 0.000 | 0.000 | 18 | 0.172 |
| 0.0 | 0.000 | 0.316 | 0.000 | 0.002 | 0.002 | 0.000 | 0.001 | 0.003 | 0.004 | 47.3 | 0.467 |
| 0.2 | 0.000 | 0.642 | 0.000 | 0.004 | 0.003 | 0.001 | 0.002 | 0.008 | 0.011 | 86.2 | 0.899 |
| 0.4 | 0.001 | 0.671 | 0.000 | 0.004 | 0.004 | 0.001 | 0.003 | 0.013 | 0.015 | 129 | 1.44 |
| 0.6 | 0.002 | 0.743 | 0.000 | 0.006 | 0.005 | 0.001 | 0.004 | 0.025 | 0.017 | 178 | 2.09 |
| 0.8 | 0.002 | 0.835 | 0.001 | 0.008 | 0.006 | 0.001 | 0.006 | 0.036 | 0.023 | 222 | 2.73 |
| 1.0 | 0.002 | 0.747 | 0.001 | 0.008 | 0.005 | 0.001 | 0.007 | 0.041 | 0.021 | 250 | 3.2 |
| 1.2 | 0.002 | 0.717 | 0.002 | 0.008 | 0.005 | 0.001 | 0.008 | 0.046 | 0.020 | 260 | 3.49 |
| 1.4 | 0.003 | 0.684 | 0.002 | 0.010 | 0.005 | 0.001 | 0.014 | 0.042 | 0.019 | 247 | 3.52 |
| 1.6 | 0.005 | 0.590 | 0.002 | 0.010 | 0.005 | 0.001 | 0.023 | 0.030 | 0.016 | 209 | 3.19 |
| 1.8 | 0.004 | 0.407 | 0.002 | 0.007 | 0.003 | 0.001 | 0.019 | 0.020 | 0.010 | 163 | 2.63 |
| 2.0 | 0.003 | 0.269 | 0.002 | 0.005 | 0.002 | 0.001 | 0.012 | 0.016 | 0.005 | 131 | 2.21 |
| 2.2 | 0.003 | 0.245 | 0.003 | 0.004 | 0.001 | 0.002 | 0.014 | 0.017 | 0.004 | 118 | 2.12 |
| 2.4 | 0.005 | 0.216 | 0.002 | 0.002 | 0.001 | 0.002 | 0.020 | 0.016 | 0.003 | 111 | 2.14 |
| 2.6 | 0.005 | 0.167 | 0.001 | 0.002 | 0.001 | 0.002 | 0.021 | 0.013 | 0.002 | 97 | 2.03 |
| 2.8 | 0.005 | 0.117 | 0.001 | 0.001 | 0.000 | 0.002 | 0.019 | 0.008 | 0.002 | 82.7 | 1.89 |
| 3.0 | 0.005 | 0.108 | 0.000 | 0.001 | 0.000 | 0.003 | 0.022 | 0.007 | 0.002 | 81.3 | 2.02 |
| 3.2 | 0.009 | 0.153 | 0.000 | 0.002 | 0.001 | 0.004 | 0.033 | 0.009 | 0.002 | 92.1 | 2.41 |
| 3.4 | 0.009 | 0.143 | 0.000 | 0.002 | 0.001 | 0.004 | 0.034 | 0.008 | 0.002 | 109 | 2.98 |
| 3.6 | 0.009 | 0.190 | 0.000 | 0.002 | 0.001 | 0.003 | 0.054 | 0.009 | 0.003 | 136 | 3.93 |
| 3.8 | 0.012 | 0.302 | 0.001 | 0.003 | 0.001 | 0.005 | 0.095 | 0.012 | 0.007 | 164 | 4.87 |
| 4.0 | 0.012 | 0.270 | 0.000 | 0.003 | 0.001 | 0.003 | 0.090 | 0.011 | 0.006 | 165 | 4.97 |
| 4.2 | 0.012 | 0.178 | 0.000 | 0.002 | 0.001 | 0.002 | 0.064 | 0.007 | 0.003 | 147 | 4.49 |
| 4.4 | 0.019 | 0.191 | 0.000 | 0.003 | 0.001 | 0.005 | 0.072 | 0.007 | 0.002 | 128 | 3.97 |
| 4.6 | 0.012 | 0.121 | 0.000 | 0.002 | 0.001 | 0.004 | 0.047 | 0.004 | 0.001 | 106 | 3.39 |
| 4.8 | 0.003 | 0.096 | 0.000 | 0.001 | 0.000 | 0.002 | 0.044 | 0.003 | 0.002 | 93.3 | 3.12 |
| 5.0 | 0.004 | 0.163 | 0.000 | 0.002 | 0.001 | 0.002 | 0.077 | 0.005 | 0.003 | 90.3 | 3.13 |
| 5.2 | 0.002 | 0.085 | 0.000 | 0.001 | 0.000 | 0.002 | 0.041 | 0.002 | 0.002 | 80.6 | 2.93 |
| 5.4 | 0.004 | 0.094 | 0.000 | 0.002 | 0.000 | 0.008 | 0.046 | 0.001 | 0.002 | 72.8 | 2.84 |
| 5.6 | 0.010 | 0.076 | 0.000 | 0.001 | 0.000 | 0.021 | 0.030 | 0.001 | 0.002 | 68.8 | 2.85 |
| 5.8 | 0.013 | 0.039 | 0.000 | 0.001 | 0.000 | 0.028 | 0.007 | 0.002 | 0.001 | 60.8 | 2.64 |
| 6.0 | 0.010 | 0.027 | 0.000 | 0.000 | 0.000 | 0.023 | 0.004 | 0.001 | 0.001 | 53.4 | 2.41 |
| 6.2 | 0.012 | 0.035 | 0.000 | 0.000 | 0.000 | 0.031 | 0.005 | 0.001 | 0.001 | 47.5 | 2.2 |
| 6.4 | 0.008 | 0.022 | 0.000 | 0.000 | 0.000 | 0.020 | 0.003 | 0.001 | 0.001 | 35.7 | 1.67 |
| 6.6 | 0.001 | 0.004 | 0.000 | 0.000 | 0.000 | 0.004 | 0.001 | 0.000 | 0.000 | 25.5 | 1.22 |
| 6.8 | 0.004 | 0.015 | 0.000 | 0.000 | 0.000 | 0.015 | 0.003 | 0.000 | 0.001 | 29.8 | 1.47 |
| 7.0 | 0.009 | 0.032 | 0.000 | 0.000 | 0.000 | 0.032 | 0.006 | 0.001 | 0.001 | 38.5 | 1.92 |
| 7.2 | 0.006 | 0.020 | 0.000 | 0.000 | 0.000 | 0.020 | 0.004 | 0.001 | 0.001 | 38.5 | 1.94 |
| 7.4 | 0.005 | 0.017 | 0.000 | 0.000 | 0.000 | 0.019 | 0.003 | 0.000 | 0.001 | 37.3 | 1.9 |
| 7.6 | 0.007 | 0.024 | 0.000 | 0.000 | 0.000 | 0.028 | 0.004 | 0.001 | 0.001 | 41.3 | 2.12 |
| 7.8 | 0.007 | 0.024 | 0.000 | 0.000 | 0.000 | 0.028 | 0.004 | 0.001 | 0.001 | 48.8 | 2.55 |
| 8.0 | 0.006 | 0.024 | 0.000 | 0.000 | 0.000 | 0.030 | 0.004 | 0.001 | 0.000 | 68.9 | 3.68 |
| 8.2 | 0.011 | 0.060 | 0.000 | 0.001 | 0.000 | 0.076 | 0.010 | 0.002 | 0.001 | 107 | 5.76 |
| 8.4 | 0.017 | 0.087 | 0.000 | 0.002 | 0.000 | 0.113 | 0.013 | 0.003 | 0.001 | 137 | 7.4 |
| 8.6 | 0.017 | 0.077 | 0.000 | 0.002 | 0.000 | 0.105 | 0.009 | 0.003 | 0.001 | 131 | 7.06 |
| 8.8 | 0.011 | 0.047 | 0.000 | 0.001 | 0.000 | 0.066 | 0.004 | 0.002 | 0.000 | 91.6 | 4.93 |
| 9.0 | 0.003 | 0.014 | 0.000 | 0.000 | 0.000 | 0.020 | 0.001 | 0.001 | 0.000 | 44.9 | 2.42 |
| 9.2 | 0.000 | 0.001 | 0.000 | 0.000 | 0.000 | 0.002 | 0.000 | 0.000 | 0.000 | 14.5 | 0.78 |
| 10.4 | 0.000 | 0.000 | 0.000 | 0.013 | 0.000 | 0.000 | 0.000 | 0.000 | 0.000 | 88.9 | 1.06 |
| 10.6 | 0.002 | 0.002 | 0.000 | 0.224 | 0.000 | 0.000 | 0.000 | 0.000 | 0.000 | 259 | 3.07 |
| 10.8 | 0.006 | 0.005 | 0.000 | 0.754 | 0.000 | 0.001 | 0.000 | 0.000 | 0.000 | 434 | 5.14 |
| 11.0 | 0.003 | 0.003 | 0.000 | 0.644 | 0.000 | 0.001 | 0.000 | 0.000 | 0.000 | 473 | 5.59 |
| 11.2 | 0.001 | 0.001 | 0.000 | 0.269 | 0.000 | 0.000 | 0.000 | 0.000 | 0.000 | 509 | 6.01 |
| 11.4 | 0.003 | 0.003 | 0.000 | 0.897 | 0.000 | 0.001 | 0.000 | 0.000 | 0.000 | 714 | 8.43 |
| 11.6 | 0.005 | 0.005 | 0.000 | 1.547 | 0.000 | 0.002 | 0.000 | 0.000 | 0.000 | 821 | 9.69 |
| 11.8 | 0.002 | 0.002 | 0.000 | 0.580 | 0.000 | 0.001 | 0.000 | 0.000 | 0.000 | 613 | 7.24 |
| 12.0 | 0.001 | 0.000 | 0.000 | 0.325 | 0.000 | 0.000 | 0.000 | 0.000 | 0.000 | 342 | 4.03 |
| 12.2 | 0.000 | 0.000 | 0.000 | 0.213 | 0.000 | 0.000 | 0.000 | 0.000 | 0.000 | 173 | 2.04 |
| 12.4 | 0.000 | 0.000 | 0.000 | 0.028 | 0.000 | 0.000 | 0.000 | 0.000 | 0.000 | 69.9 | 0.821 |
| 12.6 | 0.000 | 0.000 | 0.000 | 0.001 | 0.000 | 0.000 | 0.000 | 0.000 | 0.000 | 17.6 | 0.206 |
| 16.2 | 0.005 | 0.000 | 0.000 | 0.000 | 0.000 | 0.000 | 0.000 | 0.001 | 0.000 | 70.7 | 1.3 |
| 16.4 | 0.094 | 0.000 | 0.000 | 0.000 | 0.000 | 0.000 | 0.001 | 0.009 | 0.000 | 212 | 3.92 |
| 16.6 | 0.345 | 0.002 | 0.000 | 0.001 | 0.000 | 0.001 | 0.005 | 0.031 | 0.002 | 376 | 6.97 |
| 16.8 | 0.326 | 0.002 | 0.000 | 0.001 | 0.000 | 0.002 | 0.007 | 0.028 | 0.002 | 437 | 8.21 |
| 17.0 | 0.251 | 0.002 | 0.000 | 0.001 | 0.000 | 0.003 | 0.009 | 0.018 | 0.002 | 418 | 8.04 |
| 17.2 | 0.298 | 0.003 | 0.000 | 0.001 | 0.000 | 0.003 | 0.015 | 0.017 | 0.003 | 413 | 8.18 |
| 17.4 | 0.287 | 0.003 | 0.000 | 0.001 | 0.000 | 0.003 | 0.019 | 0.013 | 0.004 | 445 | 9.08 |
| 17.6 | 0.389 | 0.003 | 0.000 | 0.002 | 0.000 | 0.005 | 0.031 | 0.011 | 0.006 | 509 | 10.7 |
| 17.8 | 0.507 | 0.004 | 0.000 | 0.003 | 0.000 | 0.005 | 0.045 | 0.010 | 0.009 | 535 | 11.5 |
| 18.0 | 0.360 | 0.003 | 0.000 | 0.002 | 0.000 | 0.007 | 0.033 | 0.004 | 0.007 | 460 | 10.1 |
| 18.2 | 0.247 | 0.003 | 0.000 | 0.001 | 0.000 | 0.016 | 0.019 | 0.003 | 0.004 | 344 | 7.85 |
| 18.4 | 0.168 | 0.002 | 0.000 | 0.001 | 0.000 | 0.016 | 0.011 | 0.002 | 0.002 | 253 | 6.04 |
| 18.6 | 0.148 | 0.002 | 0.000 | 0.001 | 0.000 | 0.018 | 0.009 | 0.001 | 0.002 | 198 | 4.93 |
| 18.8 | 0.118 | 0.002 | 0.000 | 0.001 | 0.000 | 0.018 | 0.007 | 0.001 | 0.001 | 163 | 4.22 |
| 19.0 | 0.089 | 0.002 | 0.000 | 0.000 | 0.000 | 0.017 | 0.004 | 0.001 | 0.001 | 144 | 3.9 |
| 19.2 | 0.103 | 0.002 | 0.000 | 0.001 | 0.000 | 0.023 | 0.004 | 0.001 | 0.001 | 148 | 4.14 |
| 19.4 | 0.122 | 0.003 | 0.000 | 0.001 | 0.000 | 0.031 | 0.003 | 0.001 | 0.000 | 158 | 4.53 |
| 19.6 | 0.128 | 0.003 | 0.000 | 0.001 | 0.000 | 0.035 | 0.002 | 0.000 | 0.000 | 144 | 4.17 |
| 19.8 | 0.065 | 0.001 | 0.000 | 0.000 | 0.000 | 0.019 | 0.001 | 0.000 | 0.000 | 93.9 | 2.76 |
| 20.0 | 0.011 | 0.000 | 0.000 | 0.000 | 0.000 | 0.003 | 0.000 | 0.000 | 0.000 | 40 | 1.18 |
| 20.2 | 0.000 | 0.000 | 0.000 | 0.000 | 0.000 | 0.000 | 0.000 | 0.000 | 0.000 | 10.4 | 0.309 |
| 27.6 | 0.000 | 0.000 | 0.001 | 0.000 | 0.000 | 0.000 | 0.000 | 0.000 | 0.000 | 56.4 | 2.21 |
| 27.8 | 0.000 | 0.000 | 0.046 | 0.000 | 0.000 | 0.000 | 0.000 | 0.000 | 0.000 | 206 | 7.75 |
| 28.0 | 0.000 | 0.000 | 0.269 | 0.000 | 0.000 | 0.000 | 0.000 | 0.001 | 0.000 | 545 | 16.6 |
| 28.2 | 0.000 | 0.000 | 0.265 | 0.000 | 0.000 | 0.000 | 0.000 | 0.015 | 0.000 | 1620 | 31.7 |
| 28.4 | 0.000 | 0.000 | 0.048 | 0.000 | 0.000 | 0.000 | 0.000 | 0.451 | 0.000 | 4820 | 74.1 |
| 28.6 | 0.001 | 0.001 | 0.100 | 0.000 | 0.000 | 0.000 | 0.000 | 2.703 | 0.000 | 9790 | 146 |
| 28.8 | 0.012 | 0.006 | 0.529 | 0.000 | 0.000 | 0.000 | 0.000 | 3.780 | 0.000 | 12200 | 187 |
| 29.0 | 0.024 | 0.007 | 0.528 | 0.000 | 0.000 | 0.000 | 0.000 | 2.226 | 0.000 | 9530 | 149 |
| 29.2 | 0.010 | 0.002 | 0.097 | 0.000 | 0.000 | 0.000 | 0.000 | 0.596 | 0.000 | 4700 | 74.6 |
| 29.4 | 0.001 | 0.000 | 0.003 | 0.000 | 0.000 | 0.000 | 0.000 | 0.040 | 0.000 | 1440 | 22.8 |
| 29.6 | 0.000 | 0.000 | 0.000 | 0.000 | 0.000 | 0.000 | 0.000 | 0.001 | 0.000 | 265 | 4.14 |

The peaks at 1.5 keV are below. A peak's place in LAK is the energy that has the same share of the electrons above it.

| Phase | Binding energy (eV) | In LAK (eV) | Height (b/eV per atom) | Made of |
| --- | --- | --- | --- | --- |
| KSbO3 | 1.2 ± <0.1 | 1.2 | 260 | Sb d 69%, O p 22% |
| KSbO3 | 3.9 ± <0.1 | 3.9 | 168 | Sb p 50%, Sb d 26%, O p 12% |
| KSbO3 | 8.5 ± 0.1 | 8.4 | 139 | Sb s 69%, O s 12% |
| KSbO3 | 11.6 ± 0.2 | 11.8 | 821 | K p 99% |
| KSbO3 | 16.8 ± 0.5 | 17.3 | 437 | O s 74%, Sb d 23% |
| KSbO3 | 17.8 ± 0.5 | 18.3 | 535 | O s 85% |
| KSbO3 | 28.8 ± 0.3 | 29.1 | 12200 | Sb d 94% |

### KSb5O13, a competing phase

In r²SCAN, on a 5×5×2 mesh, the highest filled level is at 3.4264 eV. The settings and the last cycles are below, and then, as a sample of VASP's projections, those of the highest filled band at the first k-point. The atoms are 26 O, 2 K, 10 Sb, in that order.

```
ENCUT = 500
ISMEAR = 0
SIGMA = 0.03
METAGGA = R2SCAN
LORBIT = 1
RWIGS = 0.85 1.45 1.39

       N       E                     dE             d eps       ncg     rms          rms(c)
DAV:   7    -0.490095307895E+03    0.73834E-04   -0.98943E-05  6416   0.187E-01    0.467E-02
DAV:   8    -0.490095302498E+03    0.53971E-05   -0.46796E-05  5616   0.147E-01
   1 F= -.49009530E+03 E0= -.49009530E+03  d E =-.281798E-14

band   162 # energy    3.42640082 # occ.  2.00000000
ion      s     py     pz     px    dxy    dyz    dz2    dxz  x2-y2  fy3x2   fxyz   fyz2    fz3   fxz2   fzx2    fx3    tot
    1  0.000  0.000  0.000  0.036  0.000  0.000  0.000  0.000  0.000  0.000  0.000  0.000  0.000  0.000  0.000  0.000  0.036
    2  0.000  0.000  0.000  0.036  0.000  0.000  0.000  0.000  0.000  0.000  0.000  0.000  0.000  0.000  0.000  0.000  0.036
    3  0.000  0.000  0.000  0.025  0.000  0.000  0.000  0.000  0.000  0.000  0.000  0.000  0.000  0.000  0.000  0.000  0.025
    4  0.000  0.000  0.000  0.025  0.000  0.000  0.000  0.000  0.000  0.000  0.000  0.000  0.000  0.000  0.000  0.000  0.025
    5  0.000  0.000  0.000  0.025  0.000  0.000  0.000  0.000  0.000  0.000  0.000  0.000  0.000  0.000  0.000  0.000  0.025
    6  0.000  0.000  0.000  0.025  0.000  0.000  0.000  0.000  0.000  0.000  0.000  0.000  0.000  0.000  0.000  0.000  0.025
    7  0.000  0.000  0.000  0.024  0.000  0.000  0.000  0.000  0.000  0.000  0.000  0.000  0.000  0.000  0.000  0.000  0.024
    8  0.000  0.000  0.000  0.024  0.000  0.000  0.000  0.000  0.000  0.000  0.000  0.000  0.000  0.000  0.000  0.000  0.024
    9  0.000  0.000  0.000  0.024  0.000  0.000  0.000  0.000  0.000  0.000  0.000  0.000  0.000  0.000  0.000  0.000  0.024
   10  0.000  0.000  0.000  0.024  0.000  0.000  0.000  0.000  0.000  0.000  0.000  0.000  0.000  0.000  0.000  0.000  0.024
   11  0.000  0.004  0.003  0.000  0.000  0.000  0.000  0.000  0.000  0.000  0.000  0.000  0.000  0.000  0.000  0.000  0.007
   12  0.000  0.004  0.003  0.000  0.000  0.000  0.000  0.000  0.000  0.000  0.000  0.000  0.000  0.000  0.000  0.000  0.007
   13  0.000  0.004  0.003  0.000  0.000  0.000  0.000  0.000  0.000  0.000  0.000  0.000  0.000  0.000  0.000  0.000  0.007
   14  0.000  0.004  0.003  0.000  0.000  0.000  0.000  0.000  0.000  0.000  0.000  0.000  0.000  0.000  0.000  0.000  0.007
   15  0.000  0.033  0.014  0.001  0.000  0.000  0.000  0.000  0.000  0.000  0.000  0.000  0.000  0.000  0.000  0.000  0.049
   16  0.000  0.033  0.014  0.001  0.000  0.000  0.000  0.000  0.000  0.000  0.000  0.000  0.000  0.000  0.000  0.000  0.049
   17  0.000  0.033  0.014  0.001  0.000  0.000  0.000  0.000  0.000  0.000  0.000  0.000  0.000  0.000  0.000  0.000  0.049
   18  0.000  0.033  0.014  0.001  0.000  0.000  0.000  0.000  0.000  0.000  0.000  0.000  0.000  0.000  0.000  0.000  0.049
   19  0.000  0.033  0.014  0.001  0.000  0.000  0.000  0.000  0.000  0.000  0.000  0.000  0.000  0.000  0.000  0.000  0.049
   20  0.000  0.033  0.014  0.001  0.000  0.000  0.000  0.000  0.000  0.000  0.000  0.000  0.000  0.000  0.000  0.000  0.049
   21  0.000  0.033  0.014  0.001  0.000  0.000  0.000  0.000  0.000  0.000  0.000  0.000  0.000  0.000  0.000  0.000  0.049
   22  0.000  0.033  0.014  0.001  0.000  0.000  0.000  0.000  0.000  0.000  0.000  0.000  0.000  0.000  0.000  0.000  0.049
   23  0.000  0.000  0.000  0.014  0.000  0.000  0.000  0.000  0.000  0.000  0.000  0.000  0.000  0.000  0.000  0.000  0.014
   24  0.000  0.000  0.000  0.014  0.000  0.000  0.000  0.000  0.000  0.000  0.000  0.000  0.000  0.000  0.000  0.000  0.014
   25  0.000  0.000  0.000  0.014  0.000  0.000  0.000  0.000  0.000  0.000  0.000  0.000  0.000  0.000  0.000  0.000  0.014
   26  0.000  0.000  0.000  0.014  0.000  0.000  0.000  0.000  0.000  0.000  0.000  0.000  0.000  0.000  0.000  0.000  0.014
   27  0.000  0.000  0.000  0.000  0.000  0.000  0.000  0.000  0.000  0.000  0.000  0.000  0.000  0.000  0.000  0.000  0.000
   28  0.000  0.000  0.000  0.000  0.000  0.000  0.000  0.000  0.000  0.000  0.000  0.000  0.000  0.000  0.000  0.000  0.000
   29  0.000  0.000  0.000  0.000  0.000  0.000  0.000  0.000  0.000  0.000  0.000  0.000  0.000  0.000  0.000  0.001  0.001
   30  0.000  0.000  0.000  0.000  0.000  0.000  0.000  0.000  0.000  0.000  0.000  0.000  0.000  0.000  0.000  0.001  0.001
   31  0.000  0.000  0.000  0.000  0.000  0.000  0.000  0.000  0.000  0.000  0.000  0.000  0.000  0.000  0.000  0.001  0.001
   32  0.000  0.000  0.000  0.000  0.000  0.000  0.000  0.000  0.000  0.000  0.000  0.000  0.000  0.000  0.000  0.001  0.001
   33  0.000  0.000  0.000  0.000  0.000  0.000  0.000  0.001  0.000  0.000  0.000  0.000  0.000  0.000  0.000  0.000  0.001
   34  0.000  0.000  0.000  0.000  0.000  0.000  0.000  0.001  0.000  0.000  0.000  0.000  0.000  0.000  0.000  0.000  0.001
   35  0.000  0.000  0.000  0.000  0.000  0.000  0.000  0.000  0.000  0.000  0.000  0.000  0.000  0.000  0.000  0.000  0.001
   36  0.000  0.000  0.000  0.000  0.000  0.000  0.000  0.000  0.000  0.000  0.000  0.000  0.000  0.000  0.000  0.000  0.001
   37  0.000  0.000  0.000  0.000  0.000  0.000  0.000  0.000  0.000  0.000  0.000  0.000  0.000  0.000  0.000  0.000  0.001
   38  0.000  0.000  0.000  0.000  0.000  0.000  0.000  0.000  0.000  0.000  0.000  0.000  0.000  0.000  0.000  0.000  0.001
tot    0.000  0.282  0.126  0.336  0.000  0.000  0.000  0.002  0.000  0.000  0.001  0.000  0.000  0.003  0.000  0.003  0.754
```

In LAK, on a 5×5×2 mesh, the highest filled level is at 3.5750 eV. The settings and the last cycles are below, and then, as a sample of VASP's projections, those of the highest filled band at the first k-point. The atoms are 26 O, 2 K, 10 Sb, in that order.

```
ENCUT = 500
ISMEAR = 0
SIGMA = 0.03
METAGGA = LAK
LORBIT = 1
RWIGS = 0.85 1.45 1.39

       N       E                     dE             d eps       ncg     rms          rms(c)
DAV:  14     0.102631673763E+03    0.59475E-04   -0.39217E-05  5328   0.110E-01    0.256E-01
DAV:  15     0.102631651726E+03   -0.22037E-04   -0.41993E-05  5208   0.136E-01
   1 F= 0.10263165E+03 E0= 0.10263165E+03  d E =-.154768E-23

band   162 # energy    3.57504877 # occ.  2.00000000
ion      s     py     pz     px    dxy    dyz    dz2    dxz  x2-y2  fy3x2   fxyz   fyz2    fz3   fxz2   fzx2    fx3    tot
    1  0.000  0.000  0.000  0.038  0.000  0.000  0.000  0.000  0.000  0.000  0.000  0.000  0.000  0.000  0.000  0.000  0.038
    2  0.000  0.000  0.000  0.038  0.000  0.000  0.000  0.000  0.000  0.000  0.000  0.000  0.000  0.000  0.000  0.000  0.038
    3  0.000  0.000  0.000  0.025  0.000  0.000  0.000  0.000  0.000  0.000  0.000  0.000  0.000  0.000  0.000  0.000  0.025
    4  0.000  0.000  0.000  0.025  0.000  0.000  0.000  0.000  0.000  0.000  0.000  0.000  0.000  0.000  0.000  0.000  0.025
    5  0.000  0.000  0.000  0.025  0.000  0.000  0.000  0.000  0.000  0.000  0.000  0.000  0.000  0.000  0.000  0.000  0.025
    6  0.000  0.000  0.000  0.025  0.000  0.000  0.000  0.000  0.000  0.000  0.000  0.000  0.000  0.000  0.000  0.000  0.025
    7  0.000  0.000  0.000  0.024  0.000  0.000  0.000  0.000  0.000  0.000  0.000  0.000  0.000  0.000  0.000  0.000  0.024
    8  0.000  0.000  0.000  0.024  0.000  0.000  0.000  0.000  0.000  0.000  0.000  0.000  0.000  0.000  0.000  0.000  0.024
    9  0.000  0.000  0.000  0.024  0.000  0.000  0.000  0.000  0.000  0.000  0.000  0.000  0.000  0.000  0.000  0.000  0.024
   10  0.000  0.000  0.000  0.024  0.000  0.000  0.000  0.000  0.000  0.000  0.000  0.000  0.000  0.000  0.000  0.000  0.024
   11  0.000  0.003  0.002  0.000  0.000  0.000  0.000  0.000  0.000  0.000  0.000  0.000  0.000  0.000  0.000  0.000  0.006
   12  0.000  0.003  0.002  0.000  0.000  0.000  0.000  0.000  0.000  0.000  0.000  0.000  0.000  0.000  0.000  0.000  0.006
   13  0.000  0.003  0.002  0.000  0.000  0.000  0.000  0.000  0.000  0.000  0.000  0.000  0.000  0.000  0.000  0.000  0.006
   14  0.000  0.003  0.002  0.000  0.000  0.000  0.000  0.000  0.000  0.000  0.000  0.000  0.000  0.000  0.000  0.000  0.006
   15  0.000  0.034  0.015  0.001  0.000  0.000  0.000  0.000  0.000  0.000  0.000  0.000  0.000  0.000  0.000  0.000  0.049
   16  0.000  0.034  0.015  0.001  0.000  0.000  0.000  0.000  0.000  0.000  0.000  0.000  0.000  0.000  0.000  0.000  0.049
   17  0.000  0.034  0.015  0.001  0.000  0.000  0.000  0.000  0.000  0.000  0.000  0.000  0.000  0.000  0.000  0.000  0.049
   18  0.000  0.034  0.015  0.001  0.000  0.000  0.000  0.000  0.000  0.000  0.000  0.000  0.000  0.000  0.000  0.000  0.049
   19  0.000  0.034  0.015  0.001  0.000  0.000  0.000  0.000  0.000  0.000  0.000  0.000  0.000  0.000  0.000  0.000  0.049
   20  0.000  0.034  0.015  0.001  0.000  0.000  0.000  0.000  0.000  0.000  0.000  0.000  0.000  0.000  0.000  0.000  0.049
   21  0.000  0.034  0.015  0.001  0.000  0.000  0.000  0.000  0.000  0.000  0.000  0.000  0.000  0.000  0.000  0.000  0.049
   22  0.000  0.034  0.015  0.001  0.000  0.000  0.000  0.000  0.000  0.000  0.000  0.000  0.000  0.000  0.000  0.000  0.049
   23  0.000  0.000  0.000  0.013  0.000  0.000  0.000  0.000  0.000  0.000  0.000  0.000  0.000  0.000  0.000  0.000  0.013
   24  0.000  0.000  0.000  0.013  0.000  0.000  0.000  0.000  0.000  0.000  0.000  0.000  0.000  0.000  0.000  0.000  0.013
   25  0.000  0.000  0.000  0.013  0.000  0.000  0.000  0.000  0.000  0.000  0.000  0.000  0.000  0.000  0.000  0.000  0.013
   26  0.000  0.000  0.000  0.013  0.000  0.000  0.000  0.000  0.000  0.000  0.000  0.000  0.000  0.000  0.000  0.000  0.013
   27  0.000  0.000  0.000  0.000  0.000  0.000  0.000  0.000  0.000  0.000  0.000  0.000  0.000  0.000  0.000  0.000  0.000
   28  0.000  0.000  0.000  0.000  0.000  0.000  0.000  0.000  0.000  0.000  0.000  0.000  0.000  0.000  0.000  0.000  0.000
   29  0.000  0.000  0.000  0.000  0.000  0.000  0.000  0.000  0.000  0.000  0.000  0.000  0.000  0.000  0.000  0.001  0.002
   30  0.000  0.000  0.000  0.000  0.000  0.000  0.000  0.000  0.000  0.000  0.000  0.000  0.000  0.000  0.000  0.001  0.002
   31  0.000  0.000  0.000  0.000  0.000  0.000  0.000  0.000  0.000  0.000  0.000  0.000  0.000  0.000  0.000  0.001  0.002
   32  0.000  0.000  0.000  0.000  0.000  0.000  0.000  0.000  0.000  0.000  0.000  0.000  0.000  0.000  0.000  0.001  0.002
   33  0.000  0.000  0.000  0.000  0.000  0.000  0.000  0.001  0.000  0.000  0.000  0.000  0.000  0.000  0.000  0.000  0.001
   34  0.000  0.000  0.000  0.000  0.000  0.000  0.000  0.001  0.000  0.000  0.000  0.000  0.000  0.000  0.000  0.000  0.001
   35  0.000  0.000  0.000  0.000  0.000  0.000  0.000  0.000  0.000  0.000  0.000  0.000  0.000  0.000  0.000  0.000  0.001
   36  0.000  0.000  0.000  0.000  0.000  0.000  0.000  0.000  0.000  0.000  0.000  0.000  0.000  0.000  0.000  0.000  0.001
   37  0.000  0.000  0.000  0.000  0.000  0.000  0.000  0.000  0.000  0.000  0.000  0.000  0.000  0.000  0.000  0.000  0.001
   38  0.000  0.000  0.000  0.000  0.000  0.000  0.000  0.000  0.000  0.000  0.000  0.000  0.000  0.000  0.000  0.000  0.001
tot    0.000  0.282  0.125  0.334  0.000  0.000  0.000  0.002  0.000  0.000  0.001  0.000  0.000  0.003  0.000  0.003  0.751
```

The filled states of r²SCAN, per eV and atom, summed from VASP's projections with a Gaussian of standard deviation 0.15 eV, and the two spectra in barns per eV and atom, are below. Rows with next to no filled states are left out.

| Binding energy (eV) | O s | O p | K s | K p | Sb s | Sb p | Sb d | Sb f | At 1.5 keV | At 6 keV |
| --- | --- | --- | --- | --- | --- | --- | --- | --- | --- | --- |
| -0.2 | 0.000 | 0.005 | 0.000 | 0.000 | 0.000 | 0.000 | 0.000 | 0.000 | 2.81 | 0.0262 |
| 0.0 | 0.000 | 0.043 | 0.000 | 0.000 | 0.000 | 0.000 | 0.000 | 0.001 | 10 | 0.1 |
| 0.2 | 0.000 | 0.151 | 0.000 | 0.000 | 0.000 | 0.001 | 0.001 | 0.003 | 25.9 | 0.279 |
| 0.4 | 0.001 | 0.296 | 0.000 | 0.000 | 0.000 | 0.002 | 0.004 | 0.007 | 52.5 | 0.61 |
| 0.6 | 0.002 | 0.472 | 0.000 | 0.000 | 0.001 | 0.005 | 0.009 | 0.013 | 89.2 | 1.1 |
| 0.8 | 0.003 | 0.653 | 0.000 | 0.001 | 0.001 | 0.007 | 0.016 | 0.021 | 132 | 1.69 |
| 1.0 | 0.004 | 0.761 | 0.000 | 0.002 | 0.002 | 0.009 | 0.023 | 0.025 | 171 | 2.28 |
| 1.2 | 0.006 | 0.831 | 0.000 | 0.003 | 0.004 | 0.011 | 0.028 | 0.027 | 199 | 2.72 |
| 1.4 | 0.006 | 0.816 | 0.000 | 0.003 | 0.004 | 0.012 | 0.029 | 0.027 | 213 | 2.96 |
| 1.6 | 0.005 | 0.676 | 0.000 | 0.003 | 0.003 | 0.010 | 0.032 | 0.020 | 222 | 3.12 |
| 1.8 | 0.004 | 0.593 | 0.000 | 0.003 | 0.003 | 0.009 | 0.040 | 0.015 | 239 | 3.41 |
| 2.0 | 0.005 | 0.609 | 0.001 | 0.003 | 0.004 | 0.013 | 0.045 | 0.014 | 253 | 3.73 |
| 2.2 | 0.006 | 0.561 | 0.001 | 0.003 | 0.004 | 0.018 | 0.044 | 0.013 | 247 | 3.82 |
| 2.4 | 0.007 | 0.445 | 0.001 | 0.002 | 0.003 | 0.023 | 0.037 | 0.010 | 218 | 3.56 |
| 2.6 | 0.006 | 0.319 | 0.000 | 0.001 | 0.002 | 0.022 | 0.027 | 0.007 | 176 | 3.06 |
| 2.8 | 0.005 | 0.210 | 0.000 | 0.001 | 0.003 | 0.018 | 0.018 | 0.004 | 142 | 2.65 |
| 3.0 | 0.007 | 0.202 | 0.000 | 0.001 | 0.003 | 0.022 | 0.018 | 0.004 | 129 | 2.6 |
| 3.2 | 0.008 | 0.197 | 0.000 | 0.001 | 0.004 | 0.027 | 0.016 | 0.004 | 133 | 2.9 |
| 3.4 | 0.012 | 0.230 | 0.000 | 0.001 | 0.006 | 0.036 | 0.017 | 0.006 | 146 | 3.39 |
| 3.6 | 0.015 | 0.268 | 0.000 | 0.002 | 0.010 | 0.042 | 0.019 | 0.006 | 154 | 3.69 |
| 3.8 | 0.012 | 0.208 | 0.000 | 0.001 | 0.008 | 0.036 | 0.016 | 0.004 | 149 | 3.61 |
| 4.0 | 0.010 | 0.170 | 0.000 | 0.001 | 0.005 | 0.036 | 0.015 | 0.003 | 141 | 3.49 |
| 4.2 | 0.010 | 0.188 | 0.000 | 0.001 | 0.005 | 0.047 | 0.016 | 0.004 | 138 | 3.53 |
| 4.4 | 0.008 | 0.160 | 0.000 | 0.000 | 0.004 | 0.046 | 0.013 | 0.003 | 135 | 3.59 |
| 4.6 | 0.007 | 0.169 | 0.000 | 0.001 | 0.004 | 0.055 | 0.012 | 0.004 | 135 | 3.75 |
| 4.8 | 0.009 | 0.194 | 0.000 | 0.001 | 0.005 | 0.063 | 0.012 | 0.005 | 136 | 3.95 |
| 5.0 | 0.008 | 0.175 | 0.000 | 0.000 | 0.005 | 0.059 | 0.010 | 0.004 | 134 | 4.02 |
| 5.2 | 0.006 | 0.178 | 0.000 | 0.000 | 0.004 | 0.067 | 0.008 | 0.005 | 132 | 4.14 |
| 5.4 | 0.005 | 0.181 | 0.000 | 0.000 | 0.004 | 0.074 | 0.007 | 0.005 | 135 | 4.45 |
| 5.6 | 0.005 | 0.199 | 0.000 | 0.001 | 0.005 | 0.086 | 0.007 | 0.005 | 145 | 4.93 |
| 5.8 | 0.007 | 0.223 | 0.000 | 0.001 | 0.007 | 0.099 | 0.007 | 0.006 | 153 | 5.28 |
| 6.0 | 0.009 | 0.215 | 0.000 | 0.001 | 0.009 | 0.098 | 0.006 | 0.005 | 139 | 4.92 |
| 6.2 | 0.006 | 0.121 | 0.000 | 0.001 | 0.009 | 0.056 | 0.003 | 0.003 | 103 | 3.75 |
| 6.4 | 0.003 | 0.060 | 0.000 | 0.000 | 0.009 | 0.028 | 0.001 | 0.002 | 68.1 | 2.6 |
| 6.6 | 0.003 | 0.054 | 0.000 | 0.000 | 0.008 | 0.025 | 0.001 | 0.002 | 51.9 | 2.07 |
| 6.8 | 0.005 | 0.042 | 0.000 | 0.000 | 0.013 | 0.016 | 0.002 | 0.001 | 49.8 | 2.05 |
| 7.0 | 0.008 | 0.039 | 0.000 | 0.000 | 0.022 | 0.011 | 0.002 | 0.001 | 53.1 | 2.26 |
| 7.2 | 0.008 | 0.041 | 0.000 | 0.000 | 0.025 | 0.011 | 0.002 | 0.001 | 54.9 | 2.39 |
| 7.4 | 0.007 | 0.032 | 0.000 | 0.000 | 0.022 | 0.009 | 0.002 | 0.001 | 55.6 | 2.49 |
| 7.6 | 0.009 | 0.037 | 0.000 | 0.001 | 0.029 | 0.010 | 0.002 | 0.001 | 61 | 2.81 |
| 7.8 | 0.011 | 0.046 | 0.000 | 0.001 | 0.036 | 0.012 | 0.002 | 0.001 | 69.1 | 3.24 |
| 8.0 | 0.011 | 0.048 | 0.000 | 0.001 | 0.041 | 0.011 | 0.002 | 0.002 | 72.7 | 3.45 |
| 8.2 | 0.010 | 0.041 | 0.000 | 0.001 | 0.038 | 0.009 | 0.002 | 0.001 | 70.8 | 3.41 |
| 8.4 | 0.008 | 0.034 | 0.000 | 0.001 | 0.035 | 0.006 | 0.002 | 0.001 | 71.2 | 3.49 |
| 8.6 | 0.011 | 0.047 | 0.000 | 0.001 | 0.049 | 0.009 | 0.002 | 0.001 | 78.9 | 3.95 |
| 8.8 | 0.010 | 0.049 | 0.000 | 0.001 | 0.053 | 0.009 | 0.002 | 0.001 | 88.9 | 4.55 |
| 9.0 | 0.010 | 0.051 | 0.000 | 0.001 | 0.061 | 0.009 | 0.002 | 0.001 | 102 | 5.29 |
| 9.2 | 0.013 | 0.067 | 0.000 | 0.002 | 0.082 | 0.011 | 0.002 | 0.001 | 116 | 6.15 |
| 9.4 | 0.013 | 0.069 | 0.000 | 0.003 | 0.088 | 0.010 | 0.002 | 0.001 | 123 | 6.53 |
| 9.6 | 0.011 | 0.063 | 0.000 | 0.005 | 0.084 | 0.008 | 0.002 | 0.001 | 118 | 6.09 |
| 9.8 | 0.008 | 0.044 | 0.000 | 0.009 | 0.061 | 0.005 | 0.002 | 0.001 | 123 | 5.17 |
| 10.0 | 0.004 | 0.028 | 0.000 | 0.050 | 0.040 | 0.003 | 0.001 | 0.000 | 192 | 4.9 |
| 10.2 | 0.003 | 0.022 | 0.000 | 0.394 | 0.029 | 0.002 | 0.001 | 0.000 | 329 | 5.62 |
| 10.4 | 0.002 | 0.017 | 0.000 | 0.713 | 0.018 | 0.001 | 0.000 | 0.000 | 379 | 5.51 |
| 10.6 | 0.001 | 0.005 | 0.000 | 0.242 | 0.005 | 0.000 | 0.000 | 0.000 | 252 | 3.45 |
| 10.8 | 0.000 | 0.000 | 0.000 | 0.015 | 0.000 | 0.000 | 0.000 | 0.000 | 92.4 | 1.24 |
| 16.8 | 0.003 | 0.000 | 0.000 | 0.000 | 0.000 | 0.000 | 0.000 | 0.000 | 60.2 | 1.14 |
| 17.0 | 0.067 | 0.000 | 0.000 | 0.000 | 0.001 | 0.003 | 0.007 | 0.001 | 202 | 3.83 |
| 17.2 | 0.313 | 0.002 | 0.000 | 0.000 | 0.003 | 0.013 | 0.031 | 0.002 | 401 | 7.66 |
| 17.4 | 0.408 | 0.003 | 0.000 | 0.000 | 0.005 | 0.018 | 0.039 | 0.004 | 514 | 9.9 |
| 17.6 | 0.301 | 0.003 | 0.000 | 0.000 | 0.004 | 0.016 | 0.025 | 0.003 | 504 | 9.88 |
| 17.8 | 0.317 | 0.003 | 0.000 | 0.000 | 0.004 | 0.021 | 0.020 | 0.005 | 477 | 9.59 |
| 18.0 | 0.348 | 0.003 | 0.000 | 0.000 | 0.007 | 0.026 | 0.019 | 0.006 | 466 | 9.62 |
| 18.2 | 0.303 | 0.003 | 0.000 | 0.000 | 0.009 | 0.024 | 0.014 | 0.006 | 453 | 9.61 |
| 18.4 | 0.324 | 0.003 | 0.000 | 0.000 | 0.010 | 0.027 | 0.011 | 0.007 | 456 | 9.9 |
| 18.6 | 0.383 | 0.004 | 0.000 | 0.000 | 0.014 | 0.033 | 0.009 | 0.008 | 461 | 10.2 |
| 18.8 | 0.333 | 0.003 | 0.000 | 0.000 | 0.017 | 0.028 | 0.007 | 0.007 | 430 | 9.76 |
| 19.0 | 0.276 | 0.002 | 0.000 | 0.000 | 0.021 | 0.021 | 0.004 | 0.005 | 371 | 8.67 |
| 19.2 | 0.234 | 0.002 | 0.000 | 0.000 | 0.024 | 0.016 | 0.004 | 0.004 | 309 | 7.45 |
| 19.4 | 0.167 | 0.002 | 0.000 | 0.000 | 0.020 | 0.011 | 0.003 | 0.002 | 261 | 6.47 |
| 19.6 | 0.175 | 0.003 | 0.000 | 0.000 | 0.025 | 0.011 | 0.003 | 0.002 | 235 | 5.97 |
| 19.8 | 0.166 | 0.003 | 0.000 | 0.000 | 0.027 | 0.010 | 0.002 | 0.002 | 208 | 5.39 |
| 20.0 | 0.110 | 0.002 | 0.000 | 0.000 | 0.019 | 0.006 | 0.002 | 0.001 | 168 | 4.42 |
| 20.2 | 0.089 | 0.001 | 0.000 | 0.000 | 0.017 | 0.004 | 0.001 | 0.001 | 135 | 3.61 |
| 20.4 | 0.083 | 0.001 | 0.000 | 0.000 | 0.016 | 0.003 | 0.001 | 0.000 | 119 | 3.24 |
| 20.6 | 0.084 | 0.001 | 0.000 | 0.000 | 0.018 | 0.003 | 0.001 | 0.000 | 111 | 3.08 |
| 20.8 | 0.076 | 0.001 | 0.000 | 0.000 | 0.018 | 0.002 | 0.000 | 0.000 | 95.9 | 2.71 |
| 21.0 | 0.053 | 0.001 | 0.000 | 0.000 | 0.014 | 0.001 | 0.000 | 0.000 | 67.8 | 1.94 |
| 21.2 | 0.017 | 0.000 | 0.000 | 0.000 | 0.005 | 0.000 | 0.000 | 0.000 | 34.8 | 1 |
| 21.4 | 0.001 | 0.000 | 0.000 | 0.000 | 0.000 | 0.000 | 0.000 | 0.000 | 11.6 | 0.338 |
| 27.2 | 0.000 | 0.000 | 0.013 | 0.000 | 0.000 | 0.000 | 0.000 | 0.000 | 103 | 4.1 |
| 27.4 | 0.000 | 0.000 | 0.138 | 0.000 | 0.000 | 0.000 | 0.000 | 0.000 | 237 | 9.42 |
| 27.6 | 0.000 | 0.000 | 0.259 | 0.000 | 0.000 | 0.000 | 0.000 | 0.000 | 295 | 11.7 |
| 27.8 | 0.000 | 0.000 | 0.082 | 0.000 | 0.000 | 0.000 | 0.000 | 0.000 | 198 | 7.86 |
| 28.0 | 0.000 | 0.000 | 0.004 | 0.000 | 0.000 | 0.000 | 0.000 | 0.000 | 71.8 | 2.85 |
| 28.6 | 0.000 | 0.000 | 0.000 | 0.000 | 0.000 | 0.000 | 0.004 | 0.000 | 479 | 6.6 |
| 28.8 | 0.000 | 0.000 | 0.000 | 0.000 | 0.000 | 0.000 | 0.140 | 0.000 | 2010 | 27.7 |
| 29.0 | 0.000 | 0.000 | 0.000 | 0.000 | 0.000 | 0.000 | 1.092 | 0.000 | 5240 | 72.1 |
| 29.2 | 0.004 | 0.003 | 0.000 | 0.000 | 0.000 | 0.000 | 2.318 | 0.000 | 9260 | 128 |
| 29.4 | 0.013 | 0.007 | 0.000 | 0.000 | 0.000 | 0.000 | 3.371 | 0.000 | 12000 | 165 |
| 29.6 | 0.017 | 0.007 | 0.000 | 0.000 | 0.000 | 0.000 | 3.205 | 0.000 | 11500 | 159 |
| 29.8 | 0.021 | 0.006 | 0.000 | 0.000 | 0.000 | 0.000 | 1.969 | 0.000 | 8190 | 113 |
| 30.0 | 0.011 | 0.003 | 0.000 | 0.000 | 0.000 | 0.000 | 0.714 | 0.000 | 4180 | 57.6 |
| 30.2 | 0.002 | 0.000 | 0.000 | 0.000 | 0.000 | 0.000 | 0.094 | 0.000 | 1460 | 20.2 |
| 30.4 | 0.000 | 0.000 | 0.000 | 0.000 | 0.000 | 0.000 | 0.003 | 0.000 | 329 | 4.54 |

The peaks at 1.5 keV are below. A peak's place in LAK is the energy that has the same share of the electrons above it.

| Phase | Binding energy (eV) | In LAK (eV) | Height (b/eV per atom) | Made of |
| --- | --- | --- | --- | --- |
| KSb5O13 | 2.1 ± <0.1 | 2.1 | 253 | Sb d 71%, O p 18% |
| KSb5O13 | 3.6 ± <0.1 | 3.6 | 154 | Sb d 47%, Sb p 25%, O p 12% |
| KSb5O13 | 5.8 ± <0.1 | 5.8 | 153 | Sb p 61%, Sb d 18%, O p 11% |
| KSb5O13 | 10.4 ± 0.1 | 10.5 | 379 | K p 94% |
| KSb5O13 | 17.5 ± 0.5 | 18.0 | 518 | O s 72%, Sb d 24% |
| KSb5O13 | 27.6 ± 0.4 | 28.0 | 295 | K s 100% |
| KSb5O13 | 29.5 ± 0.3 | 29.8 | 12200 | Sb d 100% |

### TlSbO3, a competing phase

In r²SCAN, on a 6×7×4 mesh, the highest filled level is at 2.2013 eV. The settings and the last cycles are below, and then, as a sample of VASP's projections, those of the highest filled band at the first k-point. The atoms are 6 O, 2 Sb, 2 Tl, in that order.

```
ENCUT = 500
ISMEAR = 0
SIGMA = 0.03
METAGGA = R2SCAN
LORBIT = 1
RWIGS = 0.85 1.39 1.45

       N       E                     dE             d eps       ncg     rms          rms(c)
DAV:   7    -0.207630959962E+03    0.14067E-04   -0.28697E-04 18472   0.140E-01    0.167E-02
DAV:   8    -0.207630958407E+03    0.15552E-05   -0.71155E-06  7408   0.640E-02
   1 F= -.20763096E+03 E0= -.20763096E+03  d E =-.449242E-57

band    48 # energy    2.20134827 # occ.  2.00000000
ion      s     py     pz     px    dxy    dyz    dz2    dxz  x2-y2  fy3x2   fxyz   fyz2    fz3   fxz2   fzx2    fx3    tot
    1  0.004  0.016  0.022  0.006  0.000  0.000  0.000  0.000  0.000  0.000  0.000  0.000  0.000  0.000  0.000  0.000  0.048
    2  0.004  0.017  0.022  0.005  0.000  0.000  0.000  0.000  0.000  0.000  0.000  0.000  0.000  0.000  0.000  0.000  0.048
    3  0.004  0.000  0.022  0.022  0.000  0.000  0.000  0.000  0.000  0.000  0.000  0.000  0.000  0.000  0.000  0.000  0.048
    4  0.004  0.016  0.022  0.006  0.000  0.000  0.000  0.000  0.000  0.000  0.000  0.000  0.000  0.000  0.000  0.000  0.048
    5  0.004  0.000  0.022  0.022  0.000  0.000  0.000  0.000  0.000  0.000  0.000  0.000  0.000  0.000  0.000  0.000  0.048
    6  0.004  0.017  0.022  0.005  0.000  0.000  0.000  0.000  0.000  0.000  0.000  0.000  0.000  0.000  0.000  0.000  0.048
    7  0.000  0.000  0.019  0.000  0.000  0.000  0.000  0.000  0.000  0.000  0.000  0.000  0.002  0.000  0.000  0.000  0.022
    8  0.000  0.000  0.019  0.000  0.000  0.000  0.000  0.000  0.000  0.000  0.000  0.000  0.002  0.000  0.000  0.000  0.022
    9  0.226  0.000  0.005  0.000  0.000  0.000  0.000  0.000  0.000  0.000  0.000  0.000  0.000  0.000  0.000  0.000  0.231
   10  0.226  0.000  0.005  0.000  0.000  0.000  0.000  0.000  0.000  0.000  0.000  0.000  0.000  0.000  0.000  0.000  0.231
tot    0.476  0.066  0.180  0.066  0.000  0.000  0.001  0.000  0.000  0.000  0.000  0.000  0.004  0.000  0.000  0.002  0.797
```

In LAK, on a 6×7×4 mesh, the highest filled level is at 2.3631 eV. The settings and the last cycles are below, and then, as a sample of VASP's projections, those of the highest filled band at the first k-point. The atoms are 6 O, 2 Sb, 2 Tl, in that order.

```
ENCUT = 500
ISMEAR = 0
SIGMA = 0.03
METAGGA = LAK
LORBIT = 1
RWIGS = 0.85 1.39 1.45

       N       E                     dE             d eps       ncg     rms          rms(c)
DAV:  10     0.125945806992E+03    0.29034E-04   -0.10959E-04 13688   0.985E-02    0.109E-02
DAV:  11     0.125945805620E+03   -0.13717E-05   -0.29301E-06  7184   0.736E-02
   1 F= 0.12594581E+03 E0= 0.12594581E+03  d E =-.109344E-29

band    48 # energy    2.36307190 # occ.  2.00000000
ion      s     py     pz     px    dxy    dyz    dz2    dxz  x2-y2  fy3x2   fxyz   fyz2    fz3   fxz2   fzx2    fx3    tot
    1  0.004  0.016  0.022  0.006  0.000  0.000  0.000  0.000  0.000  0.000  0.000  0.000  0.000  0.000  0.000  0.000  0.047
    2  0.004  0.017  0.022  0.005  0.000  0.000  0.000  0.000  0.000  0.000  0.000  0.000  0.000  0.000  0.000  0.000  0.047
    3  0.004  0.000  0.022  0.022  0.000  0.000  0.000  0.000  0.000  0.000  0.000  0.000  0.000  0.000  0.000  0.000  0.047
    4  0.004  0.016  0.022  0.006  0.000  0.000  0.000  0.000  0.000  0.000  0.000  0.000  0.000  0.000  0.000  0.000  0.047
    5  0.004  0.000  0.022  0.022  0.000  0.000  0.000  0.000  0.000  0.000  0.000  0.000  0.000  0.000  0.000  0.000  0.047
    6  0.004  0.017  0.022  0.005  0.000  0.000  0.000  0.000  0.000  0.000  0.000  0.000  0.000  0.000  0.000  0.000  0.047
    7  0.000  0.000  0.018  0.000  0.000  0.000  0.000  0.000  0.000  0.000  0.000  0.000  0.002  0.000  0.000  0.000  0.021
    8  0.000  0.000  0.018  0.000  0.000  0.000  0.000  0.000  0.000  0.000  0.000  0.000  0.002  0.000  0.000  0.000  0.021
    9  0.229  0.000  0.005  0.000  0.000  0.000  0.000  0.000  0.000  0.000  0.000  0.000  0.000  0.000  0.000  0.000  0.234
   10  0.229  0.000  0.005  0.000  0.000  0.000  0.000  0.000  0.000  0.000  0.000  0.000  0.000  0.000  0.000  0.000  0.234
tot    0.480  0.066  0.174  0.066  0.000  0.000  0.001  0.000  0.000  0.000  0.000  0.000  0.004  0.000  0.000  0.002  0.794
```

The filled states of r²SCAN, per eV and atom, summed from VASP's projections with a Gaussian of standard deviation 0.15 eV, and the two spectra in barns per eV and atom, are below. Rows with next to no filled states are left out.

| Binding energy (eV) | O s | O p | Sb s | Sb p | Sb d | Sb f | Tl s | Tl p | Tl d | At 1.5 keV | At 6 keV |
| --- | --- | --- | --- | --- | --- | --- | --- | --- | --- | --- | --- |
| -0.2 | 0.000 | 0.001 | 0.000 | 0.000 | 0.000 | 0.000 | 0.001 | 0.000 | 0.000 | 5.75 | 0.366 |
| 0.0 | 0.000 | 0.006 | 0.000 | 0.000 | 0.000 | 0.000 | 0.009 | 0.000 | 0.000 | 20.2 | 1.26 |
| 0.2 | 0.001 | 0.030 | 0.000 | 0.001 | 0.001 | 0.001 | 0.035 | 0.002 | 0.000 | 48.8 | 2.97 |
| 0.4 | 0.003 | 0.080 | 0.001 | 0.002 | 0.003 | 0.002 | 0.077 | 0.005 | 0.001 | 82 | 4.87 |
| 0.6 | 0.003 | 0.110 | 0.001 | 0.002 | 0.004 | 0.003 | 0.092 | 0.007 | 0.001 | 97.5 | 5.63 |
| 0.8 | 0.002 | 0.084 | 0.000 | 0.001 | 0.004 | 0.002 | 0.058 | 0.006 | 0.001 | 91.4 | 5.06 |
| 1.0 | 0.002 | 0.087 | 0.000 | 0.002 | 0.004 | 0.002 | 0.045 | 0.006 | 0.001 | 87.4 | 4.48 |
| 1.2 | 0.003 | 0.140 | 0.000 | 0.003 | 0.006 | 0.004 | 0.055 | 0.008 | 0.002 | 101 | 4.55 |
| 1.4 | 0.003 | 0.222 | 0.000 | 0.003 | 0.007 | 0.006 | 0.051 | 0.008 | 0.002 | 132 | 4.8 |
| 1.6 | 0.003 | 0.627 | 0.001 | 0.004 | 0.016 | 0.014 | 0.035 | 0.008 | 0.005 | 180 | 4.99 |
| 1.8 | 0.003 | 0.962 | 0.001 | 0.005 | 0.026 | 0.022 | 0.028 | 0.008 | 0.007 | 227 | 5.24 |
| 2.0 | 0.002 | 0.803 | 0.001 | 0.005 | 0.028 | 0.020 | 0.020 | 0.008 | 0.008 | 264 | 5.58 |
| 2.2 | 0.002 | 0.868 | 0.001 | 0.009 | 0.040 | 0.023 | 0.013 | 0.012 | 0.011 | 303 | 6.1 |
| 2.4 | 0.002 | 0.880 | 0.001 | 0.009 | 0.051 | 0.022 | 0.013 | 0.014 | 0.010 | 322 | 6.36 |
| 2.6 | 0.002 | 0.666 | 0.001 | 0.007 | 0.052 | 0.013 | 0.016 | 0.012 | 0.007 | 287 | 5.68 |
| 2.8 | 0.001 | 0.341 | 0.001 | 0.005 | 0.030 | 0.006 | 0.014 | 0.008 | 0.003 | 200 | 4.12 |
| 3.0 | 0.001 | 0.122 | 0.000 | 0.004 | 0.011 | 0.002 | 0.007 | 0.003 | 0.001 | 119 | 2.77 |
| 3.2 | 0.002 | 0.081 | 0.000 | 0.008 | 0.006 | 0.001 | 0.009 | 0.001 | 0.001 | 96 | 2.81 |
| 3.4 | 0.007 | 0.188 | 0.001 | 0.025 | 0.011 | 0.004 | 0.028 | 0.002 | 0.003 | 121 | 4.11 |
| 3.6 | 0.009 | 0.234 | 0.001 | 0.032 | 0.013 | 0.005 | 0.044 | 0.004 | 0.004 | 144 | 5.21 |
| 3.8 | 0.008 | 0.186 | 0.001 | 0.028 | 0.009 | 0.005 | 0.044 | 0.003 | 0.003 | 139 | 5.28 |
| 4.0 | 0.006 | 0.135 | 0.002 | 0.022 | 0.007 | 0.004 | 0.034 | 0.003 | 0.002 | 130 | 5.05 |
| 4.2 | 0.008 | 0.146 | 0.003 | 0.028 | 0.008 | 0.004 | 0.033 | 0.002 | 0.002 | 145 | 5.67 |
| 4.4 | 0.014 | 0.242 | 0.004 | 0.049 | 0.012 | 0.006 | 0.052 | 0.003 | 0.005 | 180 | 7.04 |
| 4.6 | 0.014 | 0.254 | 0.004 | 0.055 | 0.012 | 0.007 | 0.062 | 0.003 | 0.005 | 201 | 7.95 |
| 4.8 | 0.009 | 0.226 | 0.002 | 0.058 | 0.010 | 0.006 | 0.053 | 0.003 | 0.004 | 206 | 8.11 |
| 5.0 | 0.010 | 0.260 | 0.001 | 0.075 | 0.011 | 0.006 | 0.042 | 0.004 | 0.006 | 213 | 8.19 |
| 5.2 | 0.012 | 0.280 | 0.001 | 0.089 | 0.011 | 0.005 | 0.031 | 0.004 | 0.009 | 217 | 8.2 |
| 5.4 | 0.012 | 0.249 | 0.001 | 0.084 | 0.008 | 0.004 | 0.030 | 0.003 | 0.009 | 205 | 7.82 |
| 5.6 | 0.009 | 0.197 | 0.001 | 0.070 | 0.006 | 0.003 | 0.030 | 0.002 | 0.007 | 185 | 7.23 |
| 5.8 | 0.009 | 0.186 | 0.001 | 0.069 | 0.006 | 0.002 | 0.032 | 0.002 | 0.006 | 172 | 6.88 |
| 6.0 | 0.009 | 0.177 | 0.001 | 0.068 | 0.005 | 0.002 | 0.032 | 0.002 | 0.005 | 166 | 6.78 |
| 6.2 | 0.009 | 0.214 | 0.001 | 0.090 | 0.004 | 0.002 | 0.033 | 0.001 | 0.005 | 151 | 6.28 |
| 6.4 | 0.006 | 0.150 | 0.000 | 0.065 | 0.002 | 0.002 | 0.022 | 0.001 | 0.003 | 108 | 4.54 |
| 6.6 | 0.001 | 0.029 | 0.000 | 0.012 | 0.000 | 0.000 | 0.005 | 0.000 | 0.001 | 51.6 | 2.17 |
| 6.8 | 0.000 | 0.001 | 0.000 | 0.001 | 0.000 | 0.000 | 0.000 | 0.000 | 0.000 | 15.8 | 0.675 |
| 7.2 | 0.002 | 0.004 | 0.004 | 0.000 | 0.000 | 0.000 | 0.001 | 0.000 | 0.000 | 33.6 | 1.62 |
| 7.4 | 0.014 | 0.034 | 0.032 | 0.001 | 0.001 | 0.001 | 0.006 | 0.001 | 0.003 | 90.2 | 4.35 |
| 7.6 | 0.037 | 0.089 | 0.089 | 0.002 | 0.002 | 0.002 | 0.014 | 0.001 | 0.010 | 151 | 7.29 |
| 7.8 | 0.037 | 0.089 | 0.096 | 0.004 | 0.002 | 0.003 | 0.009 | 0.001 | 0.014 | 160 | 7.71 |
| 8.0 | 0.016 | 0.039 | 0.045 | 0.002 | 0.001 | 0.001 | 0.002 | 0.000 | 0.008 | 113 | 5.41 |
| 8.2 | 0.006 | 0.014 | 0.018 | 0.001 | 0.000 | 0.001 | 0.000 | 0.000 | 0.003 | 61.9 | 2.97 |
| 8.4 | 0.003 | 0.008 | 0.011 | 0.001 | 0.000 | 0.000 | 0.000 | 0.000 | 0.003 | 44.5 | 2.14 |
| 8.6 | 0.004 | 0.014 | 0.020 | 0.001 | 0.000 | 0.000 | 0.000 | 0.000 | 0.005 | 64.5 | 3.09 |
| 8.8 | 0.008 | 0.029 | 0.041 | 0.002 | 0.001 | 0.001 | 0.000 | 0.000 | 0.014 | 113 | 5.36 |
| 9.0 | 0.012 | 0.048 | 0.070 | 0.003 | 0.001 | 0.001 | 0.000 | 0.000 | 0.027 | 193 | 8.77 |
| 9.2 | 0.009 | 0.038 | 0.058 | 0.002 | 0.001 | 0.001 | 0.000 | 0.000 | 0.029 | 513 | 21.2 |
| 9.4 | 0.005 | 0.029 | 0.046 | 0.002 | 0.001 | 0.001 | 0.000 | 0.000 | 0.105 | 1920 | 75.4 |
| 9.6 | 0.004 | 0.028 | 0.038 | 0.002 | 0.001 | 0.000 | 0.000 | 0.000 | 1.063 | 5280 | 206 |
| 9.8 | 0.005 | 0.040 | 0.036 | 0.003 | 0.001 | 0.000 | 0.001 | 0.000 | 3.578 | 8840 | 344 |
| 10.0 | 0.007 | 0.058 | 0.062 | 0.003 | 0.001 | 0.000 | 0.001 | 0.000 | 3.432 | 8760 | 341 |
| 10.2 | 0.003 | 0.040 | 0.055 | 0.001 | 0.001 | 0.000 | 0.000 | 0.000 | 1.043 | 5140 | 200 |
| 10.4 | 0.001 | 0.009 | 0.015 | 0.000 | 0.000 | 0.000 | 0.000 | 0.000 | 0.093 | 1790 | 70.1 |
| 10.6 | 0.000 | 0.001 | 0.001 | 0.000 | 0.000 | 0.000 | 0.000 | 0.000 | 0.002 | 370 | 14.5 |
| 17.4 | 0.001 | 0.000 | 0.000 | 0.000 | 0.000 | 0.000 | 0.000 | 0.000 | 0.000 | 46.3 | 0.854 |
| 17.6 | 0.041 | 0.000 | 0.000 | 0.000 | 0.004 | 0.000 | 0.000 | 0.000 | 0.000 | 180 | 3.32 |
| 17.8 | 0.291 | 0.001 | 0.001 | 0.002 | 0.027 | 0.002 | 0.001 | 0.000 | 0.001 | 405 | 7.54 |
| 18.0 | 0.508 | 0.002 | 0.001 | 0.007 | 0.044 | 0.004 | 0.001 | 0.001 | 0.002 | 559 | 10.5 |
| 18.2 | 0.380 | 0.002 | 0.001 | 0.010 | 0.029 | 0.004 | 0.000 | 0.000 | 0.001 | 514 | 9.76 |
| 18.4 | 0.208 | 0.001 | 0.001 | 0.008 | 0.013 | 0.003 | 0.000 | 0.000 | 0.001 | 382 | 7.42 |
| 18.6 | 0.188 | 0.001 | 0.000 | 0.012 | 0.007 | 0.003 | 0.000 | 0.000 | 0.001 | 324 | 6.55 |
| 18.8 | 0.294 | 0.002 | 0.000 | 0.022 | 0.008 | 0.006 | 0.000 | 0.000 | 0.001 | 358 | 7.46 |
| 19.0 | 0.297 | 0.003 | 0.000 | 0.027 | 0.007 | 0.005 | 0.001 | 0.000 | 0.000 | 418 | 8.92 |
| 19.2 | 0.422 | 0.006 | 0.002 | 0.047 | 0.007 | 0.007 | 0.000 | 0.000 | 0.001 | 451 | 9.82 |
| 19.4 | 0.346 | 0.006 | 0.005 | 0.039 | 0.005 | 0.006 | 0.000 | 0.000 | 0.001 | 394 | 8.76 |
| 19.6 | 0.154 | 0.003 | 0.009 | 0.015 | 0.003 | 0.002 | 0.000 | 0.000 | 0.000 | 283 | 6.52 |
| 19.8 | 0.141 | 0.003 | 0.015 | 0.012 | 0.002 | 0.002 | 0.000 | 0.000 | 0.000 | 211 | 5.12 |
| 20.0 | 0.145 | 0.004 | 0.019 | 0.011 | 0.002 | 0.002 | 0.000 | 0.000 | 0.000 | 176 | 4.46 |
| 20.2 | 0.081 | 0.002 | 0.013 | 0.005 | 0.001 | 0.001 | 0.000 | 0.000 | 0.000 | 153 | 4.05 |
| 20.4 | 0.097 | 0.003 | 0.022 | 0.004 | 0.001 | 0.001 | 0.000 | 0.000 | 0.000 | 162 | 4.5 |
| 20.6 | 0.159 | 0.005 | 0.039 | 0.005 | 0.002 | 0.001 | 0.000 | 0.000 | 0.000 | 190 | 5.42 |
| 20.8 | 0.145 | 0.004 | 0.039 | 0.003 | 0.001 | 0.001 | 0.000 | 0.000 | 0.000 | 188 | 5.45 |
| 21.0 | 0.111 | 0.003 | 0.033 | 0.001 | 0.001 | 0.001 | 0.000 | 0.000 | 0.000 | 145 | 4.26 |
| 21.2 | 0.050 | 0.001 | 0.015 | 0.000 | 0.000 | 0.000 | 0.000 | 0.000 | 0.000 | 82.6 | 2.47 |
| 21.4 | 0.007 | 0.000 | 0.002 | 0.000 | 0.000 | 0.000 | 0.000 | 0.000 | 0.000 | 32.2 | 0.969 |
| 29.4 | 0.000 | 0.000 | 0.000 | 0.000 | 0.039 | 0.000 | 0.000 | 0.000 | 0.000 | 1760 | 24.2 |
| 29.6 | 0.000 | 0.000 | 0.000 | 0.000 | 0.786 | 0.000 | 0.000 | 0.000 | 0.000 | 5540 | 76.4 |
| 29.8 | 0.003 | 0.003 | 0.000 | 0.000 | 3.211 | 0.000 | 0.000 | 0.000 | 0.000 | 10200 | 140 |
| 30.0 | 0.016 | 0.009 | 0.000 | 0.000 | 3.522 | 0.000 | 0.000 | 0.000 | 0.000 | 11200 | 155 |
| 30.2 | 0.023 | 0.007 | 0.000 | 0.000 | 1.806 | 0.000 | 0.000 | 0.000 | 0.000 | 7840 | 108 |
| 30.4 | 0.008 | 0.002 | 0.000 | 0.000 | 0.421 | 0.000 | 0.000 | 0.000 | 0.000 | 3530 | 48.7 |
| 30.6 | 0.001 | 0.000 | 0.000 | 0.000 | 0.025 | 0.000 | 0.000 | 0.000 | 0.000 | 1010 | 14 |

The peaks at 1.5 keV are below. A peak's place in LAK is the energy that has the same share of the electrons above it.

| Phase | Binding energy (eV) | In LAK (eV) | Height (b/eV per atom) | Made of |
| --- | --- | --- | --- | --- |
| TlSbO3 | 2.4 ± <0.1 | 2.4 | 322 | Sb d 60%, O p 20% |
| TlSbO3 | 5.2 ± <0.1 | 5.2 | 217 | Sb p 38%, Sb d 19%, Tl s 13%, Tl d 12% |
| TlSbO3 | 7.7 ± <0.1 | 7.7 | 165 | Sb s 45%, Tl d 20%, O s 20% |
| TlSbO3 | 9.9 ± 0.1 | 10.0 | 9400 | Tl d 99% |
| TlSbO3 | 18.1 ± 0.6 | 18.7 | 559 | O s 74%, Sb d 23% |
| TlSbO3 | 19.2 ± 0.5 | 19.7 | 451 | O s 85% |
| TlSbO3 | 20.7 ± 0.4 | 21.1 | 194 | O s 77%, Sb s 18% |
| TlSbO3 | 29.9 ± 0.3 | 30.2 | 11400 | Sb d 100% |

### Ag7Hg3, a competing phase

In r²SCAN, on a 9×7×5 mesh, the Fermi level is at 7.4954 eV. The settings and the last cycles are below, and then, as a sample of VASP's projections, those of the highest filled band at the first k-point. The atoms are 7 Ag, 3 Hg, in that order.

```
ENCUT = 500
ISMEAR = 0
SIGMA = 0.1
METAGGA = R2SCAN
LORBIT = 1
RWIGS = 1.45 1.32

       N       E                     dE             d eps       ncg     rms          rms(c)
DAV:   7    -0.282336794276E+03   -0.10581E-04   -0.84453E-06 21288   0.361E-02    0.164E-02
DAV:   8    -0.282336803531E+03   -0.92547E-05   -0.81550E-06 21096   0.329E-02
   1 F= -.28233680E+03 E0= -.28232924E+03  d E =-.151195E-01

band    97 # energy    6.89017730 # occ.  2.00000000
ion      s     py     pz     px    dxy    dyz    dz2    dxz  x2-y2  fy3x2   fxyz   fyz2    fz3   fxz2   fzx2    fx3    tot
    1  0.000  0.000  0.050  0.014  0.000  0.000  0.000  0.000  0.000  0.000  0.000  0.000  0.000  0.000  0.001  0.000  0.065
    2  0.010  0.000  0.000  0.003  0.000  0.000  0.005  0.019  0.001  0.000  0.000  0.000  0.000  0.000  0.000  0.000  0.038
    3  0.010  0.000  0.000  0.003  0.000  0.000  0.005  0.019  0.001  0.000  0.000  0.000  0.000  0.000  0.000  0.000  0.038
    4  0.021  0.000  0.006  0.013  0.000  0.000  0.035  0.014  0.001  0.000  0.000  0.000  0.000  0.000  0.000  0.000  0.089
    5  0.021  0.000  0.006  0.013  0.000  0.000  0.035  0.014  0.001  0.000  0.000  0.000  0.000  0.000  0.000  0.000  0.089
    6  0.047  0.000  0.006  0.012  0.000  0.000  0.030  0.008  0.002  0.000  0.000  0.000  0.000  0.000  0.000  0.000  0.105
    7  0.047  0.000  0.006  0.012  0.000  0.000  0.030  0.008  0.002  0.000  0.000  0.000  0.000  0.000  0.000  0.000  0.105
    8  0.000  0.000  0.038  0.022  0.000  0.000  0.000  0.000  0.000  0.000  0.000  0.000  0.000  0.000  0.000  0.000  0.061
    9  0.020  0.000  0.001  0.000  0.000  0.000  0.001  0.008  0.000  0.000  0.000  0.000  0.000  0.000  0.000  0.000  0.031
   10  0.020  0.000  0.001  0.000  0.000  0.000  0.001  0.008  0.000  0.000  0.000  0.000  0.000  0.000  0.000  0.000  0.031
tot    0.195  0.000  0.114  0.093  0.000  0.000  0.140  0.099  0.006  0.000  0.000  0.000  0.000  0.001  0.002  0.001  0.652
```

In LAK, on a 9×7×5 mesh, the Fermi level is at 8.0386 eV. The settings and the last cycles are below, and then, as a sample of VASP's projections, those of the highest filled band at the first k-point. The atoms are 7 Ag, 3 Hg, in that order.

```
ENCUT = 500
ISMEAR = 0
SIGMA = 0.1
METAGGA = LAK
LORBIT = 1
RWIGS = 1.45 1.32

       N       E                     dE             d eps       ncg     rms          rms(c)
DAV:   7     0.381203253322E+03    0.32278E-04   -0.48387E-05 30776   0.882E-02    0.168E-02
DAV:   8     0.381203262915E+03    0.95933E-05   -0.33581E-05 27072   0.395E-02
   1 F= 0.38120326E+03 E0= 0.38121107E+03  d E =-.156179E-01

band    97 # energy    7.43435461 # occ.  2.00000000
ion      s     py     pz     px    dxy    dyz    dz2    dxz  x2-y2  fy3x2   fxyz   fyz2    fz3   fxz2   fzx2    fx3    tot
    1  0.000  0.000  0.051  0.013  0.000  0.000  0.000  0.000  0.000  0.000  0.000  0.000  0.000  0.000  0.001  0.000  0.065
    2  0.010  0.000  0.001  0.003  0.000  0.000  0.004  0.018  0.001  0.000  0.000  0.000  0.000  0.000  0.000  0.000  0.036
    3  0.010  0.000  0.001  0.003  0.000  0.000  0.004  0.018  0.001  0.000  0.000  0.000  0.000  0.000  0.000  0.000  0.036
    4  0.020  0.000  0.005  0.013  0.000  0.000  0.031  0.012  0.001  0.000  0.000  0.000  0.000  0.000  0.000  0.000  0.083
    5  0.020  0.000  0.005  0.013  0.000  0.000  0.031  0.012  0.001  0.000  0.000  0.000  0.000  0.000  0.000  0.000  0.083
    6  0.050  0.000  0.006  0.012  0.000  0.000  0.025  0.007  0.002  0.000  0.000  0.000  0.000  0.000  0.000  0.000  0.103
    7  0.050  0.000  0.006  0.012  0.000  0.000  0.025  0.007  0.002  0.000  0.000  0.000  0.000  0.000  0.000  0.000  0.103
    8  0.000  0.000  0.040  0.023  0.000  0.000  0.000  0.000  0.000  0.000  0.000  0.000  0.000  0.000  0.000  0.000  0.063
    9  0.021  0.000  0.001  0.000  0.000  0.000  0.001  0.008  0.000  0.000  0.000  0.000  0.000  0.000  0.000  0.000  0.031
   10  0.021  0.000  0.001  0.000  0.000  0.000  0.001  0.008  0.000  0.000  0.000  0.000  0.000  0.000  0.000  0.000  0.031
tot    0.202  0.000  0.117  0.093  0.000  0.000  0.121  0.091  0.006  0.000  0.000  0.000  0.000  0.001  0.002  0.001  0.635
```

The filled states of r²SCAN, per eV and atom, summed from VASP's projections with a Gaussian of standard deviation 0.15 eV, and the two spectra in barns per eV and atom, are below. Rows with next to no filled states are left out.

| Binding energy (eV) | Ag s | Ag p | Ag d | Ag f | Hg s | Hg p | Hg d | At 1.5 keV | At 6 keV |
| --- | --- | --- | --- | --- | --- | --- | --- | --- | --- |
| -0.4 | 0.000 | 0.000 | 0.000 | 0.000 | 0.000 | 0.000 | 0.000 | 16.7 | 0.585 |
| -0.2 | 0.004 | 0.006 | 0.006 | 0.000 | 0.002 | 0.002 | 0.001 | 57 | 1.99 |
| 0.0 | 0.017 | 0.026 | 0.027 | 0.001 | 0.007 | 0.011 | 0.005 | 124 | 4.29 |
| 0.2 | 0.028 | 0.041 | 0.046 | 0.001 | 0.012 | 0.018 | 0.008 | 185 | 6.36 |
| 0.4 | 0.031 | 0.040 | 0.051 | 0.001 | 0.013 | 0.017 | 0.009 | 215 | 7.28 |
| 0.6 | 0.030 | 0.036 | 0.050 | 0.001 | 0.013 | 0.015 | 0.008 | 223 | 7.42 |
| 0.8 | 0.031 | 0.036 | 0.053 | 0.001 | 0.012 | 0.016 | 0.008 | 230 | 7.51 |
| 1.0 | 0.032 | 0.038 | 0.060 | 0.001 | 0.013 | 0.017 | 0.008 | 242 | 7.75 |
| 1.2 | 0.034 | 0.038 | 0.066 | 0.001 | 0.014 | 0.017 | 0.009 | 250 | 7.85 |
| 1.4 | 0.032 | 0.032 | 0.063 | 0.001 | 0.014 | 0.014 | 0.009 | 246 | 7.61 |
| 1.6 | 0.030 | 0.029 | 0.060 | 0.000 | 0.014 | 0.012 | 0.009 | 237 | 7.23 |
| 1.8 | 0.028 | 0.025 | 0.060 | 0.000 | 0.014 | 0.010 | 0.009 | 234 | 6.98 |
| 2.0 | 0.028 | 0.024 | 0.065 | 0.000 | 0.015 | 0.009 | 0.010 | 238 | 6.91 |
| 2.2 | 0.028 | 0.023 | 0.070 | 0.000 | 0.014 | 0.009 | 0.010 | 248 | 6.92 |
| 2.4 | 0.026 | 0.021 | 0.076 | 0.000 | 0.014 | 0.008 | 0.010 | 266 | 7.05 |
| 2.6 | 0.027 | 0.020 | 0.092 | 0.000 | 0.016 | 0.007 | 0.011 | 295 | 7.37 |
| 2.8 | 0.024 | 0.019 | 0.110 | 0.000 | 0.017 | 0.007 | 0.011 | 332 | 7.75 |
| 3.0 | 0.022 | 0.018 | 0.127 | 0.000 | 0.018 | 0.006 | 0.011 | 399 | 8.33 |
| 3.2 | 0.019 | 0.015 | 0.141 | 0.000 | 0.015 | 0.005 | 0.010 | 633 | 10.8 |
| 3.4 | 0.018 | 0.013 | 0.367 | 0.000 | 0.012 | 0.004 | 0.011 | 1300 | 18.6 |
| 3.6 | 0.018 | 0.014 | 1.060 | 0.001 | 0.012 | 0.004 | 0.022 | 2480 | 33.2 |
| 3.8 | 0.018 | 0.016 | 1.722 | 0.001 | 0.010 | 0.004 | 0.045 | 3960 | 52.5 |
| 4.0 | 0.017 | 0.017 | 2.396 | 0.002 | 0.007 | 0.005 | 0.098 | 5420 | 72.5 |
| 4.2 | 0.019 | 0.019 | 3.120 | 0.002 | 0.005 | 0.006 | 0.155 | 6350 | 85.5 |
| 4.4 | 0.020 | 0.022 | 2.857 | 0.003 | 0.004 | 0.009 | 0.127 | 6250 | 84.4 |
| 4.6 | 0.019 | 0.027 | 2.243 | 0.003 | 0.004 | 0.012 | 0.089 | 5570 | 75.5 |
| 4.8 | 0.022 | 0.034 | 2.026 | 0.003 | 0.004 | 0.016 | 0.085 | 5180 | 71.3 |
| 5.0 | 0.028 | 0.038 | 2.239 | 0.003 | 0.005 | 0.020 | 0.114 | 5360 | 75.2 |
| 5.2 | 0.034 | 0.038 | 2.504 | 0.003 | 0.006 | 0.021 | 0.144 | 5700 | 81.1 |
| 5.4 | 0.041 | 0.035 | 2.522 | 0.003 | 0.007 | 0.021 | 0.151 | 5720 | 82.3 |
| 5.6 | 0.051 | 0.030 | 2.283 | 0.002 | 0.007 | 0.019 | 0.148 | 5190 | 75.5 |
| 5.8 | 0.059 | 0.024 | 1.813 | 0.001 | 0.007 | 0.016 | 0.114 | 4100 | 60.6 |
| 6.0 | 0.055 | 0.015 | 1.047 | 0.001 | 0.007 | 0.010 | 0.062 | 2750 | 41.7 |
| 6.2 | 0.042 | 0.011 | 0.480 | 0.000 | 0.013 | 0.005 | 0.035 | 1640 | 27.1 |
| 6.4 | 0.031 | 0.014 | 0.316 | 0.001 | 0.038 | 0.005 | 0.052 | 1040 | 20.5 |
| 6.6 | 0.023 | 0.014 | 0.214 | 0.001 | 0.049 | 0.005 | 0.062 | 770 | 18.5 |
| 6.8 | 0.018 | 0.012 | 0.115 | 0.000 | 0.045 | 0.003 | 0.066 | 679 | 19.6 |
| 7.0 | 0.021 | 0.017 | 0.117 | 0.001 | 0.065 | 0.003 | 0.110 | 809 | 26.5 |
| 7.2 | 0.023 | 0.017 | 0.114 | 0.001 | 0.063 | 0.002 | 0.187 | 1330 | 46.5 |
| 7.4 | 0.022 | 0.013 | 0.091 | 0.001 | 0.038 | 0.003 | 0.536 | 2520 | 91.1 |
| 7.6 | 0.022 | 0.017 | 0.115 | 0.002 | 0.026 | 0.002 | 1.288 | 4400 | 160 |
| 7.8 | 0.032 | 0.028 | 0.190 | 0.004 | 0.032 | 0.003 | 2.051 | 6300 | 229 |
| 8.0 | 0.056 | 0.035 | 0.249 | 0.004 | 0.037 | 0.003 | 2.416 | 7280 | 265 |
| 8.2 | 0.068 | 0.030 | 0.235 | 0.003 | 0.037 | 0.003 | 2.179 | 6900 | 251 |
| 8.4 | 0.063 | 0.021 | 0.179 | 0.002 | 0.047 | 0.003 | 1.708 | 5380 | 197 |
| 8.6 | 0.045 | 0.011 | 0.095 | 0.001 | 0.045 | 0.002 | 0.914 | 3280 | 121 |
| 8.8 | 0.026 | 0.004 | 0.021 | 0.000 | 0.029 | 0.001 | 0.182 | 1430 | 53.2 |
| 9.0 | 0.016 | 0.001 | 0.003 | 0.000 | 0.017 | 0.000 | 0.015 | 418 | 16.2 |
| 9.2 | 0.009 | 0.000 | 0.001 | 0.000 | 0.009 | 0.000 | 0.002 | 88.2 | 3.77 |
| 9.4 | 0.003 | 0.000 | 0.000 | 0.000 | 0.002 | 0.000 | 0.000 | 17 | 0.865 |

The peaks at 1.5 keV are below. A peak's place in LAK is the energy that has the same share of the electrons above it.

| Phase | Binding energy (eV) | In LAK (eV) | Height (b/eV per atom) | Made of |
| --- | --- | --- | --- | --- |
| Ag7Hg3 | 4.3 ± 0.3 | 4.6 | 6420 | Ag d 93% |
| Ag7Hg3 | 5.3 ± 0.2 | 5.5 | 5770 | Ag d 91% |
| Ag7Hg3 | 8.0 ± 0.3 | 8.3 | 7280 | Hg d 92% |

### Ag5Hg3, a competing phase

In r²SCAN, on a 9×7×7 mesh, the Fermi level is at 7.5025 eV. The settings and the last cycles are below, and then, as a sample of VASP's projections, those of the highest filled band at the first k-point. The atoms are 5 Ag, 3 Hg, in that order.

```
ENCUT = 500
ISMEAR = 0
SIGMA = 0.1
METAGGA = R2SCAN
LORBIT = 1
RWIGS = 1.45 1.32

       N       E                     dE             d eps       ncg     rms          rms(c)
DAV:   6    -0.243755152273E+03   -0.97573E-05   -0.97095E-05 16080   0.742E-02    0.403E-02
DAV:   7    -0.243755159105E+03   -0.68327E-05   -0.85731E-06  8560   0.342E-02
   1 F= -.24375516E+03 E0= -.24374916E+03  d E =-.119897E-01

band    77 # energy    6.00021919 # occ.  2.00000000
ion      s     py     pz     px    dxy    dyz    dz2    dxz  x2-y2  fy3x2   fxyz   fyz2    fz3   fxz2   fzx2    fx3    tot
    1  0.000  0.000  0.000  0.000  0.170  0.000  0.000  0.000  0.000  0.000  0.000  0.000  0.000  0.000  0.000  0.000  0.170
    2  0.099  0.000  0.000  0.000  0.001  0.000  0.076  0.000  0.000  0.000  0.000  0.000  0.000  0.000  0.000  0.000  0.176
    3  0.099  0.000  0.000  0.000  0.001  0.000  0.076  0.000  0.000  0.000  0.000  0.000  0.000  0.000  0.000  0.000  0.176
    4  0.000  0.033  0.000  0.000  0.000  0.000  0.000  0.000  0.000  0.000  0.000  0.000  0.000  0.000  0.000  0.000  0.034
    5  0.000  0.033  0.000  0.000  0.000  0.000  0.000  0.000  0.000  0.000  0.000  0.000  0.000  0.000  0.000  0.000  0.034
    6  0.000  0.000  0.000  0.000  0.055  0.000  0.000  0.000  0.000  0.000  0.000  0.000  0.000  0.000  0.000  0.000  0.055
    7  0.000  0.000  0.000  0.027  0.000  0.000  0.000  0.000  0.000  0.000  0.000  0.000  0.000  0.000  0.000  0.000  0.027
    8  0.000  0.000  0.000  0.027  0.000  0.000  0.000  0.000  0.000  0.000  0.000  0.000  0.000  0.000  0.000  0.000  0.027
tot    0.198  0.067  0.000  0.054  0.229  0.000  0.152  0.000  0.000  0.000  0.000  0.000  0.000  0.000  0.000  0.000  0.701
```

In LAK, on a 9×7×7 mesh, the Fermi level is at 8.0391 eV. The settings and the last cycles are below, and then, as a sample of VASP's projections, those of the highest filled band at the first k-point. The atoms are 5 Ag, 3 Hg, in that order.

```
ENCUT = 500
ISMEAR = 0
SIGMA = 0.1
METAGGA = LAK
LORBIT = 1
RWIGS = 1.45 1.32

       N       E                     dE             d eps       ncg     rms          rms(c)
DAV:   7     0.322567855221E+03    0.23252E-04   -0.55228E-05 14787   0.923E-02    0.161E-02
DAV:   8     0.322567860583E+03    0.53622E-05   -0.24872E-05 10688   0.387E-02
   1 F= 0.32256786E+03 E0= 0.32257339E+03  d E =-.110589E-01

band    77 # energy    6.50272841 # occ.  2.00000000
ion      s     py     pz     px    dxy    dyz    dz2    dxz  x2-y2  fy3x2   fxyz   fyz2    fz3   fxz2   fzx2    fx3    tot
    1  0.000  0.000  0.000  0.000  0.146  0.000  0.000  0.000  0.000  0.000  0.000  0.000  0.000  0.000  0.000  0.000  0.146
    2  0.104  0.000  0.000  0.000  0.001  0.000  0.068  0.000  0.000  0.000  0.000  0.000  0.000  0.000  0.000  0.000  0.172
    3  0.104  0.000  0.000  0.000  0.001  0.000  0.068  0.000  0.000  0.000  0.000  0.000  0.000  0.000  0.000  0.000  0.172
    4  0.000  0.035  0.000  0.000  0.000  0.000  0.000  0.000  0.000  0.000  0.000  0.000  0.000  0.000  0.000  0.000  0.036
    5  0.000  0.035  0.000  0.000  0.000  0.000  0.000  0.000  0.000  0.000  0.000  0.000  0.000  0.000  0.000  0.000  0.036
    6  0.000  0.000  0.000  0.000  0.053  0.000  0.000  0.000  0.000  0.000  0.000  0.000  0.000  0.000  0.000  0.000  0.053
    7  0.000  0.000  0.000  0.029  0.000  0.000  0.000  0.000  0.000  0.000  0.000  0.000  0.000  0.000  0.000  0.000  0.030
    8 -0.000  0.000  0.000  0.029  0.000  0.000  0.000  0.000  0.000  0.000  0.000  0.000  0.000  0.000  0.000  0.000  0.030
tot    0.207  0.071  0.000  0.059  0.201  0.000  0.135  0.000  0.000  0.000  0.000  0.000  0.000  0.000  0.000  0.000  0.673
```

The filled states of r²SCAN, per eV and atom, summed from VASP's projections with a Gaussian of standard deviation 0.15 eV, and the two spectra in barns per eV and atom, are below. Rows with next to no filled states are left out.

| Binding energy (eV) | Ag s | Ag p | Ag d | Hg s | Hg p | Hg d | At 1.5 keV | At 6 keV |
| --- | --- | --- | --- | --- | --- | --- | --- | --- |
| -0.4 | 0.000 | 0.000 | 0.000 | 0.000 | 0.000 | 0.000 | 16.7 | 0.618 |
| -0.2 | 0.004 | 0.004 | 0.006 | 0.003 | 0.003 | 0.001 | 56.5 | 2.07 |
| 0.0 | 0.017 | 0.018 | 0.026 | 0.011 | 0.012 | 0.006 | 121 | 4.43 |
| 0.2 | 0.025 | 0.030 | 0.040 | 0.015 | 0.019 | 0.010 | 184 | 6.69 |
| 0.4 | 0.028 | 0.037 | 0.048 | 0.017 | 0.024 | 0.011 | 227 | 8.16 |
| 0.6 | 0.035 | 0.039 | 0.058 | 0.018 | 0.027 | 0.012 | 241 | 8.54 |
| 0.8 | 0.031 | 0.030 | 0.049 | 0.013 | 0.020 | 0.010 | 227 | 7.87 |
| 1.0 | 0.025 | 0.026 | 0.043 | 0.012 | 0.015 | 0.009 | 212 | 7.2 |
| 1.2 | 0.024 | 0.027 | 0.049 | 0.014 | 0.017 | 0.009 | 224 | 7.41 |
| 1.4 | 0.030 | 0.031 | 0.065 | 0.018 | 0.020 | 0.011 | 250 | 8.12 |
| 1.6 | 0.032 | 0.029 | 0.070 | 0.022 | 0.018 | 0.013 | 258 | 8.32 |
| 1.8 | 0.024 | 0.023 | 0.057 | 0.022 | 0.012 | 0.012 | 244 | 7.78 |
| 2.0 | 0.021 | 0.020 | 0.052 | 0.019 | 0.010 | 0.011 | 233 | 7.32 |
| 2.2 | 0.023 | 0.022 | 0.066 | 0.022 | 0.010 | 0.013 | 239 | 7.31 |
| 2.4 | 0.021 | 0.020 | 0.062 | 0.021 | 0.009 | 0.013 | 251 | 7.42 |
| 2.6 | 0.023 | 0.019 | 0.070 | 0.018 | 0.009 | 0.013 | 277 | 7.76 |
| 2.8 | 0.025 | 0.019 | 0.099 | 0.022 | 0.009 | 0.016 | 324 | 8.45 |
| 3.0 | 0.021 | 0.018 | 0.119 | 0.025 | 0.008 | 0.017 | 383 | 9.11 |
| 3.2 | 0.018 | 0.016 | 0.147 | 0.023 | 0.007 | 0.016 | 491 | 10.1 |
| 3.4 | 0.016 | 0.013 | 0.201 | 0.019 | 0.006 | 0.014 | 811 | 13.4 |
| 3.6 | 0.014 | 0.011 | 0.516 | 0.014 | 0.004 | 0.017 | 1580 | 22.8 |
| 3.8 | 0.017 | 0.014 | 1.191 | 0.014 | 0.005 | 0.038 | 2890 | 39.6 |
| 4.0 | 0.016 | 0.014 | 1.900 | 0.011 | 0.005 | 0.082 | 4490 | 61.4 |
| 4.2 | 0.018 | 0.015 | 2.810 | 0.007 | 0.007 | 0.156 | 5860 | 80.5 |
| 4.4 | 0.020 | 0.018 | 2.975 | 0.006 | 0.010 | 0.159 | 6300 | 86.9 |
| 4.6 | 0.018 | 0.022 | 2.436 | 0.006 | 0.014 | 0.124 | 5910 | 82.1 |
| 4.8 | 0.020 | 0.027 | 2.183 | 0.006 | 0.018 | 0.124 | 5430 | 76.5 |
| 5.0 | 0.024 | 0.029 | 2.121 | 0.006 | 0.022 | 0.129 | 5300 | 75.8 |
| 5.2 | 0.029 | 0.030 | 2.316 | 0.006 | 0.024 | 0.152 | 5360 | 77.5 |
| 5.4 | 0.032 | 0.025 | 2.292 | 0.008 | 0.022 | 0.150 | 5180 | 75.7 |
| 5.6 | 0.038 | 0.020 | 1.949 | 0.011 | 0.018 | 0.135 | 4530 | 67.6 |
| 5.8 | 0.042 | 0.016 | 1.439 | 0.017 | 0.013 | 0.120 | 3550 | 55.6 |
| 6.0 | 0.043 | 0.016 | 0.876 | 0.033 | 0.011 | 0.119 | 2500 | 43.4 |
| 6.2 | 0.038 | 0.016 | 0.480 | 0.046 | 0.011 | 0.111 | 1630 | 32.8 |
| 6.4 | 0.024 | 0.011 | 0.214 | 0.040 | 0.008 | 0.099 | 1030 | 24.9 |
| 6.6 | 0.017 | 0.009 | 0.106 | 0.034 | 0.005 | 0.096 | 729 | 21.3 |
| 6.8 | 0.014 | 0.009 | 0.065 | 0.033 | 0.004 | 0.109 | 752 | 25.4 |
| 7.0 | 0.016 | 0.012 | 0.071 | 0.048 | 0.004 | 0.227 | 1160 | 41.7 |
| 7.2 | 0.015 | 0.013 | 0.082 | 0.055 | 0.004 | 0.450 | 2100 | 76.8 |
| 7.4 | 0.014 | 0.015 | 0.087 | 0.043 | 0.003 | 0.941 | 3740 | 137 |
| 7.6 | 0.019 | 0.022 | 0.152 | 0.042 | 0.004 | 1.906 | 5740 | 210 |
| 7.8 | 0.028 | 0.028 | 0.205 | 0.045 | 0.005 | 2.310 | 7180 | 262 |
| 8.0 | 0.046 | 0.029 | 0.222 | 0.039 | 0.007 | 2.420 | 7540 | 276 |
| 8.2 | 0.063 | 0.026 | 0.196 | 0.032 | 0.006 | 2.146 | 6950 | 254 |
| 8.4 | 0.053 | 0.019 | 0.142 | 0.031 | 0.004 | 1.684 | 5830 | 214 |
| 8.6 | 0.043 | 0.015 | 0.116 | 0.057 | 0.003 | 1.471 | 4440 | 164 |
| 8.8 | 0.030 | 0.009 | 0.061 | 0.061 | 0.002 | 0.782 | 2760 | 103 |
| 9.0 | 0.019 | 0.004 | 0.015 | 0.038 | 0.001 | 0.161 | 1220 | 46.5 |
| 9.2 | 0.014 | 0.001 | 0.003 | 0.022 | 0.000 | 0.018 | 374 | 14.9 |
| 9.4 | 0.008 | 0.000 | 0.001 | 0.012 | 0.000 | 0.004 | 88.6 | 3.92 |
| 9.6 | 0.003 | 0.000 | 0.000 | 0.004 | 0.000 | 0.001 | 21 | 1.08 |

The peaks at 1.5 keV are below. A peak's place in LAK is the energy that has the same share of the electrons above it.

| Phase | Binding energy (eV) | In LAK (eV) | Height (b/eV per atom) | Made of |
| --- | --- | --- | --- | --- |
| Ag5Hg3 | 4.4 ± 0.3 | 4.7 | 6300 | Ag d 92% |
| Ag5Hg3 | 8.0 ± 0.3 | 8.3 | 7540 | Hg d 93% |

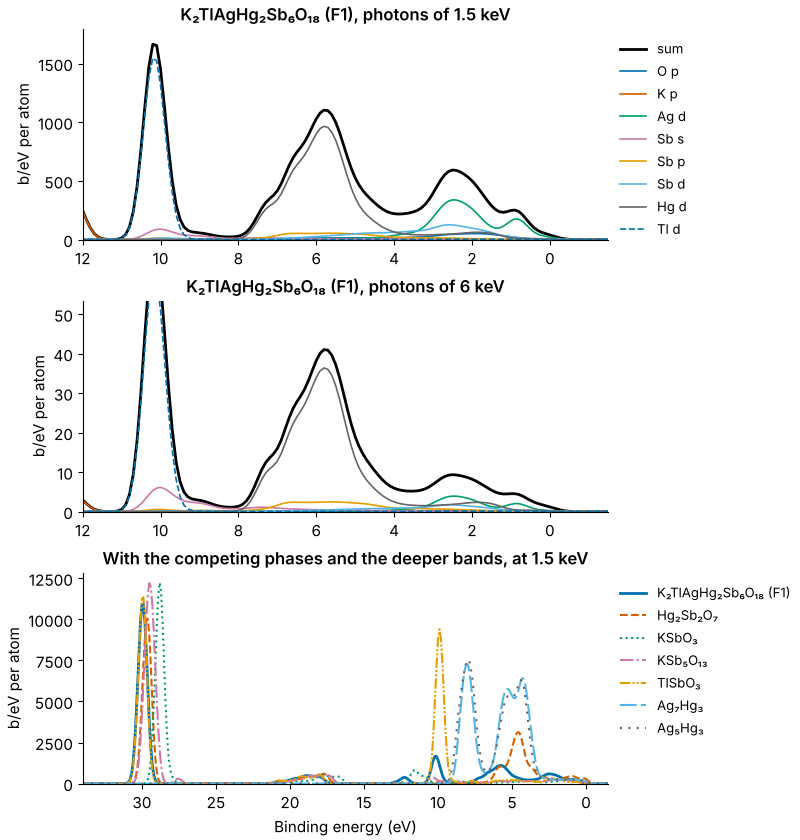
The valence photoemission of K2TlAgHg2Sb6O18 (F1) in r²SCAN without spin–orbit coupling, by orbital at two photon energies, and beside its competing phases. Each crystal's energies are counted from its own valence top, or Fermi level if it has no gap, and lines are drawn 0.6 eV wide. The first two panels are scaled to the upper band, so a deeper peak may run off them.

### Wall times

Each is the whole time from the start to the converged result. Like runs can differ several times over from one machine to another.

```
VASP, r²SCAN, valence states, K2TlAgHg2Sb6O18 (F1-1), 60 atoms, 500 eV, 4×3×3 k-points: 105.6 min on 16 virtual CPU cores (AMD EPYC)
VASP, LAK, valence states, K2TlAgHg2Sb6O18 (F1-1), 60 atoms, 500 eV, 4×3×3 k-points: 60.1 min on 16 virtual CPU cores (AMD EPYC)
VASP, r²SCAN, valence states, K2TlAgHg2Sb6O18 (F1-26), 60 atoms, 500 eV, 4×3×3 k-points: 93.5 min on 16 virtual CPU cores (AMD EPYC)
VASP, LAK, valence states, K2TlAgHg2Sb6O18 (F1-26), 60 atoms, 500 eV, 4×3×3 k-points: 94.2 min on 16 virtual CPU cores (AMD EPYC)
VASP, r²SCAN, valence states, Hg2Sb2O7, 22 atoms, 500 eV, 5×5×5 k-points: 1.3 min on 16 virtual CPU cores (AMD EPYC)
VASP, LAK, valence states, Hg2Sb2O7, 22 atoms, 500 eV, 5×5×5 k-points: 4.3 min on 16 virtual CPU cores (AMD EPYC)
VASP, r²SCAN, valence states, KSbO3, 60 atoms, 500 eV, 3×3×3 k-points: 16.7 min on 16 virtual CPU cores (AMD EPYC)
VASP, LAK, valence states, KSbO3, 60 atoms, 500 eV, 3×3×3 k-points: 13.1 min on 16 virtual CPU cores (AMD EPYC)
VASP, r²SCAN, valence states, KSb5O13, 38 atoms, 500 eV, 5×5×2 k-points: 16.0 min on 16 virtual CPU cores (AMD EPYC)
VASP, LAK, valence states, KSb5O13, 38 atoms, 500 eV, 5×5×2 k-points: 21.9 min on 16 virtual CPU cores (AMD EPYC)
VASP, r²SCAN, valence states, TlSbO3, 10 atoms, 500 eV, 6×7×4 k-points: 3.0 min on 16 virtual CPU cores (AMD EPYC)
VASP, LAK, valence states, TlSbO3, 10 atoms, 500 eV, 6×7×4 k-points: 2.2 min on 16 virtual CPU cores (AMD EPYC)
VASP, r²SCAN, valence states, Ag7Hg3, 10 atoms, 500 eV, 9×7×5 k-points: 6.3 min on 16 virtual CPU cores (AMD EPYC)
VASP, LAK, valence states, Ag7Hg3, 10 atoms, 500 eV, 9×7×5 k-points: 7.0 min on 16 virtual CPU cores (AMD EPYC)
VASP, r²SCAN, valence states, Ag5Hg3, 8 atoms, 500 eV, 9×7×7 k-points: 1.8 min on 16 virtual CPU cores (AMD EPYC)
VASP, LAK, valence states, Ag5Hg3, 8 atoms, 500 eV, 9×7×7 k-points: 2.5 min on 16 virtual CPU cores (AMD EPYC)
```

## X-ray absorption at the K edges of K2TlAgHg2Sb6O18, polymorph F1

At a K edge an X-ray lifts a 1s electron into the empty states that have p character at the same atom. The edge's place follows the atom's charge, and its shape the neighbours' arrangement, so it is a fingerprint of the site that needs no long-range order. An electron-loss spectrum at small angles has the same shape.

The hole pulls those states down, so it is put in. For each absorbing site a supercell is converged in r²SCAN at a cutoff of 450 eV, with the atoms held and one electron taken from that atom's 1s shell. With that density held, many more bands are found on a mesh at least as fine, and VASP sums the dipole transitions into the imaginary permittivity ε₂. It prints that multiplied by the factor CH_AMPLIFICATION, and the cross-section is σ = ωε₂V/c, with V the supercell's volume.

A transition's energy is the cost of making the hole, plus the empty level's own energy, which in a metal is counted from the Fermi level. That holds a constant of the absorber's PAW file, so only differences between crystals have meaning. The absorbing atom can have a fuller PAW file than the others, with its hole or without, so one supercell's energy and count of electrons can differ from one absorbing element to the next. The holes are made on sites that are picked to differ in the ground state's core levels and in neighbours, and each stands for the sites that are most like it in both. Quadrupole transitions, spin–orbit coupling, vibrations, multiplets and the hole's lifetime are left out.

Orderings of polymorph F1: F1-1, P1, 60 atoms, standing for orderings with 70% of the polymorph's weight at 300 K; F1-26, P1, 60 atoms, standing for orderings with 29% of the polymorph's weight at 300 K. Taken as metals: Ag7Hg3, Ag5Hg3. Within 0.1 Å F1-26 has the symmetry Cc, so small splittings between sites which that makes alike may be left over from the relaxation.

For reference, Hg2Sb2O7, KSbO3, KSb5O13, TlSbO3, Ag7Hg3 and Ag5Hg3 are relaxed in the same way and put through the same calculation. They made up the lowest mixture of competing phases at 0 K in the learned potential of the structure search. DFT may favour another mixture, so a sample that split could hold other phases, with other spectra.

### K2TlAgHg2Sb6O18, polymorph F1, ordering F1-1

Within 0.02 Å its space group is P1, and its cell of 60 atoms has these vectors in Å, which fix x, y and z: a₁ = (7.3781, 0.0023, -0.0031); a₂ = (-0.0222, 10.3833, -0.0023); a₃ = (-3.6871, -5.1875, 11.0477). Each atom's number in VASP's tables for this cell (a supercell has its own), its site and its fractional coordinates are:

(This output is printed above, under “Field gradients at the nuclei of K2TlAgHg2Sb6O18, polymorph F1”.)

(This table is printed above, under “NMR shieldings of K2TlAgHg2Sb6O18, polymorph F1”.)

Its holes are made in a supercell of 120 atoms, in which a hole's images lie at least 12.7 Å away. The electron leaves the cell, whose charge a uniform background cancels.

With this electronic permittivity, from r²SCAN for independent particles, the images' energy is 0.382 eV.

```
  frequency dependent      REAL DIELECTRIC FUNCTION (independent particle, no local field effects) density-density
     E(ev)        X           Y           Z
  ------------------------------------------------
    0.000000    4.497272    4.472075    4.659498
```

Only the diagonal is shown and used.

A hole in O1's 1s shell, on a 2×2×2 mesh. The settings with the hole are below, and then the last cycles without it and with it.

(This output is printed above, under “Core-level photoemission of K2TlAgHg2Sb6O18, polymorph F1”.)

The transitions use 1380 bands on a 2×3×3 mesh, and are amplified 10000 times. These are VASP's rows round the strongest, with the energy in eV on its own scale and ε₂ along xx, yy and zz, cut of the off-diagonal columns, which aren't used:

```
    525.131299588223      0.004385162559      0.373631949935      0.007013824702
    525.152008097376      0.004392881972      0.357308576100      0.005844124181
    525.172716606530      0.006584356650      0.466263832586      0.005887450961
    525.193425115683      0.010524356826      0.721886447560      0.007752315820
    525.214133624837      0.013800644676      0.998111183026      0.010715295033
    525.234842133990      0.014723453848      1.157269134305      0.014146068989
    525.255550643144      0.014280993806      1.183542378119      0.018264439997
    525.276259152297      0.014189750985      1.120767572744      0.023163820027
    525.296967661451      0.014799142186      0.999654561075      0.028939397813
    525.317676170604      0.015898092955      0.877668657928      0.035859785082
    525.338384679758      0.017329502550      0.800567591175      0.041965461943
    525.359093188911      0.018290641637      0.718535985917      0.043684766616
    525.379801698065      0.017791200450      0.564700421426      0.041914930131
```

In the strongest row the mean of xx, yy and zz is 0.405, so before any further broadening σ = 525.3 eV × (0.405/10000) × 1692 Å³/(ħc = 1973.3 eV Å) = 1.83 Mb, as 1 Å² is 100 Mb. The table's scale differs from the bands' by a constant, and on theirs that row is at 10.55 eV.

With the PAW file's arbitrary constant, the hole changes the energy by (-2092.757) − (-1961.320) = -131.437 eV, and the lowest empty level is at 5.180 eV. So on the scale with that constant, which isn't the photon's energy, the transitions begin at -126.257 eV. This site stands for O1, O4, O6, O7, O8, O10, O12, O21, O27, O30, O34, O35.

A hole in O19's 1s shell, on a 2×2×2 mesh. The settings with the hole are below, and then the last cycles without it and with it.

(This output is printed above, under “Core-level photoemission of K2TlAgHg2Sb6O18, polymorph F1”.)

The transitions use 1380 bands on a 2×3×3 mesh, and are amplified 10000 times. These are VASP's rows round the strongest, with the energy in eV on its own scale and ε₂ along xx, yy and zz, cut of the off-diagonal columns, which aren't used:

```
    521.377951104118      0.883226274134      0.225234040070      0.086483891115
    521.398672552933      0.652731541391      0.171492544317      0.066615346908
    521.419394001749      0.460785488634      0.104681655276      0.043367853976
    521.440115450564      0.475938407307      0.061964426045      0.031981267358
    521.460836899379      0.716205743222      0.056028079953      0.036245786261
    521.481558348194      1.021608340127      0.076345773778      0.049329423111
    521.502279797010      1.163789751630      0.107587423710      0.062872524554
    521.523001245825      1.060512617931      0.139110387264      0.073500412212
    521.543722694640      0.832282037972      0.159220232607      0.079883393307
    521.564444143456      0.633330818475      0.154612656398      0.078683464435
    521.585165592271      0.514740789068      0.124426478142      0.068282640765
    521.605887041086      0.435048243332      0.084960706438      0.052445516749
    521.626608489901      0.340514996757      0.054370805150      0.037112181072
```

In the strongest row the mean of xx, yy and zz is 0.445, so before any further broadening σ = 521.5 eV × (0.445/10000) × 1692 Å³/(ħc = 1973.3 eV Å) = 1.99 Mb, as 1 Å² is 100 Mb. The table's scale differs from the bands' by a constant, and on theirs that row is at 6.80 eV.

With the PAW file's arbitrary constant, the hole changes the energy by (-2092.296) − (-1961.315) = -130.981 eV, and the lowest empty level is at 5.163 eV. So on the scale with that constant, which isn't the photon's energy, the transitions begin at -125.818 eV. This site stands for O5, O17, O19, O31.

A hole in O24's 1s shell, on a 2×2×2 mesh. The settings with the hole are below, and then the last cycles without it and with it.

(This output is printed above, under “Core-level photoemission of K2TlAgHg2Sb6O18, polymorph F1”.)

The transitions use 1380 bands on a 2×3×3 mesh, and are amplified 10000 times. These are VASP's rows round the strongest, with the energy in eV on its own scale and ε₂ along xx, yy and zz, cut of the off-diagonal columns, which aren't used:

```
    522.066125049559      0.106690041249      0.140383675239      0.091988971223
    522.086862645372      0.112373375622      0.123695375934      0.107039362530
    522.107600241185      0.134427384857      0.141795796461      0.141720076646
    522.128337836998      0.181566778945      0.215683908142      0.214549189881
    522.149075432810      0.254917719998      0.356325250157      0.327120513596
    522.169813028623      0.340900261626      0.541240971684      0.450843253532
    522.190550624436      0.403676246908      0.689720286893      0.533352520060
    522.211288220249      0.400097425125      0.703650414578      0.522702959903
    522.232025816062      0.328281526894      0.576052851409      0.414069384068
    522.252763411875      0.244885098949      0.421148806432      0.271884561465
    522.273501007688      0.204424455236      0.349907330910      0.172250536422
    522.294238603501      0.203500403587      0.360777969033      0.136255700808
    522.314976199314      0.203937336571      0.384746673082      0.138319483081
```

In the strongest row the mean of xx, yy and zz is 0.542, so before any further broadening σ = 522.2 eV × (0.542/10000) × 1692 Å³/(ħc = 1973.3 eV Å) = 2.43 Mb, as 1 Å² is 100 Mb. The table's scale differs from the bands' by a constant, and on theirs that row is at 7.49 eV.

With the PAW file's arbitrary constant, the hole changes the energy by (-2092.409) − (-1961.316) = -131.093 eV, and the lowest empty level is at 5.159 eV. So on the scale with that constant, which isn't the photon's energy, the transitions begin at -125.933 eV. This site stands for O2, O16, O24.

A hole in O28's 1s shell, on a 2×2×2 mesh. The settings with the hole are below, and then the last cycles without it and with it.

(This output is printed above, under “Core-level photoemission of K2TlAgHg2Sb6O18, polymorph F1”.)

The transitions use 1380 bands on a 2×3×3 mesh, and are amplified 10000 times. These are VASP's rows round the strongest, with the energy in eV on its own scale and ε₂ along xx, yy and zz, cut of the off-diagonal columns, which aren't used:

```
    524.909233166428      0.354339172042      0.043002286424      0.166242615284
    524.929971454067      0.429355166610      0.040161202224      0.229200776299
    524.950709741706      0.483476753151      0.036765900472      0.284705613268
    524.971448029345      0.529913189136      0.034667367925      0.330497561599
    524.992186316984      0.606573268549      0.035244724643      0.384671112879
    525.012924604622      0.733997766442      0.035617815256      0.464194895320
    525.033662892261      0.854980388672      0.033065962867      0.539841074144
    525.054401179900      0.855551968394      0.029841499212      0.542225916911
    525.075139467539      0.694277837807      0.030300245334      0.441520440229
    525.095877755178      0.467944901233      0.035557454473      0.295527293982
    525.116616042817      0.301339673345      0.043212933794      0.187542159678
    525.137354330456      0.220746460771      0.049868749685      0.140773910458
    525.158092618095      0.174782476812      0.052346430954      0.121494480816
```

In the strongest row the mean of xx, yy and zz is 0.476, so before any further broadening σ = 525.0 eV × (0.476/10000) × 1692 Å³/(ħc = 1973.3 eV Å) = 2.14 Mb, as 1 Å² is 100 Mb. The table's scale differs from the bands' by a constant, and on theirs that row is at 10.33 eV.

With the PAW file's arbitrary constant, the hole changes the energy by (-2092.509) − (-1961.317) = -131.192 eV, and the lowest empty level is at 5.178 eV. So on the scale with that constant, which isn't the photon's energy, the transitions begin at -126.014 eV. This site stands for O3, O9, O11, O13, O14, O15, O18, O20, O22, O23, O25, O26, O28, O29, O32, O33, O36.

A hole in K4's 1s shell, on a 2×2×2 mesh. The settings with the hole are below, and then the last cycles without it and with it.

```
ENCUT = 450
LREAL = Auto
NBANDS = 399
ISMEAR = 0
SIGMA = 0.03
NELECT = 762.0
METAGGA = R2SCAN
ICORELEVEL = 2
CLNT = 2
CLN = 1
CLL = 0
CLZ = 1

       N       E                     dE             d eps       ncg     rms          rms(c)
DAV:   6    -0.196392463494E+04   -0.10735E-03   -0.30450E-03  9120   0.143E-01    0.129E-01
DAV:   7    -0.196392462135E+04    0.13590E-04   -0.59773E-04  5595   0.717E-02
   1 F= -.19639246E+04 E0= -.19639246E+04  d E =-.227704E-23
the core state eigenenergies are
  73-  1s  -3549.5164  2s   -354.0528  2p   -281.0034

       N       E                     dE             d eps       ncg     rms          rms(c)
DAV:  13    -0.198501971389E+04    0.37500E-03   -0.35810E-03  7680   0.126E-01    0.268E-01
DAV:  14    -0.198501972654E+04   -0.12648E-04   -0.61704E-04  5940   0.553E-02
   1 F= -.19850197E+04 E0= -.19850197E+04  d E =-.141701E-19
```

The transitions use 1380 bands on a 2×3×3 mesh, and are amplified 500000 times. These are VASP's rows round the strongest, with the energy in eV on its own scale and ε₂ along xx, yy and zz, cut of the off-diagonal columns, which aren't used:

```
   3542.387947206860      0.236168862082      0.238658528910      0.431956982408
   3542.412469005773      0.255858662063      0.234669264195      0.435914679436
   3542.436990804686      0.264230488999      0.230275858669      0.444391004660
   3542.461512603599      0.257381565797      0.231505373032      0.485314911593
   3542.486034402512      0.255045024630      0.265718765258      0.570854520657
   3542.510556201425      0.268946899927      0.330404261077      0.647096095181
   3542.535078000338      0.281042012365      0.375213283400      0.638198706006
   3542.559599799251      0.270436966805      0.365152970809      0.558398794012
   3542.584121598164      0.245396451868      0.321878496643      0.486572000261
   3542.608643397077      0.228990983839      0.280099802126      0.454224840844
   3542.633165195990      0.230454374434      0.249853943861      0.450683498874
   3542.657686994904      0.246597074198      0.230073698903      0.472817507218
   3542.682208793816      0.270396090703      0.218135289978      0.497514838430
```

In the strongest row the mean of xx, yy and zz is 0.431, so before any further broadening σ = 3542.5 eV × (0.431/500000) × 1692 Å³/(ħc = 1973.3 eV Å) = 0.262 Mb, as 1 Å² is 100 Mb. The table's scale differs from the bands' by a constant, and on theirs that row is at 18.32 eV.

With the PAW file's arbitrary constant, the hole changes the energy by (-1985.020) − (-1963.925) = -21.095 eV, and the lowest empty level is at 5.419 eV. So on the scale with that constant, which isn't the photon's energy, the transitions begin at -15.676 eV. This site stands for K1, K2, K3, K4.

A hole in Ag1's 1s shell, on a 2×2×2 mesh. The settings with the hole are below, and then the last cycles without it and with it.

```
ENCUT = 450
LREAL = Auto
NBANDS = 402
ISMEAR = 0
SIGMA = 0.03
NELECT = 768.0
METAGGA = R2SCAN
ICORELEVEL = 2
CLNT = 3
CLN = 1
CLL = 0
CLZ = 1

       N       E                     dE             d eps       ncg     rms          rms(c)
DAV:   7    -0.195922307030E+04   -0.10678E-04   -0.53093E-03  8850   0.201E-01    0.977E-02
DAV:   8    -0.195922307473E+04   -0.44389E-05   -0.80331E-04  6930   0.689E-02
   1 F= -.19592231E+04 E0= -.19592231E+04  d E =-.641469E-46
the core state eigenenergies are
  81-  1s -25426.2004  2s  -3759.6151  2p  -3377.2815  3s   -692.4172  3p   -565.5848
       3d   -365.5160

       N       E                     dE             d eps       ncg     rms          rms(c)
DAV:  14    -0.194975706394E+04   -0.56472E-04   -0.12754E-03  6960   0.696E-02    0.522E-02
DAV:  15    -0.194975705314E+04    0.10801E-04   -0.12871E-04  3975   0.495E-02
   1 F= -.19497571E+04 E0= -.19497571E+04  d E =-.158191E-24
```

The transitions use 1380 bands on a 2×3×3 mesh, and are amplified 2e+07 times. These are VASP's rows round the strongest, with the energy in eV on its own scale and ε₂ along xx, yy and zz, cut of the off-diagonal columns, which aren't used:

```
  25334.958394649751      0.230157879300      0.246023552850      0.158561524010
  25334.983937382403      0.261834353384      0.260536029883      0.142047950189
  25335.009480115055      0.294919963708      0.252467126579      0.114405762160
  25335.035022847707      0.328490258148      0.240203873117      0.095988555946
  25335.060565580359      0.394588494175      0.255596050123      0.099624231606
  25335.086108313008      0.493941451914      0.290553736024      0.114955869979
  25335.111651045660      0.554283349339      0.308344257179      0.124550401719
  25335.137193778311      0.522399620203      0.289942484687      0.119724561696
  25335.162736510963      0.437932390502      0.252986520387      0.104800207310
  25335.188279243615      0.360188878139      0.223101505047      0.089686180255
  25335.213821976267      0.310983693178      0.200867233862      0.075944563365
  25335.239364708919      0.274588179959      0.172833129421      0.060813199953
  25335.264907441571      0.232526568986      0.148230862578      0.052873926044
```

In the strongest row the mean of xx, yy and zz is 0.329, so before any further broadening σ = 25335.1 eV × (0.329/2e+07) × 1692 Å³/(ħc = 1973.3 eV Å) = 0.0357 Mb, as 1 Å² is 100 Mb. The table's scale differs from the bands' by a constant, and on theirs that row is at 13.39 eV.

With the PAW file's arbitrary constant, the hole changes the energy by (-1949.757) − (-1959.223) = 9.466 eV, and the lowest empty level is at 5.285 eV. So on the scale with that constant, which isn't the photon's energy, the transitions begin at 14.751 eV. This site stands for Ag1.

A hole in Ag2's 1s shell, on a 2×2×2 mesh. The settings with the hole are below, and then the last cycles without it and with it.

```
ENCUT = 450
LREAL = Auto
NBANDS = 402
ISMEAR = 0
SIGMA = 0.03
NELECT = 768.0
METAGGA = R2SCAN
ICORELEVEL = 2
CLNT = 3
CLN = 1
CLL = 0
CLZ = 1

       N       E                     dE             d eps       ncg     rms          rms(c)
DAV:   7    -0.195921705183E+04   -0.19864E-05   -0.47120E-03  8730   0.193E-01    0.898E-02
DAV:   8    -0.195921707852E+04   -0.26690E-04   -0.73233E-04  6780   0.631E-02
   1 F= -.19592171E+04 E0= -.19592171E+04  d E =-.292006E-41
the core state eigenenergies are
  81-  1s -25426.1607  2s  -3759.5799  2p  -3377.2461  3s   -692.3836  3p   -565.5513
       3d   -365.4825

       N       E                     dE             d eps       ncg     rms          rms(c)
DAV:  16    -0.194986274915E+04    0.26766E-03   -0.21925E-03  6645   0.103E-01    0.444E-02
DAV:  17    -0.194986274352E+04    0.56268E-05   -0.24485E-04  4005   0.477E-02
   1 F= -.19498627E+04 E0= -.19498627E+04  d E =-.206384E-20
```

The transitions use 1380 bands on a 2×3×3 mesh, and are amplified 2e+07 times. These are VASP's rows round the strongest, with the energy in eV on its own scale and ε₂ along xx, yy and zz, cut of the off-diagonal columns, which aren't used:

```
  25335.188269784347      0.056054635398      0.219505919385      0.395382176811
  25335.213810466721      0.057782807779      0.204477374628      0.462467965299
  25335.239351149092      0.066737208156      0.175264121525      0.507915328306
  25335.264891831463      0.082291386519      0.170963328923      0.509311182649
  25335.290432513837      0.101685029621      0.201434453379      0.506716869427
  25335.315973196208      0.123019916219      0.264881132068      0.523575762406
  25335.341513878582      0.140014812364      0.330147180733      0.529140963838
  25335.367054560953      0.139149680833      0.337601763406      0.487181062489
  25335.392595243327      0.119745427549      0.285195558585      0.396926570770
  25335.418135925698      0.102379034721      0.239028879378      0.290522240290
  25335.443676608073      0.097609072410      0.230518313215      0.214251197800
  25335.469217290443      0.089617993138      0.217486361066      0.173694512475
  25335.494757972814      0.072658920782      0.176670669390      0.136781400867
```

In the strongest row the mean of xx, yy and zz is 0.333, so before any further broadening σ = 25335.3 eV × (0.333/2e+07) × 1692 Å³/(ħc = 1973.3 eV Å) = 0.0362 Mb, as 1 Å² is 100 Mb. The table's scale differs from the bands' by a constant, and on theirs that row is at 13.62 eV.

With the PAW file's arbitrary constant, the hole changes the energy by (-1949.863) − (-1959.217) = 9.354 eV, and the lowest empty level is at 5.278 eV. So on the scale with that constant, which isn't the photon's energy, the transitions begin at 14.632 eV. This site stands for Ag2.

A hole in Sb3's 1s shell, on a 2×2×2 mesh. The settings with the hole are below, and then the last cycles without it and with it.

```
ENCUT = 450
LREAL = Auto
NBANDS = 403
ISMEAR = 0
SIGMA = 0.03
NELECT = 770.0
METAGGA = R2SCAN
ICORELEVEL = 2
CLNT = 4
CLN = 1
CLL = 0
CLZ = 1

       N       E                     dE             d eps       ncg     rms          rms(c)
DAV:   6    -0.196122241424E+04   -0.19787E-03   -0.30340E-03  9930   0.146E-01    0.130E-01
DAV:   7    -0.196122244901E+04   -0.34772E-04   -0.64796E-04  5955   0.627E-02
   1 F= -.19612224E+04 E0= -.19612224E+04  d E =-.526848E-16
the core state eigenenergies are
  85-  1s -30411.4094  2s  -4646.6934  2p  -4177.0152  3s   -915.6887  3p   -761.3772
       3d   -526.0123  4s   -148.8788  4p   -101.1304

       N       E                     dE             d eps       ncg     rms          rms(c)
DAV:  14    -0.172783321009E+04    0.16813E-03   -0.43721E-04  5100   0.696E-02    0.705E-02
DAV:  15    -0.172783322159E+04   -0.11505E-04   -0.10934E-03  7575   0.876E-02
   1 F= -.17278332E+04 E0= -.17278332E+04  d E =-.654914E-19
```

The transitions use 1380 bands on a 2×3×3 mesh, and are amplified 4e+07 times. These are VASP's rows round the strongest, with the energy in eV on its own scale and ε₂ along xx, yy and zz, cut of the off-diagonal columns, which aren't used:

```
  30308.805522858107      2.423746022243      1.566044376490      0.614142252436
  30308.830390525203      2.854925544288      2.300301266639      0.849212360683
  30308.855258192300      2.477515205748      2.718580891834      1.254868933172
  30308.880125859399      1.740436755960      2.795560503749      2.224241340919
  30308.904993526496      1.197698504564      2.568727874756      3.785447264258
  30308.929861193592      0.988337304399      2.043110571014      5.249249848560
  30308.954728860688      1.052821053667      1.462464854662      6.133415471717
  30308.979596527788      1.201340225209      1.087542384863      6.309284015304
  30309.004464194884      1.119455520354      0.855383695379      5.482348342327
  30309.029331861981      0.753772769909      0.610868926153      3.919999525500
  30309.054199529081      0.360471745742      0.379803679023      2.700498721200
  30309.079067196177      0.131622161945      0.262583743149      2.313522107807
  30309.103934863273      0.064143409023      0.291908949001      2.105216155715
```

In the strongest row the mean of xx, yy and zz is 2.88, so before any further broadening σ = 30309.0 eV × (2.88/4e+07) × 1692 Å³/(ħc = 1973.3 eV Å) = 0.187 Mb, as 1 Å² is 100 Mb. The table's scale differs from the bands' by a constant, and on theirs that row is at 10.53 eV.

With the PAW file's arbitrary constant, the hole changes the energy by (-1727.833) − (-1961.222) = 233.389 eV, and the lowest empty level is at 4.772 eV. So on the scale with that constant, which isn't the photon's energy, the transitions begin at 238.161 eV. This site stands for Sb3, Sb4, Sb5, Sb6, Sb9, Sb10, Sb11, Sb12.

A hole in Sb8's 1s shell, on a 2×2×2 mesh. The settings with the hole are below, and then the last cycles without it and with it.

```
ENCUT = 450
LREAL = Auto
NBANDS = 403
ISMEAR = 0
SIGMA = 0.03
NELECT = 770.0
METAGGA = R2SCAN
ICORELEVEL = 2
CLNT = 4
CLN = 1
CLL = 0
CLZ = 1

       N       E                     dE             d eps       ncg     rms          rms(c)
DAV:   6    -0.196121898896E+04   -0.21562E-03   -0.28180E-03  9945   0.164E-01    0.128E-01
DAV:   7    -0.196121902606E+04   -0.37091E-04   -0.53072E-04  5580   0.572E-02
   1 F= -.19612190E+04 E0= -.19612190E+04  d E =-.994456E-17
the core state eigenenergies are
  85-  1s -30411.6158  2s  -4646.9030  2p  -4177.2246  3s   -915.8989  3p   -761.5874
       3d   -526.2226  4s   -149.0900  4p   -101.3418

       N       E                     dE             d eps       ncg     rms          rms(c)
DAV:  13    -0.172763838463E+04   -0.84224E-04   -0.18278E-03  9435   0.109E-01    0.763E-02
DAV:  14    -0.172763828618E+04    0.98441E-04   -0.23446E-04  4215   0.660E-02
   1 F= -.17276383E+04 E0= -.17276383E+04  d E =-.867356E-26
```

The transitions use 1380 bands on a 2×3×3 mesh, and are amplified 4e+07 times. These are VASP's rows round the strongest, with the energy in eV on its own scale and ε₂ along xx, yy and zz, cut of the off-diagonal columns, which aren't used:

```
  30308.776432062197      0.785287895974      2.087616916896      0.687636779176
  30308.801300915260      0.564994436155      1.390082251562      0.922278534975
  30308.826169768319      0.397656633427      0.965498367049      1.319793991327
  30308.851038621382      0.244246002693      0.601815517754      2.286543230385
  30308.875907474441      0.173107098134      0.425449532094      4.447980064094
  30308.900776327504      0.198788355066      0.478643108106      7.353652998001
  30308.925645180563      0.243876117235      0.580971304340      8.939256103744
  30308.950514033626      0.236393733309      0.545878073706      7.880432343298
  30308.975382886685      0.184569248810      0.391727722451      5.330194483056
  30309.000251739748      0.132055459340      0.242934842898      3.020514922870
  30309.025120592807      0.104538202010      0.155443751441      1.579137454730
  30309.049989445870      0.113788500165      0.122984958030      0.928214136832
  30309.074858298933      0.160507877306      0.127513660845      0.738750987898
```

In the strongest row the mean of xx, yy and zz is 3.25, so before any further broadening σ = 30308.9 eV × (3.25/4e+07) × 1692 Å³/(ħc = 1973.3 eV Å) = 0.211 Mb, as 1 Å² is 100 Mb. The table's scale differs from the bands' by a constant, and on theirs that row is at 10.50 eV.

With the PAW file's arbitrary constant, the hole changes the energy by (-1727.638) − (-1961.219) = 233.581 eV, and the lowest empty level is at 4.641 eV. So on the scale with that constant, which isn't the photon's energy, the transitions begin at 238.222 eV. This site stands for Sb1, Sb2, Sb7, Sb8.

### K2TlAgHg2Sb6O18, polymorph F1, ordering F1-26

Within 0.02 Å its space group is P1, and its cell of 60 atoms has these vectors in Å, which fix x, y and z: a₁ = (7.3627, -0.0015, 0.0009); a₂ = (0.0017, 10.4001, 0.0029); a₃ = (3.6618, 5.1974, 11.0439). Each atom's number in VASP's tables for this cell (a supercell has its own), its site and its fractional coordinates are:

(This output is printed above, under “Field gradients at the nuclei of K2TlAgHg2Sb6O18, polymorph F1”.)

(This table is printed above, under “NMR shieldings of K2TlAgHg2Sb6O18, polymorph F1”.)

Its holes are made in a supercell of 120 atoms, in which a hole's images lie at least 12.7 Å away. The electron leaves the cell, whose charge a uniform background cancels.

With this electronic permittivity, from r²SCAN for independent particles, the images' energy is 0.377 eV.

```
  frequency dependent      REAL DIELECTRIC FUNCTION (independent particle, no local field effects) density-density
     E(ev)        X           Y           Z
  ------------------------------------------------
    0.000000    4.413935    4.376910    5.016660
```

Only the diagonal is shown and used.

A hole in O1's 1s shell, on a 2×2×2 mesh. The settings with the hole are below, and then the last cycles without it and with it.

(This output is printed above, under “Core-level photoemission of K2TlAgHg2Sb6O18, polymorph F1”.)

The transitions use 1380 bands on a 2×3×3 mesh, and are amplified 10000 times. These are VASP's rows round the strongest, with the energy in eV on its own scale and ε₂ along xx, yy and zz, cut of the off-diagonal columns, which aren't used:

```
    525.173383934000      0.001780633236      0.183824380944      0.036316146934
    525.194051207342      0.003278067554      0.379422846603      0.066713802407
    525.214718480684      0.006851912961      0.718144327236      0.113077981401
    525.235385754026      0.012327755859      1.121903719514      0.155519349470
    525.256053027368      0.017940751918      1.461831822696      0.173420500668
    525.276720300710      0.021576231523      1.664821010014      0.166031521538
    525.297387574052      0.022898122351      1.724562180987      0.149040048352
    525.318054847393      0.023629637761      1.630182911642      0.135933695459
    525.338722120735      0.025608692006      1.379245070593      0.129301555821
    525.359389394077      0.028868141514      1.049155988397      0.126047564461
    525.380056667419      0.032214588139      0.761494868755      0.124498917433
    525.400723940761      0.036036509097      0.581260831972      0.125042109472
    525.421391214103      0.042645484829      0.493541495136      0.126761142368
```

In the strongest row the mean of xx, yy and zz is 0.632, so before any further broadening σ = 525.3 eV × (0.632/10000) × 1691 Å³/(ħc = 1973.3 eV Å) = 2.85 Mb, as 1 Å² is 100 Mb. The table's scale differs from the bands' by a constant, and on theirs that row is at 10.59 eV.

With the PAW file's arbitrary constant, the hole changes the energy by (-2092.684) − (-1961.117) = -131.567 eV, and the lowest empty level is at 5.197 eV. So on the scale with that constant, which isn't the photon's energy, the transitions begin at -126.369 eV. This site stands for O1, O4, O5, O6, O7, O9, O11, O12, O17, O26, O32.

A hole in O8's 1s shell, on a 2×2×2 mesh. The settings with the hole are below, and then the last cycles without it and with it.

(This output is printed above, under “Core-level photoemission of K2TlAgHg2Sb6O18, polymorph F1”.)

The transitions use 1380 bands on a 2×3×3 mesh, and are amplified 10000 times. These are VASP's rows round the strongest, with the energy in eV on its own scale and ε₂ along xx, yy and zz, cut of the off-diagonal columns, which aren't used:

```
    521.365034433547      0.028746329135      0.033702400458      0.631186757614
    521.385729153627      0.041754960660      0.038301682355      0.935176171624
    521.406423873708      0.050070239610      0.038630061195      1.167501266476
    521.427118593788      0.048362401862      0.036865506947      1.311246069539
    521.447813313868      0.039142301838      0.036103377863      1.427606883986
    521.468508033948      0.031423080004      0.039703881526      1.509038805690
    521.489202754028      0.032638992579      0.054490694719      1.501155550088
    521.509897474108      0.042489014533      0.086256958012      1.390242325629
    521.530592194189      0.053471385116      0.128316803657      1.175721925942
    521.551286914269      0.056605711190      0.163693704692      0.865309922434
    521.571981634349      0.048230466096      0.180745303186      0.528480249446
    521.592676354429      0.032526325424      0.177068782345      0.265908730483
    521.613371074509      0.017247237390      0.155378911782      0.127349961787
```

In the strongest row the mean of xx, yy and zz is 0.529, so before any further broadening σ = 521.5 eV × (0.529/10000) × 1691 Å³/(ħc = 1973.3 eV Å) = 2.37 Mb, as 1 Å² is 100 Mb. The table's scale differs from the bands' by a constant, and on theirs that row is at 6.79 eV.

With the PAW file's arbitrary constant, the hole changes the energy by (-2092.334) − (-1961.116) = -131.219 eV, and the lowest empty level is at 5.157 eV. So on the scale with that constant, which isn't the photon's energy, the transitions begin at -126.062 eV. This site stands for O2, O8, O16, O21, O24, O27, O30, O34, O35.

A hole in O28's 1s shell, on a 2×2×2 mesh. The settings with the hole are below, and then the last cycles without it and with it.

(This output is printed above, under “Core-level photoemission of K2TlAgHg2Sb6O18, polymorph F1”.)

The transitions use 1380 bands on a 2×3×3 mesh, and are amplified 10000 times. These are VASP's rows round the strongest, with the energy in eV on its own scale and ε₂ along xx, yy and zz, cut of the off-diagonal columns, which aren't used:

```
    521.273755004388      0.093309086465      0.189149581183      0.125610328376
    521.294565398535      0.113176881938      0.234319738689      0.162741268215
    521.315375792682      0.157796732179      0.364495237185      0.250743034251
    521.336186186829      0.219606965159      0.536118652822      0.359418668893
    521.356996580976      0.272325928188      0.651501083269      0.423735777948
    521.377806975123      0.303840523170      0.681942085889      0.423456476070
    521.398617369270      0.325681171209      0.688240158208      0.403618196410
    521.419427763417      0.330807039327      0.685454676048      0.388688710070
    521.440238157564      0.288395666280      0.608604823609      0.345430436822
    521.461048551711      0.201102673613      0.445351335681      0.257434568301
    521.481858945858      0.114634722282      0.273476324797      0.161791592185
    521.502669340005      0.064236479936      0.157765945561      0.097293523739
    521.523479734152      0.051254666863      0.101449193253      0.069737386922
```

In the strongest row the mean of xx, yy and zz is 0.473, so before any further broadening σ = 521.4 eV × (0.473/10000) × 1691 Å³/(ħc = 1973.3 eV Å) = 2.11 Mb, as 1 Å² is 100 Mb. The table's scale differs from the bands' by a constant, and on theirs that row is at 6.69 eV.

With the PAW file's arbitrary constant, the hole changes the energy by (-2092.220) − (-1961.115) = -131.105 eV, and the lowest empty level is at 5.098 eV. So on the scale with that constant, which isn't the photon's energy, the transitions begin at -126.007 eV. This site stands for O3, O10, O14, O15, O18, O20, O22, O23, O28, O29, O33, O36.

A hole in O31's 1s shell, on a 2×2×2 mesh. The settings with the hole are below, and then the last cycles without it and with it.

(This output is printed above, under “Core-level photoemission of K2TlAgHg2Sb6O18, polymorph F1”.)

The transitions use 1380 bands on a 2×3×3 mesh, and are amplified 10000 times. These are VASP's rows round the strongest, with the energy in eV on its own scale and ε₂ along xx, yy and zz, cut of the off-diagonal columns, which aren't used:

```
    521.209552303954      0.512763261387      0.054412712536      0.022022109706
    521.230287635347      0.438454932096      0.072632977032      0.029473618146
    521.251022966741      0.351745363252      0.096924743461      0.034225015477
    521.271758298134      0.367368541360      0.129970573260      0.035590963547
    521.292493629527      0.520969953599      0.172541922042      0.034830589564
    521.313228960920      0.729294380080      0.210290804071      0.033151126546
    521.333964292314      0.861415406367      0.217811676030      0.030306168554
    521.354699623707      0.853094283028      0.185999238193      0.026255711077
    521.375434955100      0.733575081939      0.134493072336      0.022415036987
    521.396170286493      0.572872289289      0.092923001308      0.020161001694
    521.416905617887      0.450333530505      0.080153696682      0.020098246177
    521.437640949280      0.419315380434      0.098076496957      0.023071093036
    521.458376280673      0.450844249926      0.132655944958      0.029561978951
```

In the strongest row the mean of xx, yy and zz is 0.37, so before any further broadening σ = 521.3 eV × (0.37/10000) × 1691 Å³/(ħc = 1973.3 eV Å) = 1.65 Mb, as 1 Å² is 100 Mb. The table's scale differs from the bands' by a constant, and on theirs that row is at 6.63 eV.

With the PAW file's arbitrary constant, the hole changes the energy by (-2092.116) − (-1961.115) = -131.001 eV, and the lowest empty level is at 5.061 eV. So on the scale with that constant, which isn't the photon's energy, the transitions begin at -125.939 eV. This site stands for O13, O19, O25, O31.

A hole in K3's 1s shell, on a 2×2×2 mesh. The settings with the hole are below, and then the last cycles without it and with it.

```
ENCUT = 450
LREAL = Auto
NBANDS = 399
ISMEAR = 0
SIGMA = 0.03
NELECT = 762.0
METAGGA = R2SCAN
ICORELEVEL = 2
CLNT = 2
CLN = 1
CLL = 0
CLZ = 1

       N       E                     dE             d eps       ncg     rms          rms(c)
DAV:   6    -0.196372829130E+04   -0.31734E-04   -0.34444E-03  8760   0.144E-01    0.120E-01
DAV:   7    -0.196372822224E+04    0.69064E-04   -0.53916E-04  5760   0.730E-02
   1 F= -.19637282E+04 E0= -.19637282E+04  d E =-.663328E-30
the core state eigenenergies are
  73-  1s  -3549.6118  2s   -354.1463  2p   -281.0971

       N       E                     dE             d eps       ncg     rms          rms(c)
DAV:  14    -0.198467109404E+04   -0.17767E-03   -0.11017E-03  6975   0.796E-02    0.280E-01
DAV:  15    -0.198467109858E+04   -0.45440E-05   -0.13612E-04  4080   0.315E-02
   1 F= -.19846711E+04 E0= -.19846711E+04  d E =-.118438E-34
```

The transitions use 1380 bands on a 2×3×3 mesh, and are amplified 500000 times. These are VASP's rows round the strongest, with the energy in eV on its own scale and ε₂ along xx, yy and zz, cut of the off-diagonal columns, which aren't used:

```
   3542.521537846979      0.482097987908      0.341153169474      0.494887492820
   3542.546076603771      0.492638350389      0.357196319040      0.495695971144
   3542.570615360563      0.506072447272      0.357918702191      0.483203876532
   3542.595154117355      0.508129798327      0.326325213296      0.488761884623
   3542.619692874147      0.530665735439      0.293901738591      0.525151082410
   3542.644231630939      0.591377949294      0.294945271758      0.574603684357
   3542.668770387731      0.658070216009      0.322323046936      0.586644629741
   3542.693309144523      0.701763616688      0.343813630195      0.516962851441
   3542.717847901316      0.706833680318      0.334722972452      0.390462782427
   3542.742386658108      0.634510417172      0.292692504398      0.280212752043
   3542.766925414899      0.482871559375      0.247223367814      0.230635536520
   3542.791464171691      0.334400783094      0.235294016141      0.232248360764
   3542.816002928483      0.260551591488      0.256212258835      0.253736026247
```

In the strongest row the mean of xx, yy and zz is 0.522, so before any further broadening σ = 3542.7 eV × (0.522/500000) × 1691 Å³/(ħc = 1973.3 eV Å) = 0.317 Mb, as 1 Å² is 100 Mb. The table's scale differs from the bands' by a constant, and on theirs that row is at 18.46 eV.

With the PAW file's arbitrary constant, the hole changes the energy by (-1984.671) − (-1963.728) = -20.943 eV, and the lowest empty level is at 5.328 eV. So on the scale with that constant, which isn't the photon's energy, the transitions begin at -15.615 eV. This site stands for K2, K3.

A hole in K4's 1s shell, on a 2×2×2 mesh. The settings with the hole are below, and then the last cycles without it and with it.

```
ENCUT = 450
LREAL = Auto
NBANDS = 399
ISMEAR = 0
SIGMA = 0.03
NELECT = 762.0
METAGGA = R2SCAN
ICORELEVEL = 2
CLNT = 2
CLN = 1
CLL = 0
CLZ = 1

       N       E                     dE             d eps       ncg     rms          rms(c)
DAV:   6    -0.196372563009E+04   -0.87096E-04   -0.27655E-03  8880   0.133E-01    0.118E-01
DAV:   7    -0.196372560334E+04    0.26744E-04   -0.46996E-04  5370   0.659E-02
   1 F= -.19637256E+04 E0= -.19637256E+04  d E =-.390942E-26
the core state eigenenergies are
  73-  1s  -3549.5147  2s   -354.0558  2p   -281.0060

       N       E                     dE             d eps       ncg     rms          rms(c)
DAV:  14    -0.198486945223E+04    0.95392E-04   -0.15944E-03  7275   0.121E-01    0.232E-01
DAV:  15    -0.198486948982E+04   -0.37593E-04   -0.70154E-04  6810   0.618E-02
   1 F= -.19848695E+04 E0= -.19848695E+04  d E =-.434848E-28
```

The transitions use 1380 bands on a 2×3×3 mesh, and are amplified 500000 times. These are VASP's rows round the strongest, with the energy in eV on its own scale and ε₂ along xx, yy and zz, cut of the off-diagonal columns, which aren't used:

```
   3542.489079304180      0.620868874266      0.189086485788      0.213080203497
   3542.513602926770      0.643464095894      0.193706781846      0.208784620910
   3542.538126549359      0.643897474117      0.208379614624      0.216623139342
   3542.562650171949      0.672851555154      0.220582970866      0.232297979715
   3542.587173794539      0.722234028132      0.235587489893      0.266724588515
   3542.611697417130      0.734990377988      0.252596575816      0.309586012430
   3542.636221039720      0.705242663622      0.270409612193      0.325460394414
   3542.660744662309      0.657946059870      0.287862196806      0.298574544868
   3542.685268284899      0.598161510379      0.295127914415      0.246225345145
   3542.709791907489      0.533519144065      0.294720941867      0.194606832220
   3542.734315530080      0.485048071782      0.308907996306      0.161589502421
   3542.758839152670      0.455102911080      0.329841311096      0.150123648180
   3542.783362775259      0.410945395976      0.309640043589      0.155495270180
```

In the strongest row the mean of xx, yy and zz is 0.434, so before any further broadening σ = 3542.6 eV × (0.434/500000) × 1691 Å³/(ħc = 1973.3 eV Å) = 0.263 Mb, as 1 Å² is 100 Mb. The table's scale differs from the bands' by a constant, and on theirs that row is at 18.43 eV.

With the PAW file's arbitrary constant, the hole changes the energy by (-1984.869) − (-1963.726) = -21.144 eV, and the lowest empty level is at 5.310 eV. So on the scale with that constant, which isn't the photon's energy, the transitions begin at -15.834 eV. This site stands for K1, K4.

A hole in Ag1's 1s shell, on a 2×2×2 mesh. The settings with the hole are below, and then the last cycles without it and with it.

```
ENCUT = 450
LREAL = Auto
NBANDS = 402
ISMEAR = 0
SIGMA = 0.03
NELECT = 768.0
METAGGA = R2SCAN
ICORELEVEL = 2
CLNT = 3
CLN = 1
CLL = 0
CLZ = 1

       N       E                     dE             d eps       ncg     rms          rms(c)
DAV:   7    -0.195901594317E+04    0.11193E-04   -0.45114E-03  8775   0.188E-01    0.856E-02
DAV:   8    -0.195901596515E+04   -0.21979E-04   -0.75277E-04  6990   0.630E-02
   1 F= -.19590160E+04 E0= -.19590160E+04  d E =-.192971E-78
the core state eigenenergies are
  81-  1s -25426.0977  2s  -3759.5138  2p  -3377.1801  3s   -692.3186  3p   -565.4862
       3d   -365.4172

       N       E                     dE             d eps       ncg     rms          rms(c)
DAV:  15    -0.194969835230E+04    0.67758E-04   -0.13998E-03  7470   0.809E-02    0.546E-02
DAV:  16    -0.194969832422E+04    0.28087E-04   -0.27150E-04  4050   0.447E-02
   1 F= -.19496983E+04 E0= -.19496983E+04  d E =-.191204E-18
```

The transitions use 1380 bands on a 2×3×3 mesh, and are amplified 2e+07 times. These are VASP's rows round the strongest, with the energy in eV on its own scale and ε₂ along xx, yy and zz, cut of the off-diagonal columns, which aren't used:

```
  25336.952966674318      0.193741661442      0.127559351464      0.447896452200
  25336.978507636730      0.210392185055      0.146553424733      0.484067912893
  25337.004048599141      0.212413921129      0.157510488620      0.492027317163
  25337.029589561553      0.209801213682      0.167275020873      0.518393378811
  25337.055130523964      0.208710019790      0.185819402312      0.563367331385
  25337.080671486376      0.217709297327      0.212044905338      0.591267207774
  25337.106212448783      0.241677668135      0.235753770144      0.591380655154
  25337.131753411195      0.266560180170      0.236187270649      0.542232263372
  25337.157294373606      0.275750301354      0.201662346979      0.443893402745
  25337.182835336018      0.261512954064      0.157614267474      0.345095945299
  25337.208376298429      0.228582075738      0.138319323998      0.285765377027
  25337.233917260841      0.196691404035      0.142136053868      0.273798554576
  25337.259458223252      0.178401743579      0.151679077444      0.293688620630
```

In the strongest row the mean of xx, yy and zz is 0.356, so before any further broadening σ = 25337.1 eV × (0.356/2e+07) × 1691 Å³/(ħc = 1973.3 eV Å) = 0.0387 Mb, as 1 Å² is 100 Mb. The table's scale differs from the bands' by a constant, and on theirs that row is at 15.39 eV.

With the PAW file's arbitrary constant, the hole changes the energy by (-1949.698) − (-1959.016) = 9.318 eV, and the lowest empty level is at 5.117 eV. So on the scale with that constant, which isn't the photon's energy, the transitions begin at 14.435 eV. This site stands for Ag1.

A hole in Ag2's 1s shell, on a 2×2×2 mesh. The settings with the hole are below, and then the last cycles without it and with it.

```
ENCUT = 450
LREAL = Auto
NBANDS = 402
ISMEAR = 0
SIGMA = 0.03
NELECT = 768.0
METAGGA = R2SCAN
ICORELEVEL = 2
CLNT = 3
CLN = 1
CLL = 0
CLZ = 1

       N       E                     dE             d eps       ncg     rms          rms(c)
DAV:   7    -0.195901658459E+04    0.12232E-03   -0.57146E-03  8730   0.208E-01    0.886E-02
DAV:   8    -0.195901663020E+04   -0.45615E-04   -0.88751E-04  7020   0.666E-02
   1 F= -.19590166E+04 E0= -.19590166E+04  d E =-.245942E-14
the core state eigenenergies are
  81-  1s -25426.0978  2s  -3759.5138  2p  -3377.1800  3s   -692.3183  3p   -565.4859
       3d   -365.4170

       N       E                     dE             d eps       ncg     rms          rms(c)
DAV:  15    -0.194969920558E+04   -0.56905E-04   -0.14260E-03  7140   0.775E-02    0.545E-02
DAV:  16    -0.194969919552E+04    0.10060E-04   -0.44525E-04  5235   0.509E-02
   1 F= -.19496992E+04 E0= -.19496992E+04  d E =-.117010E-17
```

The transitions use 1380 bands on a 2×3×3 mesh, and are amplified 2e+07 times. These are VASP's rows round the strongest, with the energy in eV on its own scale and ε₂ along xx, yy and zz, cut of the off-diagonal columns, which aren't used:

```
  25336.882283678173      0.288962351328      0.123316058621      0.300046795768
  25336.907824700142      0.303033022286      0.127175949096      0.341506724287
  25336.933365722110      0.285019948211      0.133005629714      0.392545706783
  25336.958906744076      0.255722864492      0.148139377583      0.477010776133
  25336.984447766044      0.234588201578      0.176853708833      0.583326824053
  25337.009988788013      0.220927633396      0.208719444134      0.660499636418
  25337.035529809978      0.206741876264      0.222710084856      0.661635995533
  25337.061070831947      0.198868287449      0.215661300138      0.597347269473
  25337.086611853916      0.203852840809      0.204606990385      0.528387914778
  25337.112152875881      0.208315868418      0.195318598939      0.494490083395
  25337.137693897850      0.200942242349      0.184097725014      0.484221396646
  25337.163234919819      0.194349632047      0.173515058345      0.467638897752
  25337.188775941788      0.203265981440      0.171734917881      0.427890876675
```

In the strongest row the mean of xx, yy and zz is 0.364, so before any further broadening σ = 25337.0 eV × (0.364/2e+07) × 1691 Å³/(ħc = 1973.3 eV Å) = 0.0395 Mb, as 1 Å² is 100 Mb. The table's scale differs from the bands' by a constant, and on theirs that row is at 15.32 eV.

With the PAW file's arbitrary constant, the hole changes the energy by (-1949.699) − (-1959.017) = 9.317 eV, and the lowest empty level is at 5.117 eV. So on the scale with that constant, which isn't the photon's energy, the transitions begin at 14.435 eV. This site stands for Ag2.

A hole in Sb1's 1s shell, on a 2×2×2 mesh. The settings with the hole are below, and then the last cycles without it and with it.

```
ENCUT = 450
LREAL = Auto
NBANDS = 403
ISMEAR = 0
SIGMA = 0.03
NELECT = 770.0
METAGGA = R2SCAN
ICORELEVEL = 2
CLNT = 4
CLN = 1
CLL = 0
CLZ = 1

       N       E                     dE             d eps       ncg     rms          rms(c)
DAV:   6    -0.196101926056E+04   -0.23205E-03   -0.24308E-03  9960   0.140E-01    0.120E-01
DAV:   7    -0.196101927074E+04   -0.10180E-04   -0.46848E-04  5040   0.573E-02
   1 F= -.19610193E+04 E0= -.19610193E+04  d E =-.211319E-17
the core state eigenenergies are
  85-  1s -30411.4642  2s  -4646.7506  2p  -4177.0722  3s   -915.7479  3p   -761.4364
       3d   -526.0714  4s   -148.9416  4p   -101.1937

       N       E                     dE             d eps       ncg     rms          rms(c)
DAV:  13    -0.172760287124E+04   -0.11139E-03   -0.23294E-03  9750   0.161E-01    0.117E-01
DAV:  14    -0.172760275856E+04    0.11268E-03   -0.14281E-04  4005   0.562E-02
   1 F= -.17276028E+04 E0= -.17276028E+04  d E =-.176353E-15
```

The transitions use 1380 bands on a 2×3×3 mesh, and are amplified 4e+07 times. These are VASP's rows round the strongest, with the energy in eV on its own scale and ε₂ along xx, yy and zz, cut of the off-diagonal columns, which aren't used:

```
  30308.780984486340      1.824620028012      0.790854251915      0.344484469939
  30308.805852359539      3.043681275611      0.922386865462      0.397072504256
  30308.830720232741      4.322044472724      0.959229112849      0.501822468842
  30308.855588105940      5.441207935210      1.020023584401      0.689078153118
  30308.880455979142      6.245951711655      1.304223748738      0.951946841912
  30308.905323852341      6.694704971594      1.796009050630      1.199502997126
  30308.930191725543      6.567350235683      2.161046497189      1.295556781483
  30308.955059598746      5.466959177347      2.080134898441      1.187228530890
  30308.979927471944      3.632786304069      1.695961973562      1.019607584492
  30309.004795345147      1.943794782294      1.480240046335      1.012817606989
  30309.029663218345      0.960905253838      1.792556692755      1.243378579271
  30309.054531091548      0.628774825954      2.658247191362      1.668458618283
  30309.079398964750      0.635650196097      3.590095665187      2.120606965203
```

In the strongest row the mean of xx, yy and zz is 3.34, so before any further broadening σ = 30308.9 eV × (3.34/4e+07) × 1691 Å³/(ħc = 1973.3 eV Å) = 0.217 Mb, as 1 Å² is 100 Mb. The table's scale differs from the bands' by a constant, and on theirs that row is at 10.50 eV.

With the PAW file's arbitrary constant, the hole changes the energy by (-1727.603) − (-1961.019) = 233.417 eV, and the lowest empty level is at 4.812 eV. So on the scale with that constant, which isn't the photon's energy, the transitions begin at 238.228 eV. This site stands for Sb1, Sb2, Sb5, Sb6, Sb7, Sb8, Sb9, Sb10, Sb11, Sb12.

A hole in Sb4's 1s shell, on a 2×2×2 mesh. The settings with the hole are below, and then the last cycles without it and with it.

```
ENCUT = 450
LREAL = Auto
NBANDS = 403
ISMEAR = 0
SIGMA = 0.03
NELECT = 770.0
METAGGA = R2SCAN
ICORELEVEL = 2
CLNT = 4
CLN = 1
CLL = 0
CLZ = 1

       N       E                     dE             d eps       ncg     rms          rms(c)
DAV:   6    -0.196102295960E+04   -0.19895E-03   -0.24555E-03  9825   0.136E-01    0.119E-01
DAV:   7    -0.196102298268E+04   -0.23078E-04   -0.52704E-04  5400   0.582E-02
   1 F= -.19610230E+04 E0= -.19610230E+04  d E =-.522724E-22
the core state eigenenergies are
  85-  1s -30411.3033  2s  -4646.5869  2p  -4176.9088  3s   -915.5815  3p   -761.2699
       3d   -525.9052  4s   -148.7702  4p   -101.0216

       N       E                     dE             d eps       ncg     rms          rms(c)
DAV:  13    -0.172773527371E+04   -0.12893E-03   -0.19526E-03  7050   0.862E-02    0.949E-02
DAV:  14    -0.172773518466E+04    0.89054E-04   -0.16566E-04  3990   0.496E-02
   1 F= -.17277352E+04 E0= -.17277352E+04  d E =-.278708E-15
```

The transitions use 1380 bands on a 2×3×3 mesh, and are amplified 4e+07 times. These are VASP's rows round the strongest, with the energy in eV on its own scale and ε₂ along xx, yy and zz, cut of the off-diagonal columns, which aren't used:

```
  30308.826713051661      0.496186163300      0.383042005897      3.271857439895
  30308.851579875085      0.644370093233      0.548126590513      3.325780865456
  30308.876446698512      0.738367215356      0.689876755528      3.442750215318
  30308.901313521939      0.766183402311      0.774449812254      4.160276745079
  30308.926180345363      0.848306074996      0.863097809896      5.247631106165
  30308.951047168790      1.075562632238      1.039246648546      5.948105643335
  30308.975913992217      1.351023423517      1.298952650173      5.911079258928
  30309.000780815641      1.523262340116      1.548774856679      5.448976935276
  30309.025647639068      1.548130993595      1.641559285319      4.612167868850
  30309.050514462491      1.425288924539      1.472496695350      3.226894784641
  30309.075381285918      1.155180085406      1.118882456970      1.753841057237
  30309.100248109346      0.850292485770      0.819082059137      0.835063993188
  30309.125114932769      0.693702343722      0.749496377884      0.517561327428
```

In the strongest row the mean of xx, yy and zz is 2.85, so before any further broadening σ = 30309.0 eV × (2.85/4e+07) × 1691 Å³/(ħc = 1973.3 eV Å) = 0.185 Mb, as 1 Å² is 100 Mb. The table's scale differs from the bands' by a constant, and on theirs that row is at 10.55 eV.

With the PAW file's arbitrary constant, the hole changes the energy by (-1727.735) − (-1961.023) = 233.288 eV, and the lowest empty level is at 4.864 eV. So on the scale with that constant, which isn't the photon's energy, the transitions begin at 238.152 eV. This site stands for Sb3, Sb4.

The K edge of Sb12 gave nothing, since it stopped with an error.

### Hg2Sb2O7, a competing phase

Within 0.02 Å its space group is Fd-3m, and its cell of 22 atoms has these vectors in Å, which fix x, y and z: a₁ = (0.0000, 5.1878, 5.1878); a₂ = (5.1878, 0.0000, 5.1878); a₃ = (5.1878, 5.1878, 0.0000). Each atom's number in VASP's tables for this cell (a supercell has its own), its site and its fractional coordinates are:

(This output is printed above, under “Field gradients at the nuclei of K2TlAgHg2Sb6O18, polymorph F1”.)

(This table is printed above, under “Field gradients at the nuclei of K2TlAgHg2Sb6O18, polymorph F1”.)

Its holes are made in a supercell of 88 atoms, in which a hole's images lie at least 10.4 Å away. The electron leaves the cell, whose charge a uniform background cancels.

With this electronic permittivity, from r²SCAN for independent particles, the images' energy is 0.408 eV.

(This output is printed above, under “Core-level photoemission of K2TlAgHg2Sb6O18, polymorph F1”.)

A hole in O1's 1s shell, on a 3×3×2 mesh. The settings with the hole are below, and then the last cycles without it and with it.

(This output is printed above, under “Core-level photoemission of K2TlAgHg2Sb6O18, polymorph F1”.)

The transitions use 960 bands on a 3×3×3 mesh, and are amplified 10000 times. These are VASP's rows round the strongest, with the energy in eV on its own scale and ε₂ along xx, yy and zz, cut of the off-diagonal columns, which aren't used:

```
    522.831697013003      0.126682883389      0.425324513846      0.429541522444
    522.852586648924      0.074755892422      0.217540034275      0.216552063732
    522.873476284846      0.041175628726      0.152613592916      0.155315084401
    522.894365920768      0.038252946369      0.272330850029      0.290826905447
    522.915255556689      0.062154489437      0.564398652357      0.615124066471
    522.936145192611      0.093462458654      0.893622067277      0.987779669627
    522.957034828533      0.106977919595      1.029759091439      1.156013123457
    522.977924464454      0.092770097209      0.874182712945      0.999924878517
    522.998814100376      0.066005721940      0.583886921902      0.680098406160
    523.019703736298      0.055463502972      0.376341330767      0.436171292276
    523.040593372220      0.089217924864      0.308065853931      0.342141729757
    523.061483008141      0.179394106100      0.306730263215      0.329990890696
    523.082372644063      0.296762833992      0.311933826740      0.337584359924
```

In the strongest row the mean of xx, yy and zz is 0.764, so before any further broadening σ = 523.0 eV × (0.764/10000) × 1117 Å³/(ħc = 1973.3 eV Å) = 2.26 Mb, as 1 Å² is 100 Mb. The table's scale differs from the bands' by a constant, and on theirs that row is at 8.25 eV.

With the PAW file's arbitrary constant, the hole changes the energy by (-1773.317) − (-1641.613) = -131.704 eV, and the lowest empty level is at 4.281 eV. So on the scale with that constant, which isn't the photon's energy, the transitions begin at -127.423 eV. This site stands for O1.

A hole in O2's 1s shell, on a 3×3×2 mesh. The settings with the hole are below, and then the last cycles without it and with it.

(This output is printed above, under “Core-level photoemission of K2TlAgHg2Sb6O18, polymorph F1”.)

The transitions use 960 bands on a 3×3×3 mesh, and are amplified 10000 times. These are VASP's rows round the strongest, with the energy in eV on its own scale and ε₂ along xx, yy and zz, cut of the off-diagonal columns, which aren't used:

```
    522.870732592267      0.384741499147      0.090717474802      0.384741499147
    522.891100477124      0.260227604201      0.092676641595      0.260227604201
    522.911468361982      0.233641410680      0.184926305499      0.233641410680
    522.931836246840      0.372373037052      0.455291157231      0.372373037052
    522.952204131698      0.645227045385      0.937043757957      0.645227045385
    522.972572016556      0.927821099450      1.499513997340      0.927821099450
    522.992939901414      1.060922927565      1.852860859887      1.060922927565
    523.013307786272      0.961864230571      1.770461591539      0.961864230571
    523.033675671130      0.694107110456      1.315970915693      0.694107110456
    523.054043555988      0.418156403483      0.793903343744      0.418156403483
    523.074411440845      0.288055004224      0.492298300908      0.288055004224
    523.094779325703      0.387049485215      0.491740862608      0.387049485215
    523.115147210561      0.685385495856      0.650942168386      0.685385495856
```

In the strongest row the mean of xx, yy and zz is 1.32, so before any further broadening σ = 523.0 eV × (1.32/10000) × 1117 Å³/(ħc = 1973.3 eV Å) = 3.92 Mb, as 1 Å² is 100 Mb. The table's scale differs from the bands' by a constant, and on theirs that row is at 8.29 eV.

With the PAW file's arbitrary constant, the hole changes the energy by (-1774.039) − (-1641.611) = -132.428 eV, and the lowest empty level is at 4.272 eV. So on the scale with that constant, which isn't the photon's energy, the transitions begin at -128.156 eV. This site stands for O2.

A hole in Sb1's 1s shell, on a 3×3×2 mesh. The settings with the hole are below, and then the last cycles without it and with it.

```
ENCUT = 450
LREAL = Auto
NBANDS = 323
ISMEAR = 0
SIGMA = 0.03
NELECT = 618.0
METAGGA = R2SCAN
ICORELEVEL = 2
CLNT = 2
CLN = 1
CLL = 0
CLZ = 1

       N       E                     dE             d eps       ncg     rms          rms(c)
DAV:   6    -0.164151307125E+04   -0.18108E-03   -0.22795E-03  8055   0.162E-01    0.788E-02
DAV:   7    -0.164151308462E+04   -0.13373E-04   -0.13006E-04  3345   0.353E-02
   1 F= -.16415131E+04 E0= -.16415131E+04  d E =-.109801E-11
the core state eigenenergies are
  57-  1s -30411.0683  2s  -4646.3550  2p  -4176.6762  3s   -915.3587  3p   -761.0471
       3d   -525.6814  4s   -148.5639  4p   -100.8174

       N       E                     dE             d eps       ncg     rms          rms(c)
DAV:  11    -0.140850448931E+04    0.59540E-04   -0.16786E-03  7830   0.127E-01    0.130E-01
DAV:  12    -0.140850445324E+04    0.36065E-04   -0.28779E-04  3990   0.184E-01
   1 F= -.14085045E+04 E0= -.14085045E+04  d E =-.870652E-09
```

The transitions use 960 bands on a 3×3×3 mesh, and are amplified 4e+07 times. These are VASP's rows round the strongest, with the energy in eV on its own scale and ε₂ along xx, yy and zz, cut of the off-diagonal columns, which aren't used:

```
  30308.314304841831      0.300080645759      0.234275694162      0.300080645759
  30308.339180088689      0.633879969996      0.574897378575      0.633879969996
  30308.364055335544      1.477832953747      1.458772306262      1.477832953747
  30308.388930582401      3.351421656798      3.411866237063      3.351421656798
  30308.413805829259      6.116668466769      6.207356780478      6.116668466769
  30308.438681076113      8.276850894115      8.260448277891      8.276850894115
  30308.463556322971      8.440295254985      8.267214605555      8.440295254985
  30308.488431569829      6.647404918484      6.419217106262      6.647404918484
  30308.513306816683      3.972141957902      3.803317156444      3.972141957902
  30308.538182063541      1.713127132897      1.632394434779      1.713127132897
  30308.563057310399      0.506469423711      0.481193413197      0.506469423711
  30308.587932557257      0.098659126698      0.093567873350      0.098659126698
  30308.612807804111      0.012321673576      0.011673616899      0.012321673576
```

In the strongest row the mean of xx, yy and zz is 8.38, so before any further broadening σ = 30308.5 eV × (8.38/4e+07) × 1117 Å³/(ħc = 1973.3 eV Å) = 0.36 Mb, as 1 Å² is 100 Mb. The table's scale differs from the bands' by a constant, and on theirs that row is at 10.04 eV.

With the PAW file's arbitrary constant, the hole changes the energy by (-1408.504) − (-1641.513) = 233.009 eV, and the lowest empty level is at 4.098 eV. So on the scale with that constant, which isn't the photon's energy, the transitions begin at 237.107 eV. This site stands for Sb1.

### KSbO3, a competing phase

Within 0.02 Å its space group is Pn-3, and its cell of 60 atoms has these vectors in Å, which fix x, y and z: a₁ = (9.5936, 0.0000, 0.0000); a₂ = (0.0000, 9.5936, 0.0000); a₃ = (0.0000, 0.0000, 9.5936). Each atom's number in VASP's tables for this cell (a supercell has its own), its site and its fractional coordinates are:

(This output is printed above, under “NMR shieldings of K2TlAgHg2Sb6O18, polymorph F1”.)

(This table is printed above, under “NMR shieldings of K2TlAgHg2Sb6O18, polymorph F1”.)

Its holes are made in a supercell of 60 atoms, in which a hole's images lie at least 9.6 Å away. The electron leaves the cell, whose charge a uniform background cancels.

With this electronic permittivity, from r²SCAN for independent particles, the images' energy is 0.645 eV.

(This output is printed above, under “Core-level photoemission of K2TlAgHg2Sb6O18, polymorph F1”.)

A hole in O2's 1s shell, on a 2×2×2 mesh. The settings with the hole are below, and then the last cycles without it and with it.

(This output is printed above, under “Core-level photoemission of K2TlAgHg2Sb6O18, polymorph F1”.)

The transitions use 688 bands on a 3×3×3 mesh, and are amplified 10000 times. These are VASP's rows round the strongest, with the energy in eV on its own scale and ε₂ along xx, yy and zz, cut of the off-diagonal columns, which aren't used:

```
    519.999896097552      0.005868437987      1.320637100821      0.382217826810
    520.020515905169      0.005441910844      0.811120241439      0.300529130199
    520.041135712786      0.013645263853      0.810841820345      0.249891325581
    520.061755520402      0.031372712863      1.589776114618      0.309560097396
    520.082375328019      0.052512916277      3.075215139522      0.458565406269
    520.102995135636      0.062873761481      4.458968072720      0.563194961169
    520.123614943253      0.053777096108      4.647503232688      0.511456892231
    520.144234750870      0.032858083466      3.462459851369      0.336258411850
    520.164854558487      0.014343923247      1.842108643815      0.159492357899
    520.185474366103      0.004477970597      0.699627869994      0.054536850891
    520.206094173720      0.001035245379      0.189644247780      0.013463562387
    520.226713981337      0.000436695862      0.036700248894      0.002604799689
    520.247333788954      0.001474241159      0.005270841141      0.001536087468
```

In the strongest row the mean of xx, yy and zz is 1.74, so before any further broadening σ = 520.1 eV × (1.74/10000) × 883 Å³/(ħc = 1973.3 eV Å) = 4.04 Mb, as 1 Å² is 100 Mb. The table's scale differs from the bands' by a constant, and on theirs that row is at 5.42 eV.

With the PAW file's arbitrary constant, the hole changes the energy by (-833.652) − (-703.793) = -129.858 eV, and the lowest empty level is at 3.710 eV. So on the scale with that constant, which isn't the photon's energy, the transitions begin at -126.148 eV. This site stands for O1, O2.

A hole in K1's 1s shell, on a 2×2×2 mesh. The settings with the hole are below, and then the last cycles without it and with it.

```
ENCUT = 450
LREAL = Auto
NBANDS = 190
ISMEAR = 0
SIGMA = 0.03
NELECT = 362.0
METAGGA = R2SCAN
ICORELEVEL = 2
CLNT = 2
CLN = 1
CLL = 0
CLZ = 1

       N       E                     dE             d eps       ncg     rms          rms(c)
DAV:   7    -0.706412722078E+03   -0.13433E-03   -0.51750E-04  1416   0.682E-02    0.247E-02
DAV:   8    -0.706412750933E+03   -0.28856E-04   -0.49248E-05   960   0.354E-02
   1 F= -.70641275E+03 E0= -.70641275E+03  d E =-.219010E-11
the core state eigenenergies are
  37-  1s  -3550.5274  2s   -355.0827  2p   -282.0314

       N       E                     dE             d eps       ncg     rms          rms(c)
DAV:  14    -0.726597432548E+03   -0.44282E-04   -0.14111E-03  2024   0.999E-02    0.254E-01
DAV:  15    -0.726597473276E+03   -0.40728E-04   -0.20751E-04  1272   0.582E-02
   1 F= -.72659747E+03 E0= -.72659747E+03  d E =-.138722E-21
```

The transitions use 688 bands on a 3×3×3 mesh, and are amplified 500000 times. These are VASP's rows round the strongest, with the energy in eV on its own scale and ε₂ along xx, yy and zz, cut of the off-diagonal columns, which aren't used:

```
   3532.211060696877      0.051957209889      0.051957209889      0.051957209889
   3532.235519237896      0.108066981116      0.108066981116      0.108066981116
   3532.259977778916      0.258087576263      0.258087576263      0.258087576263
   3532.284436319935      0.482920455390      0.482920455390      0.482920455390
   3532.308894860955      0.723766695960      0.723766695960      0.723766695960
   3532.333353401974      0.988516690815      0.988516690815      0.988516690815
   3532.357811942994      1.224730200252      1.224730200252      1.224730200252
   3532.382270484013      1.194109345064      1.194109345064      1.194109345064
   3532.406729025033      0.835971931858      0.835971931858      0.835971931858
   3532.431187566052      0.432121782320      0.432121782320      0.432121782320
   3532.455646107072      0.203613959516      0.203613959516      0.203613959516
   3532.480104648091      0.115238648001      0.115238648001      0.115238648001
   3532.504563189111      0.067783426729      0.067783426729      0.067783426729
```

In the strongest row the mean of xx, yy and zz is 1.22, so before any further broadening σ = 3532.4 eV × (1.22/500000) × 883 Å³/(ħc = 1973.3 eV Å) = 0.387 Mb, as 1 Å² is 100 Mb. The table's scale differs from the bands' by a constant, and on theirs that row is at 8.15 eV.

With the PAW file's arbitrary constant, the hole changes the energy by (-726.597) − (-706.413) = -20.185 eV, and the lowest empty level is at 4.062 eV. So on the scale with that constant, which isn't the photon's energy, the transitions begin at -16.123 eV. This site stands for K1.

A hole in K2's 1s shell, on a 2×2×2 mesh. The settings with the hole are below, and then the last cycles without it and with it.

```
ENCUT = 450
LREAL = Auto
NBANDS = 190
ISMEAR = 0
SIGMA = 0.03
NELECT = 362.0
METAGGA = R2SCAN
ICORELEVEL = 2
CLNT = 2
CLN = 1
CLL = 0
CLZ = 1

       N       E                     dE             d eps       ncg     rms          rms(c)
DAV:   6    -0.706339527635E+03    0.34158E-03   -0.14561E-03  2064   0.125E-01    0.905E-02
DAV:   7    -0.706339573972E+03   -0.46337E-04   -0.45620E-04  1360   0.723E-02
   1 F= -.70633957E+03 E0= -.70633957E+03  d E =-.503494E-27
the core state eigenenergies are
  37-  1s  -3551.5015  2s   -356.0203  2p   -282.9728

       N       E                     dE             d eps       ncg     rms          rms(c)
DAV:  13    -0.725443191662E+03   -0.10927E-03   -0.80257E-04  1984   0.820E-02    0.154E+00
DAV:  14    -0.725443195711E+03   -0.40497E-05   -0.41657E-05   960   0.260E-02
   1 F= -.72544320E+03 E0= -.72544320E+03  d E =-.117194E-14
```

The transitions use 688 bands on a 3×3×3 mesh, and are amplified 500000 times. These are VASP's rows round the strongest, with the energy in eV on its own scale and ε₂ along xx, yy and zz, cut of the off-diagonal columns, which aren't used:

```
   3533.415454806541      0.091018040819      0.091018040819      0.091018040819
   3533.439980100171      0.214926034800      0.214926034800      0.214926034800
   3533.464505393801      0.367528147620      0.367528147620      0.367528147620
   3533.489030687430      0.466809514391      0.466809514391      0.466809514391
   3533.513555981061      0.543535619897      0.543535619897      0.543535619897
   3533.538081274690      0.676940056642      0.676940056642      0.676940056642
   3533.562606568320      0.785521194629      0.785521194629      0.785521194629
   3533.587131861950      0.695049176306      0.695049176306      0.695049176306
   3533.611657155580      0.424213828151      0.424213828151      0.424213828151
   3533.636182449210      0.173993750956      0.173993750956      0.173993750956
   3533.660707742840      0.054967272032      0.054967272032      0.054967272032
   3533.685233036470      0.027608520536      0.027608520536      0.027608520536
   3533.709758330100      0.029731050638      0.029731050638      0.029731050638
```

In the strongest row the mean of xx, yy and zz is 0.786, so before any further broadening σ = 3533.6 eV × (0.786/500000) × 883 Å³/(ħc = 1973.3 eV Å) = 0.248 Mb, as 1 Å² is 100 Mb. The table's scale differs from the bands' by a constant, and on theirs that row is at 9.35 eV.

With the PAW file's arbitrary constant, the hole changes the energy by (-725.443) − (-706.340) = -19.104 eV, and the lowest empty level is at 4.010 eV. So on the scale with that constant, which isn't the photon's energy, the transitions begin at -15.094 eV. This site stands for K2.

A hole in Sb1's 1s shell, on a 2×2×2 mesh. The settings with the hole are below, and then the last cycles without it and with it.

```
ENCUT = 450
LREAL = Auto
NBANDS = 194
ISMEAR = 0
SIGMA = 0.03
NELECT = 370.0
METAGGA = R2SCAN
ICORELEVEL = 2
CLNT = 3
CLN = 1
CLL = 0
CLZ = 1

       N       E                     dE             d eps       ncg     rms          rms(c)
DAV:   8    -0.703675054971E+03    0.12598E-03   -0.40084E-05  1792   0.645E-02    0.168E-02
DAV:   9    -0.703674996023E+03    0.58948E-04   -0.35327E-05  1776   0.583E-02
   1 F= -.70367500E+03 E0= -.70367500E+03  d E =-.516817E-12
the core state eigenenergies are
  49-  1s -30412.9430  2s  -4648.2379  2p  -4178.5591  3s   -917.2359  3p   -762.9244
       3d   -527.5597  4s   -150.4307  4p   -102.6836

       N       E                     dE             d eps       ncg     rms          rms(c)
DAV:  15    -0.468761074931E+03   -0.91491E-04   -0.36240E-04  3424   0.639E-02    0.686E-02
DAV:  16    -0.468761057310E+03    0.17621E-04   -0.57140E-05  1856   0.427E-02
   1 F= -.46876106E+03 E0= -.46876106E+03  d E =-.433904E-31
```

The transitions use 688 bands on a 3×3×3 mesh, and are amplified 4e+07 times. These are VASP's rows round the strongest, with the energy in eV on its own scale and ε₂ along xx, yy and zz, cut of the off-diagonal columns, which aren't used:

```
  30306.339107281870      4.173023693245      3.971340416220      5.281482988215
  30306.363970637736      2.801568047096      3.427849017514      4.602916322636
  30306.388833993602      1.414522836709      3.376442048547      4.475400214566
  30306.413697349468      0.901646591992      4.514544129592      5.979077674300
  30306.438560705337      1.213131515410      6.354214740902      9.250975812470
  30306.463424061203      2.076890698306      7.823514449633     12.427680587544
  30306.488287417069      3.082746098526      7.540351547537     12.306570683102
  30306.513150772935      4.058313796916      5.548536909629      8.634157413221
  30306.538014128804      5.384292254398      3.835002094600      4.989474484903
  30306.562877484670      6.661119955831      3.363089066280      3.579574260299
  30306.587740840536      6.770726395583      3.449719658449      3.611592077256
  30306.612604196402      5.577754833920      3.905383038931      4.048792426311
  30306.637467552271      3.833768996110      5.068324335074      4.511923899210
```

In the strongest row the mean of xx, yy and zz is 7.64, so before any further broadening σ = 30306.5 eV × (7.64/4e+07) × 883 Å³/(ħc = 1973.3 eV Å) = 0.259 Mb, as 1 Å² is 100 Mb. The table's scale differs from the bands' by a constant, and on theirs that row is at 8.06 eV.

With the PAW file's arbitrary constant, the hole changes the energy by (-468.761) − (-703.675) = 234.914 eV, and the lowest empty level is at 3.116 eV. So on the scale with that constant, which isn't the photon's energy, the transitions begin at 238.030 eV. This site stands for Sb1.

### KSb5O13, a competing phase

Within 0.02 Å its space group is Cmcm, and its cell of 38 atoms has these vectors in Å, which fix x, y and z: a₁ = (3.2984, -4.4758, 0.0000); a₂ = (3.2984, 4.4758, 0.0000); a₃ = (0.0000, 0.0000, 16.8225). Each atom's number in VASP's tables for this cell (a supercell has its own), its site and its fractional coordinates are:

(This output is printed above, under “NMR shieldings of K2TlAgHg2Sb6O18, polymorph F1”.)

(This table is printed above, under “NMR shieldings of K2TlAgHg2Sb6O18, polymorph F1”.)

Its holes are made in a supercell of 114 atoms, in which a hole's images lie at least 9.0 Å away. The electron leaves the cell, whose charge a uniform background cancels.

With this electronic permittivity, from r²SCAN for independent particles, the images' energy is 0.407 eV.

(This output is printed above, under “Core-level photoemission of K2TlAgHg2Sb6O18, polymorph F1”.)

A hole in O1's 1s shell, on a 3×2×2 mesh. The settings with the hole are below, and then the last cycles without it and with it.

(This output is printed above, under “Core-level photoemission of K2TlAgHg2Sb6O18, polymorph F1”.)

The transitions use 1200 bands on a 3×3×2 mesh, and are amplified 10000 times. These are VASP's rows round the strongest, with the energy in eV on its own scale and ε₂ along xx, yy and zz, cut of the off-diagonal columns, which aren't used:

```
    525.470411512676      0.159099762359      0.354727353980      0.390714821671
    525.491164045448      0.181715981648      0.412645715262      0.447980681266
    525.511916578220      0.241730628756      0.418394472149      0.647974164980
    525.532669110993      0.349024845006      0.383033270985      0.962390725292
    525.553421643765      0.494206870211      0.338684594477      1.316040122772
    525.574174176537      0.625370081370      0.291549739104      1.626452914136
    525.594926709310      0.662482137054      0.233705311858      1.824341735791
    525.615679242082      0.570646817626      0.172701091661      1.843653536496
    525.636431774854      0.406442237981      0.131932912078      1.658263757617
    525.657184307627      0.266575237131      0.132295080929      1.337588745779
    525.677936840399      0.203483333583      0.174639390143      0.994196085103
    525.698689373171      0.204837770449      0.236609139290      0.701900515980
    525.719441905944      0.229035914248      0.296200016683      0.494975289675
```

In the strongest row the mean of xx, yy and zz is 0.907, so before any further broadening σ = 525.6 eV × (0.907/10000) × 1490 Å³/(ħc = 1973.3 eV Å) = 3.6 Mb, as 1 Å² is 100 Mb. The table's scale differs from the bands' by a constant, and on theirs that row is at 10.89 eV.

With the PAW file's arbitrary constant, the hole changes the energy by (-1588.299) − (-1456.821) = -131.478 eV, and the lowest empty level is at 4.903 eV. So on the scale with that constant, which isn't the photon's energy, the transitions begin at -126.575 eV. This site stands for O1, O5.

A hole in O2's 1s shell, on a 3×2×2 mesh. The settings with the hole are below, and then the last cycles without it and with it.

(This output is printed above, under “Core-level photoemission of K2TlAgHg2Sb6O18, polymorph F1”.)

The transitions use 1200 bands on a 3×3×2 mesh, and are amplified 10000 times. These are VASP's rows round the strongest, with the energy in eV on its own scale and ε₂ along xx, yy and zz, cut of the off-diagonal columns, which aren't used:

```
    520.633278993860      0.000122346686      0.006444539992      0.008666603542
    520.654015884490      0.000546778832      0.039353421869      0.019447708924
    520.674752775121      0.001772054225      0.180413521270      0.069249384040
    520.695489665752      0.004165999211      0.604958172165      0.197657094224
    520.716226556382      0.007117576187      1.475986619991      0.429134670140
    520.736963447013      0.008898537280      2.617203245142      0.707356388165
    520.757700337643      0.008377699300      3.377514903816      0.884577736168
    520.778437228274      0.006762579917      3.182891274129      0.840058220362
    520.799174118904      0.006818791822      2.204260690500      0.614426951333
    520.819911009535      0.010251273824      1.143621149881      0.369322597951
    520.840647900166      0.015987327444      0.488359072508      0.218093669571
    520.861384790796      0.021862236126      0.255067335996      0.153061259323
    520.882121681427      0.028037099103      0.258496580077      0.120215493206
```

In the strongest row the mean of xx, yy and zz is 1.42, so before any further broadening σ = 520.8 eV × (1.42/10000) × 1490 Å³/(ħc = 1973.3 eV Å) = 5.6 Mb, as 1 Å² is 100 Mb. The table's scale differs from the bands' by a constant, and on theirs that row is at 6.05 eV.

With the PAW file's arbitrary constant, the hole changes the energy by (-1588.152) − (-1456.830) = -131.322 eV, and the lowest empty level is at 4.747 eV. So on the scale with that constant, which isn't the photon's energy, the transitions begin at -126.576 eV. This site stands for O2.

A hole in O3's 1s shell, on a 3×2×2 mesh. The settings with the hole are below, and then the last cycles without it and with it.

(This output is printed above, under “Core-level photoemission of K2TlAgHg2Sb6O18, polymorph F1”.)

The transitions use 1200 bands on a 3×3×2 mesh, and are amplified 10000 times. These are VASP's rows round the strongest, with the energy in eV on its own scale and ε₂ along xx, yy and zz, cut of the off-diagonal columns, which aren't used:

```
    529.590931146639      0.328346497524      0.549838342476      0.798688293726
    529.611713284258      0.293518537174      0.686841052793      0.956106969571
    529.632495421877      0.285298797519      0.770377401954      1.101637791887
    529.653277559496      0.304611413262      0.771230178848      1.187069423140
    529.674059697116      0.376726767105      0.707098846632      1.198570665710
    529.694841834735      0.522491711663      0.613866584221      1.155518242713
    529.715623972354      0.721823563153      0.518324994988      1.086934743258
    529.736406109973      0.903684381348      0.430071413505      0.991736192505
    529.757188247592      0.976461679543      0.345513658573      0.841526127644
    529.777970385212      0.902202609066      0.269476502483      0.644792995076
    529.798752522831      0.735766735141      0.226166579532      0.471134622128
    529.819534660450      0.564990443467      0.231797882315      0.386229271009
    529.840316798069      0.438836428648      0.266137505307      0.391087273800
```

In the strongest row the mean of xx, yy and zz is 0.776, so before any further broadening σ = 529.7 eV × (0.776/10000) × 1490 Å³/(ħc = 1973.3 eV Å) = 3.1 Mb, as 1 Å² is 100 Mb. The table's scale differs from the bands' by a constant, and on theirs that row is at 15.01 eV.

With the PAW file's arbitrary constant, the hole changes the energy by (-1588.168) − (-1456.838) = -131.330 eV, and the lowest empty level is at 4.732 eV. So on the scale with that constant, which isn't the photon's energy, the transitions begin at -126.597 eV. This site stands for O3.

A hole in O4's 1s shell, on a 3×2×2 mesh. The settings with the hole are below, and then the last cycles without it and with it.

(This output is printed above, under “Core-level photoemission of K2TlAgHg2Sb6O18, polymorph F1”.)

The transitions use 1200 bands on a 3×3×2 mesh, and are amplified 10000 times. These are VASP's rows round the strongest, with the energy in eV on its own scale and ε₂ along xx, yy and zz, cut of the off-diagonal columns, which aren't used:

```
    526.003631036931      0.129274591973      0.274064116053      0.686106054644
    526.024512628850      0.154070418082      0.272044350705      0.532220064928
    526.045394220769      0.335550003487      0.297069509156      0.444800843425
    526.066275812688      0.731012777122      0.395453564606      0.481199407746
    526.087157404607      1.235613836123      0.595942878476      0.670714529145
    526.108038996526      1.542566116345      0.855985720450      0.958519762138
    526.128920588445      1.430242556438      1.087817892681      1.228399220665
    526.149802180364      1.031685298953      1.237389706527      1.363689646931
    526.170683772283      0.653351698341      1.322088731667      1.308586665349
    526.191565364202      0.444502999984      1.371745384812      1.107817566936
    526.212446956121      0.372318828715      1.354812258586      0.865426080297
    526.233328548040      0.378348688004      1.232489659232      0.664851769937
    526.254210139959      0.422588046676      1.050870282785      0.536639339465
```

In the strongest row the mean of xx, yy and zz is 1.25, so before any further broadening σ = 526.1 eV × (1.25/10000) × 1490 Å³/(ħc = 1973.3 eV Å) = 4.96 Mb, as 1 Å² is 100 Mb. The table's scale differs from the bands' by a constant, and on theirs that row is at 11.42 eV.

With the PAW file's arbitrary constant, the hole changes the energy by (-1587.271) − (-1456.816) = -130.455 eV, and the lowest empty level is at 4.777 eV. So on the scale with that constant, which isn't the photon's energy, the transitions begin at -125.679 eV. This site stands for O4, O6.

A hole in K1's 1s shell, on a 3×2×2 mesh. The settings with the hole are below, and then the last cycles without it and with it.

```
ENCUT = 450
LREAL = Auto
NBANDS = 349
ISMEAR = 0
SIGMA = 0.03
NELECT = 662.0
METAGGA = R2SCAN
ICORELEVEL = 2
CLNT = 2
CLN = 1
CLL = 0
CLZ = 1

       N       E                     dE             d eps       ncg     rms          rms(c)
DAV:   8    -0.145940050790E+04   -0.23524E-04   -0.16916E-03  7130   0.104E-01    0.501E-02
DAV:   9    -0.145940058898E+04   -0.81084E-04   -0.41192E-04  4340   0.436E-02
   1 F= -.14594006E+04 E0= -.14594006E+04  d E =-.230757E-26
the core state eigenenergies are
  79-  1s  -3547.9265  2s   -352.4616  2p   -279.4124

       N       E                     dE             d eps       ncg     rms          rms(c)
DAV:  16    -0.148188489991E+04    0.38785E-03   -0.25517E-03  6380   0.127E-01    0.658E-01
DAV:  17    -0.148188485523E+04    0.44683E-04   -0.25076E-04  3510   0.565E-02
   1 F= -.14818849E+04 E0= -.14818849E+04  d E =-.465087E-28
```

The transitions use 1200 bands on a 3×3×2 mesh, and are amplified 500000 times. These are VASP's rows round the strongest, with the energy in eV on its own scale and ε₂ along xx, yy and zz, cut of the off-diagonal columns, which aren't used:

```
   3542.021676482668      0.069902360596      0.244826575867      0.521597054601
   3542.046128743169      0.096910167435      0.273735953946      0.540875302739
   3542.070581003670      0.114193982744      0.307574790951      0.571610552881
   3542.095033264171      0.105061666525      0.308646407444      0.705356173825
   3542.119485524673      0.076392958975      0.271567202596      1.062317413957
   3542.143937785174      0.051631616858      0.241646918379      1.462222283636
   3542.168390045675      0.044542215801      0.250359925408      1.551735869467
   3542.192842306176      0.049821037583      0.287236593339      1.370634159691
   3542.217294566678      0.054553090017      0.319365504610      1.247650023830
   3542.241746827179      0.050557723232      0.306697387367      1.239100414503
   3542.266199087680      0.039826799136      0.256227926390      1.212747715571
   3542.290651348181      0.030562194308      0.223446853682      1.150000195587
   3542.315103608682      0.028296326414      0.212899011399      1.093476532259
```

In the strongest row the mean of xx, yy and zz is 0.616, so before any further broadening σ = 3542.2 eV × (0.616/500000) × 1490 Å³/(ħc = 1973.3 eV Å) = 0.329 Mb, as 1 Å² is 100 Mb. The table's scale differs from the bands' by a constant, and on theirs that row is at 17.96 eV.

With the PAW file's arbitrary constant, the hole changes the energy by (-1481.885) − (-1459.401) = -22.484 eV, and the lowest empty level is at 5.152 eV. So on the scale with that constant, which isn't the photon's energy, the transitions begin at -17.333 eV. This site stands for K1.

A hole in Sb2's 1s shell, on a 3×2×2 mesh. The settings with the hole are below, and then the last cycles without it and with it.

```
ENCUT = 450
LREAL = Auto
NBANDS = 353
ISMEAR = 0
SIGMA = 0.03
NELECT = 670.0
METAGGA = R2SCAN
ICORELEVEL = 2
CLNT = 3
CLN = 1
CLL = 0
CLZ = 1

       N       E                     dE             d eps       ncg     rms          rms(c)
DAV:   8    -0.145672395319E+04    0.28910E-03   -0.32001E-03  9070   0.145E-01    0.436E-02
DAV:   9    -0.145672403533E+04   -0.82143E-04   -0.48958E-04  4840   0.465E-02
   1 F= -.14567240E+04 E0= -.14567240E+04  d E =-.232630E-16
the core state eigenenergies are
  85-  1s -30411.5804  2s  -4646.8810  2p  -4177.2018  3s   -915.8818  3p   -761.5703
       3d   -526.2055  4s   -149.0823  4p   -101.3364

       N       E                     dE             d eps       ncg     rms          rms(c)
DAV:  19    -0.122300334399E+04   -0.14056E-03   -0.10803E-03  8060   0.119E-01    0.158E-01
DAV:  20    -0.122300328991E+04    0.54078E-04   -0.55943E-04  5770   0.995E-02
   1 F= -.12230033E+04 E0= -.12230033E+04  d E =-.699469E-22
```

The transitions use 1200 bands on a 3×3×2 mesh, and are amplified 4e+07 times. These are VASP's rows round the strongest, with the energy in eV on its own scale and ε₂ along xx, yy and zz, cut of the off-diagonal columns, which aren't used:

```
  30307.727758721794      4.101761838329      0.065801053994      0.010156633181
  30307.752630186387      5.253894160692      0.062319268744      0.014219858023
  30307.777501650980      4.790412742818      0.086908081711      0.019268195208
  30307.802373115574      3.963944081162      0.101665058136      0.018838532614
  30307.827244580167      5.252704365886      0.112494857475      0.015622298079
  30307.852116044764      8.579219199061      0.136124754063      0.015683443317
  30307.876987509357     10.320141454845      0.149033095719      0.016774548809
  30307.901858973950      8.042975222569      0.123062540396      0.013416510994
  30307.926730438543      4.001033890334      0.077220761209      0.007523186595
  30307.951601903136      1.329181516956      0.052350067959      0.005004306333
  30307.976473367729      0.454144594302      0.066344162824      0.007753618171
  30308.001344832323      0.373163849992      0.099027515153      0.012067982496
  30308.026216296916      0.411087722625      0.117993276091      0.012892090676
```

In the strongest row the mean of xx, yy and zz is 3.5, so before any further broadening σ = 30307.9 eV × (3.5/4e+07) × 1490 Å³/(ħc = 1973.3 eV Å) = 0.2 Mb, as 1 Å² is 100 Mb. The table's scale differs from the bands' by a constant, and on theirs that row is at 9.45 eV.

With the PAW file's arbitrary constant, the hole changes the energy by (-1223.003) − (-1456.724) = 233.721 eV, and the lowest empty level is at 4.310 eV. So on the scale with that constant, which isn't the photon's energy, the transitions begin at 238.030 eV. This site stands for Sb1, Sb2.

A hole in Sb3's 1s shell, on a 3×2×2 mesh. The settings with the hole are below, and then the last cycles without it and with it.

```
ENCUT = 450
LREAL = Auto
NBANDS = 353
ISMEAR = 0
SIGMA = 0.03
NELECT = 670.0
METAGGA = R2SCAN
ICORELEVEL = 2
CLNT = 3
CLN = 1
CLL = 0
CLZ = 1

       N       E                     dE             d eps       ncg     rms          rms(c)
DAV:   8    -0.145673178518E+04    0.14704E-03   -0.28524E-03  8885   0.136E-01    0.433E-02
DAV:   9    -0.145673182487E+04   -0.39691E-04   -0.37607E-04  4340   0.418E-02
   1 F= -.14567318E+04 E0= -.14567318E+04  d E =-.142658E-13
the core state eigenenergies are
  85-  1s -30411.1297  2s  -4646.4168  2p  -4176.7383  3s   -915.4144  3p   -761.1029
       3d   -525.7379  4s   -148.6092  4p   -100.8617

       N       E                     dE             d eps       ncg     rms          rms(c)
DAV:  14    -0.122346902374E+04    0.11566E-03   -0.56250E-03  8500   0.219E-01    0.227E-01
DAV:  15    -0.122346899378E+04    0.29956E-04   -0.28362E-04  3930   0.455E-02
   1 F= -.12234690E+04 E0= -.12234690E+04  d E =-.491409E-34
```

The transitions use 1200 bands on a 3×3×2 mesh, and are amplified 4e+07 times. These are VASP's rows round the strongest, with the energy in eV on its own scale and ε₂ along xx, yy and zz, cut of the off-diagonal columns, which aren't used:

```
  30308.431634566572      0.084333387750      2.384734635963      1.712211956486
  30308.456501616245      0.122067406272      3.173652363587      2.386656595785
  30308.481368665918      0.286533232592      3.369458531560      2.546274200542
  30308.506235715591      1.067795594294      4.097113108918      2.646207434837
  30308.531102765268      3.032945577965      6.364355137123      3.370659704093
  30308.555969814941      5.668482253696      8.852390531632      4.389654590645
  30308.580836864614      7.694941658340      8.784476561905      4.377229977246
  30308.605703914291      9.402286049931      5.862424040854      2.982893946235
  30308.630570963964     11.261824594889      2.677196708053      1.394350746816
  30308.655438013637     11.478996461475      0.921165805032      0.492317614484
  30308.680305063313      8.963855436222      0.274265213793      0.150174547904
  30308.705172112986      5.184242153831      0.070537859843      0.039150612280
  30308.730039162660      2.128605500891      0.013468906881      0.007503079360
```

In the strongest row the mean of xx, yy and zz is 6.95, so before any further broadening σ = 30308.6 eV × (6.95/4e+07) × 1490 Å³/(ħc = 1973.3 eV Å) = 0.398 Mb, as 1 Å² is 100 Mb. The table's scale differs from the bands' by a constant, and on theirs that row is at 10.15 eV.

With the PAW file's arbitrary constant, the hole changes the energy by (-1223.469) − (-1456.732) = 233.263 eV, and the lowest empty level is at 4.443 eV. So on the scale with that constant, which isn't the photon's energy, the transitions begin at 237.705 eV. This site stands for Sb3.

### TlSbO3, a competing phase

Within 0.02 Å its space group is R-3, and its cell of 10 atoms has these vectors in Å, which fix x, y and z: a₁ = (-2.6648, 4.6155, 0.0000); a₂ = (2.6648, 4.6155, 0.0000); a₃ = (-2.6648, -1.5385, -7.0420). Each atom's number in VASP's tables for this cell (a supercell has its own), its site and its fractional coordinates are:

(This output is printed above, under “NMR shieldings of K2TlAgHg2Sb6O18, polymorph F1”.)

(This table is printed above, under “NMR shieldings of K2TlAgHg2Sb6O18, polymorph F1”.)

Its holes are made in a supercell of 40 atoms, in which a hole's images lie at least 9.4 Å away. The electron leaves the cell, whose charge a uniform background cancels.

With this electronic permittivity, from r²SCAN for independent particles, the images' energy is 0.558 eV.

(This output is printed above, under “Core-level photoemission of K2TlAgHg2Sb6O18, polymorph F1”.)

A hole in O1's 1s shell, on a 2×2×2 mesh. The settings with the hole are below, and then the last cycles without it and with it.

(This output is printed above, under “Core-level photoemission of K2TlAgHg2Sb6O18, polymorph F1”.)

The transitions use 496 bands on a 3×3×3 mesh, and are amplified 10000 times. These are VASP's rows round the strongest, with the energy in eV on its own scale and ε₂ along xx, yy and zz, cut of the off-diagonal columns, which aren't used:

```
    520.444973623242      1.082493813953      0.400673963440      0.008970641874
    520.465377121064      1.298119064319      0.492843555673      0.022434075546
    520.485780618887      1.627340440164      0.629959050878      0.050294966561
    520.506184116710      2.071450588651      0.806497811254      0.092430860844
    520.526587614532      2.698300970211      1.039323038697      0.138962884031
    520.546991112355      3.447372629425      1.297129323046      0.173792032896
    520.567394610178      3.991973794749      1.451743654999      0.185042355428
    520.587798108000      4.003127718979      1.392295277072      0.171429183777
    520.608201605823      3.585554291540      1.192724161340      0.139655896178
    520.628605103646      3.260766235544      1.068555880919      0.101531002314
    520.649008601468      3.347676723230      1.120101679689      0.070238517864
    520.669412099291      3.481683804928      1.187625320316      0.050578851055
    520.689815597114      3.084132087363      1.058339021856      0.037223484457
```

In the strongest row the mean of xx, yy and zz is 1.88, so before any further broadening σ = 520.6 eV × (1.88/10000) × 693 Å³/(ħc = 1973.3 eV Å) = 3.43 Mb, as 1 Å² is 100 Mb. The table's scale differs from the bands' by a constant, and on theirs that row is at 5.86 eV.

With the PAW file's arbitrary constant, the hole changes the energy by (-963.150) − (-832.677) = -130.473 eV, and the lowest empty level is at 5.340 eV. So on the scale with that constant, which isn't the photon's energy, the transitions begin at -125.133 eV. This site stands for O1.

A hole in Sb1's 1s shell, on a 2×2×2 mesh. The settings with the hole are below, and then the last cycles without it and with it.

```
ENCUT = 450
LREAL = Auto
NBANDS = 117
ISMEAR = 0
SIGMA = 0.03
NELECT = 218.0
METAGGA = R2SCAN
ICORELEVEL = 2
CLNT = 2
CLN = 1
CLL = 0
CLZ = 1

       N       E                     dE             d eps       ncg     rms          rms(c)
DAV:   6    -0.832560998577E+03    0.49283E-03   -0.50520E-03  1560   0.410E-01    0.464E-02
DAV:   7    -0.832561007403E+03   -0.88267E-05   -0.33336E-04  1168   0.702E-02
   1 F= -.83256101E+03 E0= -.83256101E+03  d E =-.120167E-13
the core state eigenenergies are
  25-  1s -30412.2552  2s  -4647.5618  2p  -4177.8821  3s   -916.5659  3p   -762.2544
       3d   -526.8895  4s   -149.7716  4p   -102.0265

       N       E                     dE             d eps       ncg     rms          rms(c)
DAV:  12    -0.598452379762E+03    0.49107E-04   -0.25351E-04  1104   0.289E-01    0.437E-02
DAV:  13    -0.598452361434E+03    0.18328E-04   -0.38549E-04  1248   0.132E-01
   1 F= -.59845236E+03 E0= -.59845236E+03  d E =-.270396E-30
```

The transitions use 512 bands on a 3×3×3 mesh, and are amplified 4e+07 times. These are VASP's rows round the strongest, with the energy in eV on its own scale and ε₂ along xx, yy and zz, cut of the off-diagonal columns, which aren't used:

```
  30307.530740417053      8.630397774803      8.630397774896      0.227012712152
  30307.555598673644     12.313674540071     12.313674540204      0.451241422878
  30307.580456930231     13.416436996052     13.416436996197      0.906899548689
  30307.605315186822     13.416791392974     13.416791393119      1.681492019824
  30307.630173443409     13.983821209328     13.983821209479      2.603990998655
  30307.655031699996     15.337540729995     15.337540730161      2.994840210205
  30307.679889956587     16.552833357480     16.552833357658      2.472287259736
  30307.704748213175     15.510914827467     15.510914827634      1.524234128997
  30307.729606469762     11.072917840988     11.072917841107      0.739888169128
  30307.754464726353      5.521759083267      5.521759083327      0.310958134252
  30307.779322982940      2.015896470089      2.015896470110      0.271101381148
  30307.804181239528      1.184075499926      1.184075499939      0.693202852855
  30307.829039496119      1.849798526873      1.849798526893      1.495439312751
```

In the strongest row the mean of xx, yy and zz is 11.9, so before any further broadening σ = 30307.7 eV × (11.9/4e+07) × 693 Å³/(ħc = 1973.3 eV Å) = 0.316 Mb, as 1 Å² is 100 Mb. The table's scale differs from the bands' by a constant, and on theirs that row is at 9.25 eV.

With the PAW file's arbitrary constant, the hole changes the energy by (-598.452) − (-832.561) = 234.109 eV, and the lowest empty level is at 4.474 eV. So on the scale with that constant, which isn't the photon's energy, the transitions begin at 238.583 eV. This site stands for Sb1.

### Ag7Hg3, a competing phase

Within 0.02 Å its space group is C2/m, and its cell of 10 atoms has these vectors in Å, which fix x, y and z: a₁ = (0.0000, 4.2093, 0.0000); a₂ = (-1.2239, 0.0000, 5.7441); a₃ = (7.5127, -2.1047, -0.0290). Each atom's number in VASP's tables for this cell (a supercell has its own), its site and its fractional coordinates are:

(This output is printed above, under “Field gradients at the nuclei of K2TlAgHg2Sb6O18, polymorph F1”.)

(This table is printed above, under “Field gradients at the nuclei of K2TlAgHg2Sb6O18, polymorph F1”.)

Its holes are made in a supercell of 40 atoms, in which a hole's images lie at least 8.8 Å away. It has no gap, so the electron stays in the cell, at the Fermi level.

A hole in Ag1's 1s shell, on a 4×4×4 mesh. The settings with the hole are below, and then the last cycles without it and with it.

```
ENCUT = 450
LREAL = Auto
NBANDS = 248
ISMEAR = 0
SIGMA = 0.1
NELECT = 461.0
METAGGA = R2SCAN
ICORELEVEL = 2
CLNT = 1
CLN = 1
CLL = 0
CLZ = 1

       N       E                     dE             d eps       ncg     rms          rms(c)
DAV:   7    -0.118694234962E+04   -0.97396E-04   -0.95579E-04 23106   0.690E-02    0.501E-02
DAV:   8    -0.118694234589E+04    0.37320E-05   -0.88724E-06  9657   0.327E-02
   1 F= -.11869423E+04 E0= -.11869088E+04  d E =-.671153E-01
the core state eigenenergies are
   1-  1s -25425.5746  2s  -3759.1007  2p  -3376.7635  3s   -691.8679  3p   -565.0364
       3d   -364.9766

       N       E                     dE             d eps       ncg     rms          rms(c)
DAV:   9    -0.117202837223E+04   -0.31779E-03   -0.12866E-03 24927   0.101E-01    0.614E-02
DAV:  10    -0.117202837812E+04   -0.58900E-05   -0.93430E-05 12129   0.587E-02
   1 F= -.11720284E+04 E0= -.11719988E+04  d E =-.590874E-01
```

The transitions use 660 bands on a 5×5×4 mesh, and are amplified 2e+07 times. These are VASP's rows round the strongest, with the energy in eV on its own scale and ε₂ along xx, yy and zz, cut of the off-diagonal columns, which aren't used:

```
  25345.651111224150      0.382977070027      0.434408684401      0.273763922291
  25345.676666373001      0.383138002032      0.455425175721      0.279906720872
  25345.702221521853      0.389186775785      0.444999503250      0.300414956013
  25345.727776670705      0.383972601827      0.426243765147      0.313942694190
  25345.753331819553      0.376340233002      0.453154420066      0.325459133800
  25345.778886968405      0.366655624379      0.503066109189      0.351151401887
  25345.804442117256      0.340689805392      0.504120275943      0.383434176940
  25345.829997266108      0.303101510712      0.444383022272      0.399899352939
  25345.855552414956      0.283254564942      0.375899586993      0.394193762706
  25345.881107563808      0.309768513377      0.344057293955      0.386250294728
  25345.906662712659      0.369169421803      0.351814308028      0.408046594378
  25345.932217861508      0.405587133024      0.360512789021      0.452104178580
  25345.957773010359      0.390559443960      0.338098901333      0.468619584111
```

In the strongest row the mean of xx, yy and zz is 0.409, so before any further broadening σ = 25345.8 eV × (0.409/2e+07) × 726 Å³/(ħc = 1973.3 eV Å) = 0.0191 Mb, as 1 Å² is 100 Mb. The table's scale differs from the bands' by a constant, and on theirs that row is at 24.08 eV.

With the PAW file's arbitrary constant, the hole changes the energy by (-1171.999) − (-1186.909) = 14.910 eV, and the lowest empty level is at 7.068 eV, with the Fermi level at 7.036. So on the scale with that constant, which isn't the photon's energy, the transitions begin at 14.942 eV. This site stands for Ag1, Ag4.

A hole in Ag2's 1s shell, on a 4×4×4 mesh. The settings with the hole are below, and then the last cycles without it and with it.

```
ENCUT = 450
LREAL = Auto
NBANDS = 248
ISMEAR = 0
SIGMA = 0.1
NELECT = 461.0
METAGGA = R2SCAN
ICORELEVEL = 2
CLNT = 1
CLN = 1
CLL = 0
CLZ = 1

       N       E                     dE             d eps       ncg     rms          rms(c)
DAV:   7    -0.118694229501E+04   -0.11571E-03   -0.11024E-03 23409   0.842E-02    0.530E-02
DAV:   8    -0.118694229486E+04    0.15534E-06   -0.18812E-05  9612   0.220E-02
   1 F= -.11869423E+04 E0= -.11869087E+04  d E =-.671080E-01
the core state eigenenergies are
   1-  1s -25425.6021  2s  -3759.1265  2p  -3376.7894  3s   -691.8934  3p   -565.0619
       3d   -365.0020

       N       E                     dE             d eps       ncg     rms          rms(c)
DAV:   9    -0.117201591993E+04   -0.33400E-03   -0.14268E-03 25170   0.110E-01    0.598E-02
DAV:  10    -0.117201592896E+04   -0.90353E-05   -0.10970E-04 12246   0.678E-02
   1 F= -.11720159E+04 E0= -.11719865E+04  d E =-.588215E-01
```

The transitions use 660 bands on a 5×5×4 mesh, and are amplified 2e+07 times. These are VASP's rows round the strongest, with the energy in eV on its own scale and ε₂ along xx, yy and zz, cut of the off-diagonal columns, which aren't used:

```
  25345.565664827242      0.276575072531      0.306515878329      0.342728276430
  25345.591220143804      0.314204179118      0.327348898132      0.348903066910
  25345.616775460363      0.358488180368      0.328337109022      0.320385225129
  25345.642330776926      0.390134298306      0.338528049869      0.294958285447
  25345.667886093484      0.409990366141      0.380596404110      0.301434733842
  25345.693441410047      0.414840483968      0.425558581655      0.327496433255
  25345.718996726609      0.397031037704      0.440237473441      0.352331430905
  25345.744552043168      0.364906251278      0.428288735653      0.367378493696
  25345.770107359731      0.337461713125      0.406387542789      0.369884684679
  25345.795662676290      0.330113775868      0.384760731250      0.363411343617
  25345.821217992852      0.336954421635      0.364001783490      0.353830377609
  25345.846773309411      0.336026588362      0.340277162858      0.348764524883
  25345.872328625974      0.326805158015      0.315015165921      0.359878682827
```

In the strongest row the mean of xx, yy and zz is 0.397, so before any further broadening σ = 25345.7 eV × (0.397/2e+07) × 726 Å³/(ħc = 1973.3 eV Å) = 0.0185 Mb, as 1 Å² is 100 Mb. The table's scale differs from the bands' by a constant, and on theirs that row is at 24.00 eV.

With the PAW file's arbitrary constant, the hole changes the energy by (-1171.987) − (-1186.909) = 14.922 eV, and the lowest empty level is at 7.080 eV, with the Fermi level at 7.031. So on the scale with that constant, which isn't the photon's energy, the transitions begin at 14.972 eV. This site stands for Ag2, Ag3.

### Ag5Hg3, a competing phase

Within 0.02 Å its space group is Cmmm, and its cell of 8 atoms has these vectors in Å, which fix x, y and z: a₁ = (0.0000, 0.0000, 4.2521); a₂ = (4.1699, -4.1760, 0.0000); a₃ = (4.1699, 4.1760, 0.0000). Each atom's number in VASP's tables for this cell (a supercell has its own), its site and its fractional coordinates are:

```
  1 Ag1   0.50000 0.00000 0.00000
  2 Ag2   0.50000 0.50000 0.00000
  3 Ag2   0.50000 0.00000 0.50000
  4 Ag3   0.00000 0.25153 0.25153
  5 Ag3   0.00000 0.74847 0.74847
  6 Hg1   0.50000 0.50000 0.50000
  7 Hg2   0.00000 0.24024 0.75976
  8 Hg2   0.00000 0.75976 0.24024
```

(This table is printed above, under “Field gradients at the nuclei of K2TlAgHg2Sb6O18, polymorph F1”.)

Its holes are made in a supercell of 32 atoms, in which a hole's images lie at least 8.5 Å away. It has no gap, so the electron stays in the cell, at the Fermi level.

A hole in Ag1's 1s shell, on a 5×4×4 mesh. The settings with the hole are below, and then the last cycles without it and with it.

```
ENCUT = 450
LREAL = Auto
NBANDS = 201
ISMEAR = 0
SIGMA = 0.1
NELECT = 373.0
METAGGA = R2SCAN
ICORELEVEL = 2
CLNT = 1
CLN = 1
CLL = 0
CLZ = 1

       N       E                     dE             d eps       ncg     rms          rms(c)
DAV:   7    -0.101585838321E+04   -0.10044E-03   -0.94386E-04 21771   0.822E-02    0.488E-02
DAV:   8    -0.101585837566E+04    0.75482E-05   -0.10137E-05  8835   0.454E-02
   1 F= -.10158584E+04 E0= -.10158355E+04  d E =-.458011E-01
the core state eigenenergies are
   1-  1s -25425.9723  2s  -3759.4956  2p  -3377.1586  3s   -692.2612  3p   -565.4297
       3d   -365.3699

       N       E                     dE             d eps       ncg     rms          rms(c)
DAV:   9    -0.100097608004E+04   -0.28815E-03   -0.17497E-03 24348   0.136E-01    0.556E-02
DAV:  10    -0.100097610662E+04   -0.26583E-04   -0.86248E-05 11907   0.524E-02
   1 F= -.10009761E+04 E0= -.10009582E+04  d E =-.357884E-01
```

The transitions use 540 bands on a 6×5×5 mesh, and are amplified 2e+07 times. These are VASP's rows round the strongest, with the energy in eV on its own scale and ε₂ along xx, yy and zz, cut of the off-diagonal columns, which aren't used:

```
  25337.798736144607      0.269962140820      0.321594767097      0.344747924565
  25337.824297119587      0.254531893421      0.320106464939      0.371990909461
  25337.849858094563      0.256854591965      0.358128745624      0.385300918134
  25337.875419069540      0.269317400839      0.417384312350      0.401370173460
  25337.900980044516      0.287426739878      0.473356467628      0.441934532404
  25337.926541019493      0.306441993381      0.499875945169      0.522967506240
  25337.952101994473      0.299704150409      0.478930359570      0.626315306415
  25337.977662969450      0.256707628416      0.425558337118      0.700836118570
  25338.003223944426      0.217604154292      0.374988285458      0.707916794423
  25338.028784919403      0.224807965813      0.336277560251      0.661485196999
  25338.054345894383      0.281266213077      0.312887781035      0.602291215650
  25338.079906869360      0.359638891934      0.330730264777      0.538247839997
  25338.105467844336      0.417224294797      0.380155167980      0.460409212084
```

In the strongest row the mean of xx, yy and zz is 0.468, so before any further broadening σ = 25338.0 eV × (0.468/2e+07) × 592 Å³/(ħc = 1973.3 eV Å) = 0.0178 Mb, as 1 Å² is 100 Mb. The table's scale differs from the bands' by a constant, and on theirs that row is at 16.23 eV.

With the PAW file's arbitrary constant, the hole changes the energy by (-1000.958) − (-1015.835) = 14.877 eV, and the lowest empty level is at 6.671 eV, with the Fermi level at 6.620. So on the scale with that constant, which isn't the photon's energy, the transitions begin at 14.928 eV. This site stands for Ag1.

A hole in Ag2's 1s shell, on a 5×4×4 mesh. The settings with the hole are below, and then the last cycles without it and with it.

```
ENCUT = 450
LREAL = Auto
NBANDS = 201
ISMEAR = 0
SIGMA = 0.1
NELECT = 373.0
METAGGA = R2SCAN
ICORELEVEL = 2
CLNT = 1
CLN = 1
CLL = 0
CLZ = 1

       N       E                     dE             d eps       ncg     rms          rms(c)
DAV:   7    -0.101585802176E+04   -0.66959E-04   -0.60549E-04 22893   0.113E-01    0.398E-02
DAV:   8    -0.101585801701E+04    0.47543E-05   -0.23647E-05  9081   0.668E-02
   1 F= -.10158580E+04 E0= -.10158351E+04  d E =-.457972E-01
the core state eigenenergies are
   1-  1s -25425.9842  2s  -3759.5039  2p  -3377.1670  3s   -692.2719  3p   -565.4403
       3d   -365.3801

       N       E                     dE             d eps       ncg     rms          rms(c)
DAV:   9    -0.100096087173E+04   -0.31650E-03   -0.18669E-03 25101   0.148E-01    0.562E-02
DAV:  10    -0.100096089511E+04   -0.23377E-04   -0.10382E-04 12069   0.649E-02
   1 F= -.10009609E+04 E0= -.10009420E+04  d E =-.377900E-01
```

The transitions use 540 bands on a 6×5×5 mesh, and are amplified 2e+07 times. These are VASP's rows round the strongest, with the energy in eV on its own scale and ε₂ along xx, yy and zz, cut of the off-diagonal columns, which aren't used:

```
  25337.986293350888      0.461100864872      0.316749238425      0.530775874695
  25338.011854668810      0.434673938287      0.294191057104      0.612731318633
  25338.037415986732      0.376888956595      0.278394183305      0.637097879066
  25338.062977304657      0.351051882030      0.300184365673      0.574462012057
  25338.088538622578      0.402109674316      0.367919765484      0.491366494714
  25338.114099940503      0.494110515074      0.442863022098      0.456331795787
  25338.139661258425      0.555074107517      0.463929199367      0.443177425512
  25338.165222576350      0.544139923886      0.409594773628      0.394713106062
  25338.190783894272      0.471516023779      0.321594274136      0.324690768447
  25338.216345212197      0.390081515100      0.259629768481      0.282067581686
  25338.241906530118      0.365137072128      0.243324902247      0.270770935870
  25338.267467848043      0.426165737605      0.248020680139      0.270596187187
  25338.293029165965      0.531043481063      0.256921761265      0.264916767373
```

In the strongest row the mean of xx, yy and zz is 0.487, so before any further broadening σ = 25338.1 eV × (0.487/2e+07) × 592 Å³/(ħc = 1973.3 eV Å) = 0.0185 Mb, as 1 Å² is 100 Mb. The table's scale differs from the bands' by a constant, and on theirs that row is at 16.42 eV.

With the PAW file's arbitrary constant, the hole changes the energy by (-1000.942) − (-1015.835) = 14.893 eV, and the lowest empty level is at 6.667 eV, with the Fermi level at 6.619. So on the scale with that constant, which isn't the photon's energy, the transitions begin at 14.940 eV. This site stands for Ag2, Ag3.

### The spectra

Each is the mean over directions and sites, broadened by a Gaussian of 0.7 eV and a Lorentzian of 0.4 eV. Energies are counted from where the reference's curve first reaches half its greatest height. Two crystals' maxima need not be the same features. So the reference's whole curve is moved, in steps of 0.01 eV up to 4 either way, and scaled, until it fits the other best by least squares, leaving out the last 4 eV. The misfit is the root mean square of what is left, as a share of the curve's own, and the shift is given only where that is under 15%. Transitions are kept up to 20 eV above the lowest empty level, or until bands run out, so an edge with weak low states ends soon after its main peak. A charged cell's images would raise a tightly bound final state by their energy and lower a free one by as much, so they aren't corrected for. The error bar is the largest of the difference between two crystals' image energies, the fit's own uncertainty, taken as half the range of shifts whose misfit is within a tenth of the best, and the spectra's step of 0.05 eV. Hg's edge in K2TlAgHg2Sb6O18 wasn't calculated. Tl's edge in K2TlAgHg2Sb6O18 wasn't calculated. Sb's curve in F1-26 rests only on Sb1 and Sb4 (of 12 sites). No edge came from Sb12, which may differ. In F1-1 these sites' edges stand in for their element's other sites: O1, O19, O24 and O28 (of 36 sites); K4 (of 4 sites); Sb3 and Sb8 (of 12 sites). In F1-26 these sites' edges stand in for their element's other sites: O1, O8, O28 and O31 (of 36 sites); K3 and K4 (of 4 sites).

#### O

The curves' zero, the half height of Hg2Sb2O7's, lies at -125.20 eV on the scale with the file's constant. The cross-sections are in Mb per atom.

| Energy (eV) | K2TlAgHg2Sb6O18 (F1) | Hg2Sb2O7 | KSbO3 | KSb5O13 | TlSbO3 |
| --- | --- | --- | --- | --- | --- |
| -5.95 | 0 | 0 | 0 | 0 | 0 |
| -5.70 | 0 | 0 | 0 | 0 | 0 |
| -5.45 | 0.00134 | 0.00157 | 0.00168 | 0.00153 | 0 |
| -5.20 | 0.00196 | 0.00228 | 0.00282 | 0.00203 | 0.00209 |
| -4.95 | 0.00267 | 0.00312 | 0.00356 | 0.00266 | 0.00284 |
| -4.70 | 0.00344 | 0.00392 | 0.00428 | 0.00353 | 0.00349 |
| -4.45 | 0.00428 | 0.0048 | 0.0049 | 0.00436 | 0.00426 |
| -4.20 | 0.00517 | 0.00589 | 0.00564 | 0.00523 | 0.00517 |
| -3.95 | 0.00611 | 0.00703 | 0.00655 | 0.00624 | 0.00612 |
| -3.70 | 0.00714 | 0.00829 | 0.00762 | 0.00726 | 0.00722 |
| -3.45 | 0.00834 | 0.00971 | 0.00879 | 0.00844 | 0.00844 |
| -3.20 | 0.00976 | 0.0115 | 0.0102 | 0.00985 | 0.00986 |
| -2.95 | 0.0115 | 0.0136 | 0.0118 | 0.0116 | 0.0114 |
| -2.70 | 0.0136 | 0.0166 | 0.0139 | 0.014 | 0.0134 |
| -2.45 | 0.0164 | 0.0205 | 0.0169 | 0.0172 | 0.0157 |
| -2.20 | 0.0202 | 0.0261 | 0.0207 | 0.0221 | 0.0187 |
| -1.95 | 0.0259 | 0.0347 | 0.0262 | 0.0306 | 0.0225 |
| -1.70 | 0.0356 | 0.0484 | 0.035 | 0.0467 | 0.0279 |
| -1.45 | 0.0541 | 0.0691 | 0.0504 | 0.0769 | 0.0356 |
| -1.20 | 0.09 | 0.0999 | 0.0806 | 0.126 | 0.0476 |
| -0.95 | 0.151 | 0.148 | 0.139 | 0.188 | 0.0683 |
| -0.70 | 0.236 | 0.223 | 0.236 | 0.255 | 0.11 |
| -0.45 | 0.333 | 0.331 | 0.365 | 0.335 | 0.203 |
| -0.20 | 0.436 | 0.473 | 0.521 | 0.434 | 0.385 |
| +0.05 | 0.545 | 0.642 | 0.733 | 0.534 | 0.653 |
| +0.30 | 0.662 | 0.809 | 0.985 | 0.619 | 0.929 |
| +0.55 | 0.777 | 0.926 | 1.12 | 0.697 | 1.1 |
| +0.80 | 0.853 | 0.967 | 1.02 | 0.772 | 1.08 |
| +1.05 | 0.867 | 0.947 | 0.78 | 0.819 | 0.944 |
| +1.30 | 0.828 | 0.906 | 0.571 | 0.799 | 0.841 |
| +1.55 | 0.756 | 0.858 | 0.468 | 0.717 | 0.799 |
| +1.80 | 0.667 | 0.785 | 0.43 | 0.607 | 0.768 |
| +2.05 | 0.581 | 0.675 | 0.394 | 0.491 | 0.72 |
| +2.30 | 0.513 | 0.55 | 0.334 | 0.385 | 0.653 |
| +2.55 | 0.46 | 0.434 | 0.273 | 0.31 | 0.578 |
| +2.80 | 0.413 | 0.335 | 0.245 | 0.265 | 0.508 |
| +3.05 | 0.369 | 0.262 | 0.265 | 0.239 | 0.447 |
| +3.30 | 0.341 | 0.221 | 0.311 | 0.227 | 0.391 |
| +3.55 | 0.349 | 0.219 | 0.346 | 0.233 | 0.357 |
| +3.80 | 0.41 | 0.263 | 0.381 | 0.275 | 0.381 |
| +4.05 | 0.523 | 0.357 | 0.462 | 0.381 | 0.477 |
| +4.30 | 0.64 | 0.48 | 0.618 | 0.55 | 0.62 |
| +4.55 | 0.704 | 0.601 | 0.859 | 0.74 | 0.763 |
| +4.80 | 0.722 | 0.704 | 1.16 | 0.899 | 0.874 |
| +5.05 | 0.742 | 0.779 | 1.43 | 1.01 | 0.954 |
| +5.30 | 0.788 | 0.838 | 1.53 | 1.09 | 1.01 |
| +5.55 | 0.853 | 0.904 | 1.46 | 1.14 | 1.05 |
| +5.80 | 0.917 | 0.97 | 1.32 | 1.23 | 1.08 |
| +6.05 | 0.971 | 1.01 | 1.19 | 1.32 | 1.11 |
| +6.30 | 1.01 | 1.03 | 1.06 | 1.33 | 1.13 |
| +6.55 | 1.02 | 1.07 | 0.964 | 1.25 | 1.09 |
| +6.80 | 1.01 | 1.14 | 0.911 | 1.11 | 0.988 |
| +7.05 | 0.992 | 1.16 | 0.915 | 0.992 | 0.862 |
| +7.30 | 0.965 | 1.11 | 0.952 | 0.906 | 0.751 |
| +7.55 | 0.938 | 1.03 | 0.983 | 0.863 | 0.684 |
| +7.80 | 0.916 | 0.976 | 0.983 | 0.843 | 0.657 |
| +8.05 | 0.888 | 0.926 | 0.925 | 0.814 | 0.64 |
| +8.30 | 0.831 | 0.855 | 0.816 | 0.779 | 0.616 |
| +8.55 | 0.751 | 0.755 | 0.708 | 0.764 | 0.597 |
| +8.80 | 0.682 | 0.651 | 0.639 | 0.774 | 0.594 |
| +9.05 | 0.643 | 0.574 | 0.6 | 0.784 | 0.584 |
| +9.30 | 0.628 | 0.529 | 0.557 | 0.767 | 0.545 |
| +9.55 | 0.617 | 0.493 | 0.493 | 0.722 | 0.488 |
| +9.80 | 0.597 | 0.461 | 0.424 | 0.666 | 0.438 |
| +10.05 | 0.577 | 0.44 | 0.37 | 0.612 | 0.408 |
| +10.30 | 0.565 | 0.429 | 0.334 | 0.551 | 0.394 |
| +10.55 | 0.563 | 0.424 | 0.308 | 0.485 | 0.384 |
| +10.80 | 0.553 | 0.427 | 0.283 | 0.427 | 0.363 |
| +11.05 | 0.522 | 0.424 | 0.263 | 0.383 | 0.334 |
| +11.30 | 0.475 | 0.404 | 0.253 | 0.348 | 0.312 |
| +11.55 | 0.427 | 0.366 | 0.249 | 0.323 | 0.303 |
| +11.80 | 0.388 | 0.326 | 0.243 | 0.31 | 0.301 |
| +12.05 | 0.356 | 0.298 | 0.23 | 0.302 | 0.298 |
| +12.30 | 0.328 | 0.277 | 0.213 | 0.296 | 0.289 |
| +12.55 | 0.3 | 0.244 | 0.197 | 0.286 | 0.282 |
| +12.80 | 0.27 | 0.195 | 0.185 | 0.272 | 0.283 |
| +13.05 | 0.242 | 0.147 | 0.177 | 0.257 | 0.293 |
| +13.30 | 0.224 | 0.121 | 0.174 | 0.244 | 0.309 |
| +13.55 | 0.216 | 0.121 | 0.174 | 0.234 | 0.332 |
| +13.80 | 0.216 | 0.134 | 0.176 | 0.226 | 0.359 |
| +14.05 | 0.224 | 0.152 | 0.181 | 0.222 | 0.378 |
| +14.30 | 0.241 | 0.174 | 0.195 | 0.223 | 0.379 |
| +14.55 | 0.261 | 0.201 | 0.219 | 0.23 | 0.361 |
| +14.80 | 0.281 | 0.231 | 0.247 | 0.242 | 0.335 |
| +15.05 | 0.294 | 0.256 | 0.277 | 0.254 | 0.318 |
| +15.30 | 0.301 | 0.269 | 0.317 | 0.266 | 0.312 |
| +15.55 | 0.303 | 0.268 | 0.362 | 0.28 | 0.304 |
| +15.80 | 0.306 | 0.263 | 0.397 | 0.301 | 0.288 |
| +16.05 | 0.313 |  | 0.419 | 0.328 | 0.278 |
| +16.30 | 0.328 |  | 0.446 | 0.358 | 0.293 |
| +16.55 | 0.355 |  | 0.505 | 0.392 | 0.342 |
| +16.80 | 0.395 |  | 0.6 | 0.437 | 0.412 |
| +17.05 | 0.45 |  | 0.689 | 0.499 | 0.473 |
| +17.30 | 0.518 |  | 0.718 | 0.561 | 0.509 |
| +17.55 | 0.589 |  | 0.677 |  | 0.533 |
| +17.80 |  |  | 0.601 |  | 0.561 |
| +18.05 |  |  |  |  | 0.582 |
| +18.30 |  |  |  |  | 0.57 |
| +18.55 |  |  |  |  | 0.521 |
| +18.80 |  |  |  |  | 0.453 |

#### K

The curves' zero, the half height of KSbO3's, lies at -8.66 eV on the scale with the file's constant. The cross-sections are in Mb per atom.

| Energy (eV) | K2TlAgHg2Sb6O18 (F1) | KSbO3 | KSb5O13 |
| --- | --- | --- | --- |
| -11.65 | 0 | 0 | 0 |
| -11.40 | 0 | 0 | 0 |
| -11.15 | 0 | 0 | 0 |
| -10.90 | 0 | 0 | 0 |
| -10.65 | 0 | 0 | 0 |
| -10.40 | 0 | 0 | 0 |
| -10.15 | 0 | 0 | 0 |
| -9.90 | 0 | 0 | 0 |
| -9.65 | 0.000181 | 0 | 0 |
| -9.40 | 0.000219 | 0.00016 | 0 |
| -9.15 | 0.000262 | 0.000207 | 0 |
| -8.90 | 0.000324 | 0.000243 | 0.000195 |
| -8.65 | 0.000393 | 0.000282 | 0.000332 |
| -8.40 | 0.000472 | 0.000329 | 0.000546 |
| -8.15 | 0.000565 | 0.000389 | 0.000852 |
| -7.90 | 0.000687 | 0.000481 | 0.00123 |
| -7.65 | 0.000873 | 0.00061 | 0.00156 |
| -7.40 | 0.00118 | 0.000802 | 0.00182 |
| -7.15 | 0.00171 | 0.00109 | 0.00204 |
| -6.90 | 0.00252 | 0.00158 | 0.00224 |
| -6.65 | 0.00362 | 0.00243 | 0.00242 |
| -6.40 | 0.00497 | 0.00405 | 0.00268 |
| -6.15 | 0.00661 | 0.00687 | 0.0031 |
| -5.90 | 0.00885 | 0.0107 | 0.00352 |
| -5.65 | 0.0122 | 0.0144 | 0.0037 |
| -5.40 | 0.0169 | 0.0165 | 0.00382 |
| -5.15 | 0.0228 | 0.0167 | 0.00434 |
| -4.90 | 0.0295 | 0.0156 | 0.00566 |
| -4.65 | 0.0352 | 0.015 | 0.00774 |
| -4.40 | 0.0371 | 0.0165 | 0.00958 |
| -4.15 | 0.0361 | 0.0206 | 0.01 |
| -3.90 | 0.0353 | 0.0274 | 0.00994 |
| -3.65 | 0.0358 | 0.0342 | 0.0123 |
| -3.40 | 0.0379 | 0.0356 | 0.0196 |
| -3.15 | 0.0407 | 0.0297 | 0.0304 |
| -2.90 | 0.0415 | 0.0223 | 0.0387 |
| -2.65 | 0.0384 | 0.0197 | 0.042 |
| -2.40 | 0.0337 | 0.0233 | 0.0449 |
| -2.15 | 0.0314 | 0.0319 | 0.0516 |
| -1.90 | 0.0336 | 0.0421 | 0.0601 |
| -1.65 | 0.04 | 0.0512 | 0.0671 |
| -1.40 | 0.0469 | 0.0577 | 0.0704 |
| -1.15 | 0.0499 | 0.0592 | 0.0695 |
| -0.90 | 0.048 | 0.0554 | 0.068 |
| -0.65 | 0.0438 | 0.052 | 0.0714 |
| -0.40 | 0.0402 | 0.0537 | 0.0783 |
| -0.15 | 0.0384 | 0.0593 | 0.0805 |
| +0.10 | 0.0388 | 0.0641 | 0.0733 |
| +0.35 | 0.042 | 0.0647 | 0.0628 |
| +0.60 | 0.0478 | 0.0623 | 0.0569 |
| +0.85 | 0.0545 | 0.061 | 0.0572 |
| +1.10 | 0.0592 | 0.0638 | 0.0589 |
| +1.35 | 0.0607 | 0.07 | 0.0575 |
| +1.60 | 0.0614 | 0.0761 | 0.0545 |
| +1.85 | 0.0639 | 0.0811 | 0.054 |
| +2.10 | 0.0673 | 0.0879 | 0.0573 |
| +2.35 | 0.0697 | 0.0986 | 0.0632 |
| +2.60 | 0.0702 | 0.111 | 0.0694 |
| +2.85 | 0.0702 | 0.12 | 0.0758 |
| +3.10 | 0.0712 | 0.124 | 0.0838 |
| +3.35 | 0.0736 | 0.124 | 0.0942 |
| +3.60 | 0.0762 | 0.119 | 0.11 |
| +3.85 | 0.0788 | 0.111 | 0.131 |
| +4.10 | 0.0824 | 0.106 | 0.15 |
| +4.35 | 0.0884 | 0.107 | 0.15 |
| +4.60 | 0.0968 | 0.108 | 0.13 |
| +4.85 | 0.106 | 0.103 | 0.105 |
| +5.10 | 0.119 | 0.0936 | 0.0864 |
| +5.35 | 0.135 | 0.0843 | 0.0782 |
| +5.60 | 0.154 | 0.0772 | 0.0802 |
| +5.85 | 0.165 | 0.0718 | 0.0886 |
| +6.10 | 0.161 | 0.0677 | 0.0981 |
| +6.35 | 0.146 | 0.0643 | 0.103 |
| +6.60 | 0.125 | 0.061 | 0.1 |
| +6.85 | 0.105 | 0.0572 | 0.0921 |
| +7.10 | 0.0899 | 0.0534 | 0.0817 |
| +7.35 | 0.0797 | 0.0509 | 0.0722 |
| +7.60 | 0.0738 | 0.05 | 0.0659 |
| +7.85 | 0.0703 | 0.0511 | 0.0623 |
| +8.10 | 0.0673 | 0.0533 | 0.0606 |
| +8.35 | 0.0637 | 0.0558 | 0.0608 |
| +8.60 | 0.0603 | 0.0587 | 0.0623 |
| +8.85 | 0.0582 | 0.0618 | 0.0632 |
| +9.10 | 0.0578 | 0.0637 | 0.0625 |
| +9.35 | 0.0583 | 0.0633 | 0.0608 |
| +9.60 | 0.0589 | 0.0602 | 0.0594 |
| +9.85 | 0.0589 | 0.0562 | 0.0596 |
| +10.10 | 0.0581 | 0.054 | 0.061 |
| +10.35 | 0.0567 | 0.0545 |  |
| +10.60 | 0.0552 | 0.0562 |  |
| +10.85 | 0.0538 | 0.0566 |  |
| +11.10 | 0.0524 | 0.055 |  |
| +11.35 | 0.0511 | 0.0526 |  |
| +11.60 | 0.0502 |  |  |

#### Ag

The curves' zero, the half height of Ag7Hg3's, lies at 20.54 eV on the scale with the file's constant. The cross-sections are in Mb per atom.

| Energy (eV) | K2TlAgHg2Sb6O18 (F1) | Ag7Hg3 | Ag5Hg3 |
| --- | --- | --- | --- |
| -9.10 | 0.000025 | 0.0000378 | 0.0000366 |
| -8.85 | 0.0000309 | 0.0000448 | 0.000044 |
| -8.60 | 0.0000379 | 0.0000531 | 0.0000527 |
| -8.35 | 0.0000468 | 0.000063 | 0.0000627 |
| -8.10 | 0.0000582 | 0.0000755 | 0.0000751 |
| -7.85 | 0.0000719 | 0.0000914 | 0.0000904 |
| -7.60 | 0.0000898 | 0.000112 | 0.00011 |
| -7.35 | 0.000113 | 0.000138 | 0.000136 |
| -7.10 | 0.000143 | 0.000176 | 0.000173 |
| -6.85 | 0.00019 | 0.000233 | 0.000229 |
| -6.60 | 0.000277 | 0.000333 | 0.000327 |
| -6.35 | 0.000442 | 0.000539 | 0.000527 |
| -6.10 | 0.000712 | 0.000974 | 0.00094 |
| -5.85 | 0.00105 | 0.00174 | 0.00165 |
| -5.60 | 0.00134 | 0.00269 | 0.00255 |
| -5.35 | 0.00155 | 0.00352 | 0.00341 |
| -5.10 | 0.0018 | 0.00403 | 0.004 |
| -4.85 | 0.0023 | 0.00429 | 0.00433 |
| -4.60 | 0.00316 | 0.00443 | 0.00449 |
| -4.35 | 0.00406 | 0.00451 | 0.00451 |
| -4.10 | 0.00455 | 0.00454 | 0.00441 |
| -3.85 | 0.00458 | 0.00449 | 0.00431 |
| -3.60 | 0.00461 | 0.00443 | 0.00434 |
| -3.35 | 0.00498 | 0.00443 | 0.00454 |
| -3.10 | 0.00567 | 0.00448 | 0.00484 |
| -2.85 | 0.00652 | 0.00458 | 0.00506 |
| -2.60 | 0.00747 | 0.00478 | 0.00515 |
| -2.35 | 0.00845 | 0.00508 | 0.00521 |
| -2.10 | 0.00933 | 0.00538 | 0.00533 |
| -1.85 | 0.00996 | 0.00559 | 0.00549 |
| -1.60 | 0.0101 | 0.00571 | 0.0057 |
| -1.35 | 0.00977 | 0.0058 | 0.00592 |
| -1.10 | 0.00938 | 0.00586 | 0.00605 |
| -0.85 | 0.00946 | 0.00587 | 0.00608 |
| -0.60 | 0.00977 | 0.00594 | 0.00618 |
| -0.35 | 0.00984 | 0.00616 | 0.0065 |
| -0.10 | 0.00965 | 0.00656 | 0.00705 |
| +0.15 | 0.00938 | 0.00702 | 0.00763 |
| +0.40 | 0.00928 | 0.00744 | 0.00799 |
| +0.65 | 0.00956 | 0.00774 | 0.00806 |
| +0.90 | 0.0103 | 0.00801 | 0.00809 |
| +1.15 | 0.0113 | 0.0083 | 0.00837 |
| +1.40 | 0.0127 | 0.00854 | 0.00888 |
| +1.65 | 0.0147 | 0.00868 | 0.00944 |
| +1.90 | 0.017 | 0.009 | 0.00982 |
| +2.15 | 0.0187 | 0.00965 | 0.0101 |
| +2.40 | 0.019 | 0.0104 | 0.0105 |
| +2.65 | 0.018 | 0.011 | 0.011 |
| +2.90 | 0.0168 | 0.0112 | 0.0114 |
| +3.15 | 0.0167 | 0.0114 | 0.0119 |
| +3.40 | 0.0178 | 0.0118 | 0.0125 |
| +3.65 | 0.0196 | 0.0124 | 0.0131 |
| +3.90 | 0.0214 | 0.0129 | 0.0135 |
| +4.15 | 0.0224 | 0.0132 | 0.0137 |
| +4.40 | 0.0223 | 0.0134 | 0.0136 |
| +4.65 | 0.0211 | 0.0135 | 0.0133 |
| +4.90 | 0.019 | 0.0133 | 0.0129 |
| +5.15 | 0.0163 | 0.0128 | 0.0122 |
| +5.40 | 0.0137 | 0.0122 | 0.0117 |
| +5.65 | 0.0114 | 0.0117 | 0.0113 |
| +5.90 | 0.0097 | 0.0113 | 0.011 |
| +6.15 | 0.00877 | 0.0111 | 0.0107 |
| +6.40 | 0.00849 | 0.0109 | 0.0104 |
| +6.65 | 0.00856 | 0.0106 | 0.0103 |
| +6.90 | 0.00854 | 0.0102 | 0.0103 |
| +7.15 | 0.00811 | 0.00984 | 0.00989 |
| +7.40 | 0.00727 | 0.00964 | 0.00938 |
| +7.65 | 0.00631 | 0.00954 | 0.00896 |
| +7.90 | 0.00554 | 0.00938 | 0.0086 |
| +8.15 | 0.00507 | 0.009 | 0.0083 |
| +8.40 | 0.00488 | 0.00845 | 0.00816 |
| +8.65 | 0.00491 | 0.00791 | 0.00806 |
| +8.90 | 0.00506 | 0.00754 | 0.00788 |
| +9.15 | 0.00519 | 0.00738 | 0.00776 |
| +9.40 | 0.00524 | 0.00741 | 0.00802 |
| +9.65 | 0.00522 | 0.00756 | 0.00875 |
| +9.90 | 0.0052 | 0.00791 | 0.0097 |
| +10.15 | 0.00526 | 0.00859 | 0.0107 |
| +10.40 | 0.00546 | 0.00964 | 0.0116 |
| +10.65 | 0.00579 | 0.0109 | 0.0124 |
| +10.90 | 0.00622 | 0.0121 | 0.0128 |
| +11.15 | 0.00668 | 0.0131 | 0.0128 |
| +11.40 | 0.00703 | 0.0135 | 0.0123 |
| +11.65 | 0.00716 | 0.013 | 0.0117 |
| +11.90 | 0.00712 | 0.0121 | 0.0111 |
| +12.15 | 0.00704 | 0.0113 | 0.0104 |
| +12.40 | 0.00694 | 0.0107 | 0.00958 |
| +12.65 | 0.00673 | 0.0101 | 0.00885 |
| +12.90 |  | 0.0093 | 0.00823 |
| +13.15 |  | 0.00859 | 0.00763 |

#### Sb

The curves' zero, the half height of Hg2Sb2O7's, lies at 242.43 eV on the scale with the file's constant. The cross-sections are in Mb per atom.

| Energy (eV) | K2TlAgHg2Sb6O18 (F1) | Hg2Sb2O7 | KSbO3 | KSb5O13 | TlSbO3 |
| --- | --- | --- | --- | --- | --- |
| -8.35 | 0 | 0 | 0 | 0 | 0 |
| -8.10 | 0 | 0 | 0 | 0 | 0 |
| -7.85 | 0 | 0 | 0 | 0 | 0 |
| -7.60 | 0 | 0 | 0 | 0 | 0 |
| -7.35 | 0 | 0 | 0 | 0 | 0 |
| -7.10 | 0 | 0 | 0 | 0 | 0 |
| -6.85 | 0 | 0 | 0 | 0 | 0 |
| -6.60 | 0 | 0 | 0 | 0.0000655 | 0 |
| -6.35 | 0.000071 | 0.0000592 | 0 | 0.0000876 | 0 |
| -6.10 | 0.0000916 | 0.000076 | 0 | 0.000111 | 0 |
| -5.85 | 0.000118 | 0.000093 | 0 | 0.000155 | 0.0000927 |
| -5.60 | 0.000151 | 0.000112 | 0.000116 | 0.000203 | 0.000126 |
| -5.35 | 0.000193 | 0.000181 | 0.000201 | 0.000271 | 0.000163 |
| -5.10 | 0.000242 | 0.000233 | 0.000305 | 0.000358 | 0.000225 |
| -4.85 | 0.000303 | 0.000283 | 0.000407 | 0.000488 | 0.000329 |
| -4.60 | 0.000397 | 0.000339 | 0.000525 | 0.000617 | 0.000409 |
| -4.35 | 0.00055 | 0.000445 | 0.00067 | 0.000743 | 0.000481 |
| -4.10 | 0.000715 | 0.000565 | 0.000794 | 0.000872 | 0.000563 |
| -3.85 | 0.000907 | 0.000715 | 0.000874 | 0.00105 | 0.000655 |
| -3.60 | 0.00118 | 0.000905 | 0.000956 | 0.00138 | 0.000769 |
| -3.35 | 0.00155 | 0.00113 | 0.00114 | 0.00194 | 0.000931 |
| -3.10 | 0.00201 | 0.0014 | 0.0015 | 0.00274 | 0.00118 |
| -2.85 | 0.00261 | 0.00177 | 0.00212 | 0.0038 | 0.00162 |
| -2.60 | 0.00341 | 0.00238 | 0.00305 | 0.00522 | 0.00233 |
| -2.35 | 0.00451 | 0.00333 | 0.00436 | 0.00713 | 0.00329 |
| -2.10 | 0.00598 | 0.00468 | 0.00618 | 0.00923 | 0.00442 |
| -1.85 | 0.00796 | 0.0064 | 0.00877 | 0.011 | 0.00585 |
| -1.60 | 0.0106 | 0.00872 | 0.012 | 0.0125 | 0.0079 |
| -1.35 | 0.0139 | 0.012 | 0.0147 | 0.0145 | 0.0109 |
| -1.10 | 0.0176 | 0.0159 | 0.016 | 0.0179 | 0.0147 |
| -0.85 | 0.0211 | 0.0196 | 0.0163 | 0.0229 | 0.0195 |
| -0.60 | 0.0242 | 0.0218 | 0.0177 | 0.029 | 0.0254 |
| -0.35 | 0.0271 | 0.023 | 0.0222 | 0.0361 | 0.0327 |
| -0.10 | 0.0304 | 0.026 | 0.0337 | 0.0445 | 0.0404 |
| +0.15 | 0.0342 | 0.0341 | 0.0547 | 0.0525 | 0.0486 |
| +0.40 | 0.0379 | 0.0453 | 0.0787 | 0.0577 | 0.0598 |
| +0.65 | 0.0417 | 0.0499 | 0.09 | 0.0594 | 0.0738 |
| +0.90 | 0.0479 | 0.0461 | 0.0814 | 0.056 | 0.0807 |
| +1.15 | 0.0572 | 0.0457 | 0.0617 | 0.048 | 0.0714 |
| +1.40 | 0.0639 | 0.053 | 0.0424 | 0.0411 | 0.053 |
| +1.65 | 0.0598 | 0.0561 | 0.0276 | 0.0385 | 0.037 |
| +1.90 | 0.0471 | 0.0478 | 0.0188 | 0.0356 | 0.0271 |
| +2.15 | 0.0352 | 0.0359 | 0.0156 | 0.0295 | 0.0226 |
| +2.40 | 0.0288 | 0.0292 | 0.0157 | 0.0231 | 0.0213 |
| +2.65 | 0.0262 | 0.0274 | 0.017 | 0.0193 | 0.0209 |
| +2.90 | 0.025 | 0.0274 | 0.0184 | 0.0175 | 0.0199 |
| +3.15 | 0.0243 | 0.0288 | 0.0197 | 0.017 | 0.0182 |
| +3.40 | 0.0238 | 0.0309 | 0.0207 | 0.0172 | 0.0171 |
| +3.65 | 0.0229 | 0.0311 | 0.021 | 0.0173 | 0.0169 |
| +3.90 | 0.0212 | 0.028 | 0.0205 | 0.0167 | 0.0164 |
| +4.15 | 0.0193 | 0.023 | 0.0194 | 0.0152 | 0.0149 |
| +4.40 | 0.0176 | 0.0192 | 0.0175 | 0.0134 | 0.0132 |
| +4.65 | 0.0161 | 0.0176 | 0.0157 | 0.0118 | 0.0119 |
| +4.90 | 0.0148 | 0.0168 | 0.0142 | 0.011 | 0.0108 |
| +5.15 | 0.0134 | 0.0154 | 0.0128 | 0.0108 | 0.00937 |
| +5.40 | 0.0118 | 0.0134 | 0.0115 | 0.0111 | 0.00813 |
| +5.65 | 0.0103 | 0.0112 | 0.0102 | 0.0113 | 0.00763 |
| +5.90 | 0.00924 | 0.00927 | 0.00914 | 0.0109 | 0.00786 |
| +6.15 | 0.00849 | 0.00774 | 0.00853 | 0.0101 | 0.00821 |
| +6.40 | 0.00784 | 0.00655 | 0.00841 | 0.00938 | 0.00814 |
| +6.65 | 0.00723 | 0.00549 | 0.00852 | 0.00897 | 0.00765 |
| +6.90 | 0.00665 | 0.00475 | 0.00856 | 0.00864 | 0.00706 |
| +7.15 | 0.0061 | 0.00431 | 0.00829 | 0.00822 | 0.00668 |
| +7.40 | 0.00564 | 0.00401 | 0.00759 | 0.00776 | 0.00657 |
| +7.65 | 0.00536 | 0.00378 | 0.00667 | 0.00728 | 0.00662 |
| +7.90 | 0.00524 | 0.00371 | 0.00588 | 0.00676 | 0.00687 |
| +8.15 | 0.00508 | 0.00368 | 0.00553 | 0.00636 | 0.0072 |
| +8.40 | 0.0048 | 0.00372 | 0.00564 | 0.00623 | 0.00738 |
| +8.65 | 0.00449 | 0.00405 | 0.00598 | 0.00643 | 0.00741 |
| +8.90 | 0.00427 | 0.00464 | 0.00629 | 0.00691 | 0.00738 |
| +9.15 | 0.00419 | 0.00515 | 0.00642 | 0.00748 | 0.00729 |
| +9.40 | 0.0042 | 0.00523 | 0.00639 | 0.00776 | 0.00719 |
| +9.65 | 0.00421 | 0.00485 | 0.00632 | 0.00754 | 0.00723 |
| +9.90 | 0.00426 | 0.00432 | 0.00633 | 0.00704 | 0.00742 |
| +10.15 | 0.00451 | 0.00413 | 0.00639 | 0.00653 | 0.00757 |
| +10.40 | 0.00504 | 0.00458 | 0.00643 | 0.00615 | 0.00757 |
| +10.65 | 0.00582 | 0.00542 | 0.00638 | 0.00595 | 0.00752 |
| +10.90 | 0.00672 | 0.00608 | 0.00615 | 0.00595 | 0.00756 |
| +11.15 | 0.00754 | 0.00639 | 0.00578 | 0.00604 | 0.0077 |
| +11.40 | 0.00819 | 0.00682 | 0.00542 | 0.00614 | 0.00779 |
| +11.65 | 0.00874 | 0.00784 | 0.00521 | 0.00619 | 0.00775 |
| +11.90 | 0.00929 | 0.00947 | 0.00506 | 0.0062 | 0.00783 |
| +12.15 | 0.00991 | 0.0113 | 0.00494 | 0.00618 | 0.00797 |
| +12.40 | 0.0106 | 0.0126 | 0.00488 | 0.00619 | 0.00768 |
| +12.65 | 0.0112 | 0.0133 | 0.00479 | 0.00631 | 0.00678 |
| +12.90 | 0.0115 | 0.0135 | 0.00457 | 0.00651 | 0.00573 |
| +13.15 | 0.0115 | 0.0132 | 0.00429 | 0.00673 | 0.00507 |
| +13.40 | 0.0111 | 0.0118 | 0.00421 | 0.00693 | 0.00483 |
| +13.65 | 0.0104 |  | 0.00457 | 0.00712 | 0.00477 |
| +13.90 | 0.0097 |  | 0.00535 | 0.00731 | 0.00467 |
| +14.15 | 0.00911 |  | 0.00622 | 0.00753 | 0.00453 |
| +14.40 | 0.00872 |  | 0.00685 |  | 0.00451 |
| +14.65 |  |  |  |  | 0.0047 |
| +14.90 |  |  |  |  | 0.00509 |

| Element | Phase | Fitted shift (eV) | The fit's uncertainty (eV) | Difference of image energies (eV) |
| --- | --- | --- | --- | --- |
| O | K2TlAgHg2Sb6O18 (F1) | -0.01 | 0.16 | 0.03 |
| Ag | Ag5Hg3 | -0.17 | 0.10 | none |
| Sb | K2TlAgHg2Sb6O18 (F1) | -0.08 | 0.12 | 0.03 |

| Element | Phase | Reference | Up to five most prominent maxima, in eV (height in Mb) | Misfit to the reference (%) | Shift that aligns them (eV) |
| --- | --- | --- | --- | --- | --- |
| O | K2TlAgHg2Sb6O18 (F1) | Hg2Sb2O7 | +1.0 (0.869), +6.5 (1.02) | 13.6 | -0.01 ± 0.16 |
| O | Hg2Sb2O7 | Hg2Sb2O7 | +0.8 (0.967), +7.0 (1.16) | the reference |  |
| O | KSbO3 | Hg2Sb2O7 | +0.5 (1.12), +5.3 (1.53), +7.7 (0.989), +17.2 (0.719) | 24.3 | shapes differ |
| O | KSb5O13 | Hg2Sb2O7 | +1.1 (0.821), +6.2 (1.34) | 20.0 | shapes differ |
| O | TlSbO3 | Hg2Sb2O7 | +0.7 (1.11), +6.2 (1.13), +14.2 (0.381), +18.1 (0.583) | 19.8 | shapes differ |
| K | K2TlAgHg2Sb6O18 (F1) | KSbO3 | -2.9 (0.0416), -1.1 (0.0499), +5.9 (0.166) | 22.8 | shapes differ |
| K | KSbO3 | KSbO3 | -3.5 (0.036), -1.2 (0.0594), +0.2 (0.065), +3.2 (0.125), +9.2 (0.0639) | the reference |  |
| K | KSb5O13 | KSbO3 | -0.2 (0.0808), +4.2 (0.153), +6.4 (0.103) | 23.3 | shapes differ |
| Ag | K2TlAgHg2Sb6O18 (F1) | Ag7Hg3 | -1.6 (0.0101), +2.3 (0.0191), +4.2 (0.0225) | 27.6 | shapes differ |
| Ag | Ag7Hg3 | Ag7Hg3 | +4.6 (0.0135), +11.4 (0.0135) | the reference |  |
| Ag | Ag5Hg3 | Ag7Hg3 | +4.2 (0.0137), +11.0 (0.0129) | 3.5 | -0.17 ± 0.10 |
| Sb | K2TlAgHg2Sb6O18 (F1) | Hg2Sb2O7 | +1.4 (0.0641), +13.0 (0.0115) | 14.3 | -0.08 ± 0.12 |
| Sb | Hg2Sb2O7 | Hg2Sb2O7 | +0.7 (0.0499), +1.6 (0.0565), +3.5 (0.0314), +12.9 (0.0135) | the reference |  |
| Sb | KSbO3 | Hg2Sb2O7 | +0.7 (0.09), +3.6 (0.021) | 37.4 | shapes differ |
| Sb | KSb5O13 | Hg2Sb2O7 | +0.6 (0.0594) | 21.3 | shapes differ |
| Sb | TlSbO3 | Hg2Sb2O7 | +0.9 (0.0807) | 28.4 | shapes differ |

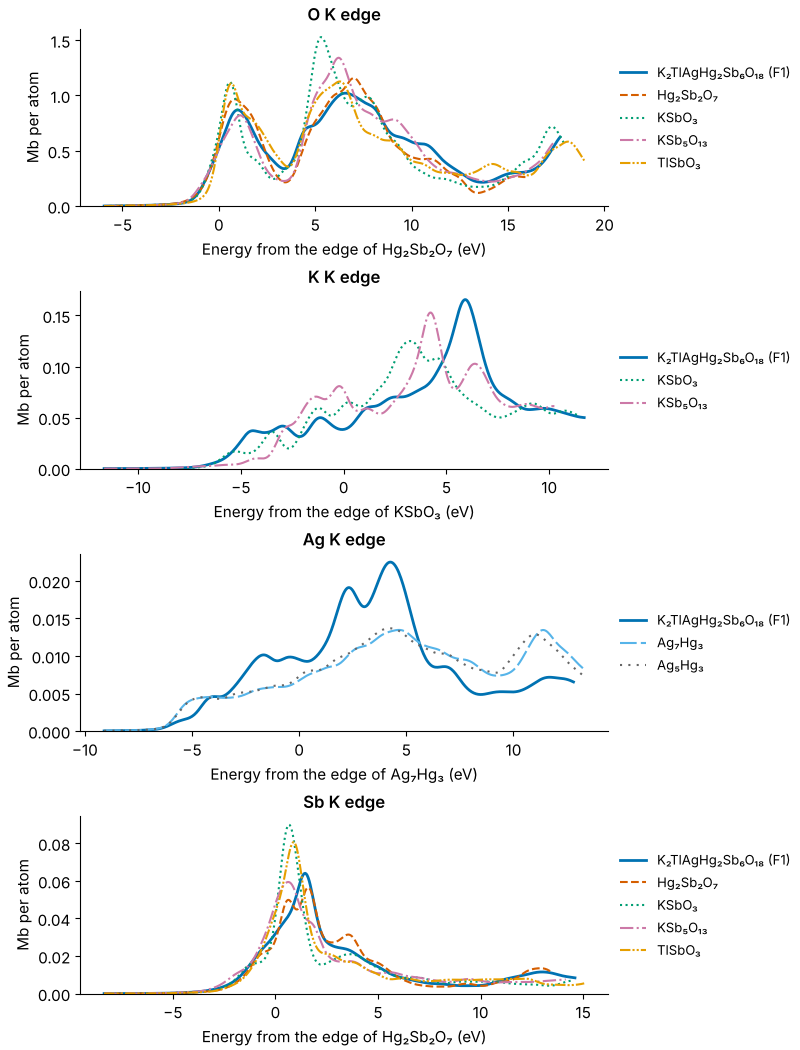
The K edges of a powder of K2TlAgHg2Sb6O18 (F1) and of its competing phases, with a whole core hole, in r²SCAN. Lines are broadened by a Gaussian of 0.7 eV and a Lorentzian of 0.4 eV. The hole's lifetime isn't included, and would blur a heavy element's edge much more.

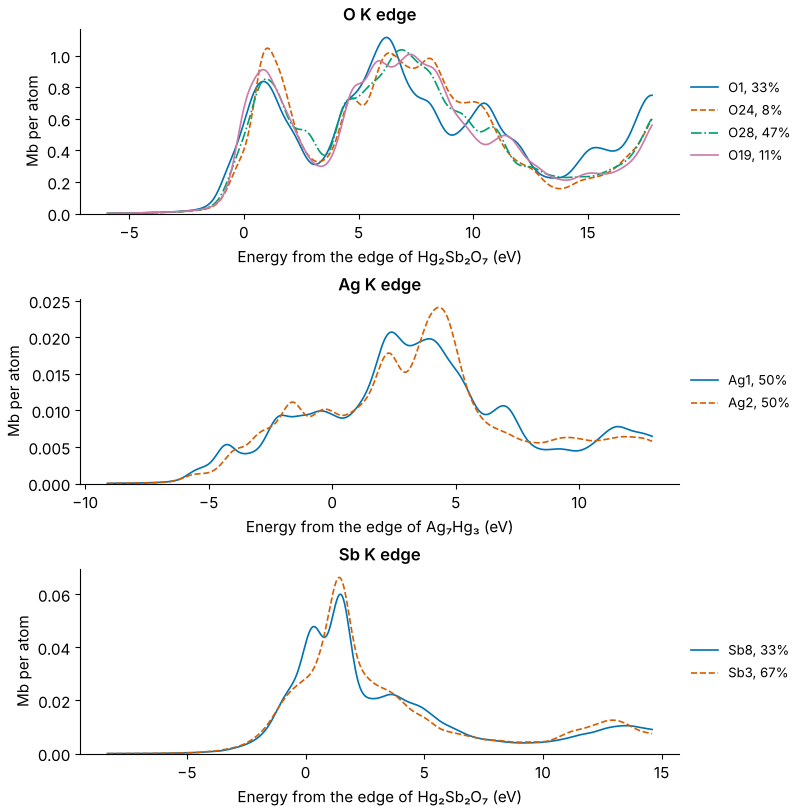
The K edges of single sites of K2TlAgHg2Sb6O18 (F1-1), each with the share of the element's atoms that it stands for.

### Wall times

Each is the whole time from the start to the converged result. Like runs can differ several times over from one machine to another.

```
VASP, r²SCAN, ground state, a hole in O1's 1s and its K edge, K2TlAgHg2Sb6O18 (F1-1), 120 atoms, 450 eV, 2×2×2 k-points, then 1380 bands on 2×3×3: 46.5 min on 60 virtual CPU cores (AMD EPYC)
VASP, r²SCAN, ground state, a hole in O19's 1s and its K edge, K2TlAgHg2Sb6O18 (F1-1), 120 atoms, 450 eV, 2×2×2 k-points, then 1380 bands on 2×3×3: 27.9 min on 60 virtual CPU cores (AMD EPYC)
VASP, r²SCAN, ground state, a hole in O24's 1s and its K edge, K2TlAgHg2Sb6O18 (F1-1), 120 atoms, 450 eV, 2×2×2 k-points, then 1380 bands on 2×3×3: 21.8 min on 60 virtual CPU cores (Intel(R) Xeon(R) Processor)
VASP, r²SCAN, ground state, a hole in O28's 1s and its K edge, K2TlAgHg2Sb6O18 (F1-1), 120 atoms, 450 eV, 2×2×2 k-points, then 1380 bands on 2×3×3: 47.5 min on 60 virtual CPU cores (AMD EPYC)
VASP, r²SCAN, ground state, a hole in K4's 1s and its K edge, K2TlAgHg2Sb6O18 (F1-1), 120 atoms, 450 eV, 2×2×2 k-points, then 1380 bands on 2×3×3: 23.1 min on 60 virtual CPU cores (AMD EPYC)
VASP, r²SCAN, ground state, a hole in Ag1's 1s and its K edge, K2TlAgHg2Sb6O18 (F1-1), 120 atoms, 450 eV, 2×2×2 k-points, then 1380 bands on 2×3×3: 48.5 min on 60 virtual CPU cores (AMD EPYC)
VASP, r²SCAN, ground state, a hole in Ag2's 1s and its K edge, K2TlAgHg2Sb6O18 (F1-1), 120 atoms, 450 eV, 2×2×2 k-points, then 1380 bands on 2×3×3: 51.5 min on 60 virtual CPU cores (AMD EPYC)
VASP, r²SCAN, ground state, a hole in Sb3's 1s and its K edge, K2TlAgHg2Sb6O18 (F1-1), 120 atoms, 450 eV, 2×2×2 k-points, then 1380 bands on 2×3×3: 34.7 min on 60 virtual CPU cores (AMD EPYC)
VASP, r²SCAN, ground state, a hole in Sb8's 1s and its K edge, K2TlAgHg2Sb6O18 (F1-1), 120 atoms, 450 eV, 2×2×2 k-points, then 1380 bands on 2×3×3: 57.8 min on 60 virtual CPU cores (AMD EPYC)
VASP, r²SCAN, ground state, a hole in O1's 1s and its K edge, K2TlAgHg2Sb6O18 (F1-26), 120 atoms, 450 eV, 2×2×2 k-points, then 1380 bands on 2×3×3: 23.5 min on 60 virtual CPU cores (AMD EPYC)
VASP, r²SCAN, ground state, a hole in O8's 1s and its K edge, K2TlAgHg2Sb6O18 (F1-26), 120 atoms, 450 eV, 2×2×2 k-points, then 1380 bands on 2×3×3: 23.0 min on 60 virtual CPU cores (AMD EPYC)
VASP, r²SCAN, ground state, a hole in O28's 1s and its K edge, K2TlAgHg2Sb6O18 (F1-26), 120 atoms, 450 eV, 2×2×2 k-points, then 1380 bands on 2×3×3: 27.6 min on 60 virtual CPU cores (AMD EPYC)
VASP, r²SCAN, ground state, a hole in O31's 1s and its K edge, K2TlAgHg2Sb6O18 (F1-26), 120 atoms, 450 eV, 2×2×2 k-points, then 1380 bands on 2×3×3: 23.2 min on 60 virtual CPU cores (AMD EPYC)
VASP, r²SCAN, ground state, a hole in K3's 1s and its K edge, K2TlAgHg2Sb6O18 (F1-26), 120 atoms, 450 eV, 2×2×2 k-points, then 1380 bands on 2×3×3: 23.2 min on 60 virtual CPU cores (AMD EPYC)
VASP, r²SCAN, ground state, a hole in K4's 1s and its K edge, K2TlAgHg2Sb6O18 (F1-26), 120 atoms, 450 eV, 2×2×2 k-points, then 1380 bands on 2×3×3: 33.6 min on 60 virtual CPU cores (AMD EPYC)
VASP, r²SCAN, ground state, a hole in Ag1's 1s and its K edge, K2TlAgHg2Sb6O18 (F1-26), 120 atoms, 450 eV, 2×2×2 k-points, then 1380 bands on 2×3×3: 25.5 min on 60 virtual CPU cores (AMD EPYC)
VASP, r²SCAN, ground state, a hole in Ag2's 1s and its K edge, K2TlAgHg2Sb6O18 (F1-26), 120 atoms, 450 eV, 2×2×2 k-points, then 1380 bands on 2×3×3: 55.4 min on 60 virtual CPU cores (AMD EPYC)
VASP, r²SCAN, ground state, a hole in Sb1's 1s and its K edge, K2TlAgHg2Sb6O18 (F1-26), 120 atoms, 450 eV, 2×2×2 k-points, then 1380 bands on 2×3×3: 30.9 min on 60 virtual CPU cores (AMD EPYC)
VASP, r²SCAN, ground state, a hole in Sb4's 1s and its K edge, K2TlAgHg2Sb6O18 (F1-26), 120 atoms, 450 eV, 2×2×2 k-points, then 1380 bands on 2×3×3: 104.7 min on 60 virtual CPU cores (Intel(R) Xeon(R) Processor)
VASP, r²SCAN, ground state, a hole in Sb12's 1s and its K edge (the edge failed), K2TlAgHg2Sb6O18 (F1-26), 120 atoms, 450 eV, 2×2×2 k-points: 177.8 min on 60 virtual CPU cores (Intel(R) Xeon(R) Processor)
VASP, r²SCAN, ground state, a hole in O1's 1s and its K edge, Hg2Sb2O7, 88 atoms, 450 eV, 3×3×2 k-points, then 960 bands on 3×3×3: 11.3 min on 60 virtual CPU cores (AMD EPYC)
VASP, r²SCAN, ground state, a hole in O2's 1s and its K edge, Hg2Sb2O7, 88 atoms, 450 eV, 3×3×2 k-points, then 960 bands on 3×3×3: 8.3 min on 60 virtual CPU cores (AMD EPYC)
VASP, r²SCAN, ground state, a hole in Sb1's 1s and its K edge, Hg2Sb2O7, 88 atoms, 450 eV, 3×3×2 k-points, then 960 bands on 3×3×3: 61.5 min on 60 virtual CPU cores (AMD EPYC)
VASP, r²SCAN, ground state, a hole in O2's 1s and its K edge, KSbO3, 60 atoms, 450 eV, 2×2×2 k-points, then 688 bands on 3×3×3: 11.5 min on 16 virtual CPU cores (AMD EPYC)
VASP, r²SCAN, ground state, a hole in K1's 1s and its K edge, KSbO3, 60 atoms, 450 eV, 2×2×2 k-points, then 688 bands on 3×3×3: 7.5 min on 16 virtual CPU cores (AMD EPYC)
VASP, r²SCAN, ground state, a hole in K2's 1s and its K edge, KSbO3, 60 atoms, 450 eV, 2×2×2 k-points, then 688 bands on 3×3×3: 9.4 min on 16 virtual CPU cores (AMD EPYC)
VASP, r²SCAN, ground state, a hole in Sb1's 1s and its K edge, KSbO3, 60 atoms, 450 eV, 2×2×2 k-points, then 688 bands on 3×3×3: 14.3 min on 16 virtual CPU cores (AMD EPYC)
VASP, r²SCAN, ground state, a hole in O1's 1s and its K edge, KSb5O13, 114 atoms, 450 eV, 3×2×2 k-points, then 1200 bands on 3×3×2: 14.8 min on 60 virtual CPU cores (AMD EPYC)
VASP, r²SCAN, ground state, a hole in O2's 1s and its K edge, KSb5O13, 114 atoms, 450 eV, 3×2×2 k-points, then 1200 bands on 3×3×2: 20.3 min on 60 virtual CPU cores (Intel(R) Xeon(R) Processor)
VASP, r²SCAN, ground state, a hole in O3's 1s and its K edge, KSb5O13, 114 atoms, 450 eV, 3×2×2 k-points, then 1200 bands on 3×3×2: 30.4 min on 60 virtual CPU cores (AMD EPYC)
VASP, r²SCAN, ground state, a hole in O4's 1s and its K edge, KSb5O13, 114 atoms, 450 eV, 3×2×2 k-points, then 1200 bands on 3×3×2: 15.9 min on 60 virtual CPU cores (AMD EPYC)
VASP, r²SCAN, ground state, a hole in K1's 1s and its K edge, KSb5O13, 114 atoms, 450 eV, 3×2×2 k-points, then 1200 bands on 3×3×2: 14.9 min on 60 virtual CPU cores (AMD EPYC)
VASP, r²SCAN, ground state, a hole in Sb2's 1s and its K edge, KSb5O13, 114 atoms, 450 eV, 3×2×2 k-points, then 1200 bands on 3×3×2: 23.3 min on 60 virtual CPU cores (AMD EPYC)
VASP, r²SCAN, ground state, a hole in Sb3's 1s and its K edge, KSb5O13, 114 atoms, 450 eV, 3×2×2 k-points, then 1200 bands on 3×3×2: 29.1 min on 60 virtual CPU cores (Intel(R) Xeon(R) Processor)
VASP, r²SCAN, ground state, a hole in O1's 1s and its K edge, TlSbO3, 40 atoms, 450 eV, 2×2×2 k-points, then 496 bands on 3×3×3: 6.5 min on 16 virtual CPU cores (AMD EPYC)
VASP, r²SCAN, ground state, a hole in Sb1's 1s and its K edge, TlSbO3, 40 atoms, 450 eV, 2×2×2 k-points, then 512 bands on 3×3×3: 8.6 min on 16 virtual CPU cores (AMD EPYC)
VASP, r²SCAN, ground state, a hole in Ag1's 1s and its K edge, Ag7Hg3, 40 atoms, 450 eV, 4×4×4 k-points, then 660 bands on 5×5×4: 27.5 min on 60 virtual CPU cores (AMD EPYC)
VASP, r²SCAN, ground state, a hole in Ag2's 1s and its K edge, Ag7Hg3, 40 atoms, 450 eV, 4×4×4 k-points, then 660 bands on 5×5×4: 23.1 min on 60 virtual CPU cores (Intel(R) Xeon(R) Processor)
VASP, r²SCAN, ground state, a hole in Ag1's 1s and its K edge, Ag5Hg3, 32 atoms, 450 eV, 5×4×4 k-points, then 540 bands on 6×5×5: 26.5 min on 60 virtual CPU cores (AMD EPYC)
VASP, r²SCAN, ground state, a hole in Ag2's 1s and its K edge, Ag5Hg3, 32 atoms, 450 eV, 5×4×4 k-points, then 540 bands on 6×5×5: 22.0 min on 60 virtual CPU cores (AMD EPYC)
```

Further known sources of error: the form of the fit or interpolation; forms, sites, paths or phases that the search missed; a numerical error that none of the above covers.

## Surface energies, cleavage and equilibrium shape of K₂TlAgHg₂Sb₆O₁₈, polymorph F1

### Set-up

The slabs are cut from F1-1, the ordering of polymorph F1 that stands for the most weight at 300 K, 70%. Miller indices refer to the conventional P1 cell with a = 7.378, b = 10.383 and c = 12.744 Å, α = 114.0°, β = 106.7° and γ = 90.1°.

A face's energy γ is what it costs to make a unit of its area, found from a slab with two faces: γ = (E_slab − N e_crystal)/2A, where the slab has N atoms and A is the area of one side. It sets which faces a crystal shows, where it cleaves, and how much small particles or thin films pay for their surface.

The many faces and cuts are ranked first in PET-MAD, an open machine-learned potential trained on r²SCAN, with the D3 dispersion correction added. The faces tried are the lattice's densest planes and those whose planes of atoms lie furthest apart. Each is cut between every two planes of atoms, through a plane whose atoms can be shared between the two sides, and along the path that breaks the weakest bonds, which needn't be flat. Every slab has the crystal's own composition. The lowest cuts are relaxed with their middle held, first in their own symmetry and then after a random shake of 0.1 Å.

### The ranking in PET-MAD

| Face | Spacing of lattice planes (Å) | Widest empty space between planes of atoms (Å) | Faces of its kind, with their opposites |
| --- | --- | --- | --- |
| (001) | 11.04 | 1.41 | 2 |
| (0 1 −1) | 9.40 | 0.74 | 2 |
| (010) | 9.40 | 0.71 | 2 |
| (100) | 7.00 | 0.36 | 2 |
| (1 0 −1) | 7.00 | 0.35 | 2 |
| (1 −1 0) | 6.02 | 1.44 | 2 |
| (1 1 −1) | 6.01 | 1.36 | 2 |
| (0 1 −2) | 6.01 | 1.31 | 2 |
| (011) | 6.01 | 1.09 | 2 |
| (1 −1 1) | 5.29 | 0.34 | 2 |
| (2 0 −1) | 3.69 | 1.10 | 2 |

For the cuts that were relaxed the program returned the following, with energies in J/m². Each relaxation has at most 90 steps, and a shake is kept only if it gains over 0.02 J/m² and 4%. A result is rejected if an atom moves over 3 Å, atoms come too close, the slab swells by 2.4 Å or its surface energy falls below −0.03 J/m², which may also drop a real reconstruction. Broken bonds are counted for one surface cell, whose area is given. A bond's cutoff is put in the widest gap among that pair's distances in the crystal, between 1.15 and 1.4 times the shortest, which gives 3.15 Å for Ag–O, 3.21 Å for Hg–Hg, 3.28 Å for K–O, 2.49 Å for Sb–O and 3.30 Å for Tl–O.

| Face | Atoms | Area (Å²) | Like sides | Broken bonds | Largest move (Å) | As cut | Relaxed | Shaken |
| --- | --- | --- | --- | --- | --- | --- | --- | --- |
| (1 −1 0) | 120 | 140.6 | no | 2 Ag–O, 9 Sb–O, 6 K–O | 1.84 | 1.660 | 1.176 | 1.176 |
| (100) | 120 | 120.9 | no | 10 Sb–O, 3 Tl–O, 3 K–O, 2 Ag–O | 2.59 | 1.927 | 1.180 | rejected |
| (1 0 −1) | 120 | 121.0 | no | 3 Tl–O, 10 Sb–O, 3 K–O | 1.86 | 1.910 | 1.211 | 1.211 |
| (2 0 −1) | 180 | 229.4 | no | 18 Sb–O, 2 Tl–O, 3 Ag–O, 6 K–O | 2.81 | 1.843 | 1.226 (cut to 40 steps, as more were rejected) | rejected |
| (1 −1 0) | 120 | 140.6 | no | 9 Sb–O, 12 K–O, 3 Ag–O | 1.86 | 1.803 | 1.236 | 1.236 |
| (0 1 −1) | 60 | 90.0 | no | 7 Sb–O, 3 K–O, 2 Tl–O | 1.87 | 1.755 | 1.271 | 1.270 |
| (1 1 −1) | 120 | 140.8 | no | 9 Sb–O, 3 Tl–O, 3 Ag–O, 2 K–O | 1.78 | 1.879 | 1.273 | 1.273 |
| (1 1 −1) | 120 | 140.8 | no | 3 Ag–O, 9 Sb–O, 4 Tl–O, 2 K–O, 1 Hg–Hg | 0.98 | 1.807 | 1.273 | 1.273 |
| (100) | 120 | 120.9 | no | 10 Sb–O, 3 Tl–O, 3 K–O, 2 Ag–O | 1.83 | 1.959 | 1.275 | 1.275 |
| (2 0 −1) | 180 | 229.4 | no | 18 Sb–O, 3 Ag–O, 6 K–O, 2 Tl–O, 1 Hg–Hg | 1.50 | 1.799 | 1.276 (cut to 40 steps, as more were rejected) | rejected |
| (010) | 60 | 90.1 | no | 7 Sb–O, 3 K–O, 2 Tl–O | 1.55 | 1.757 | 1.299 | 1.299 |
| (100) | 120 | 120.9 | no | 2 Tl–O, 10 Sb–O, 6 K–O, 1 Hg–Hg | 2.87 | 1.976 | 1.303 | 1.301 |
| (0 1 −2) | 120 | 140.9 | no | 1 Hg–Hg, 3 Ag–O, 9 Sb–O, 6 K–O, 4 Tl–O | 1.65 | 1.908 | 1.305 | 1.305 |
| (1 −1 1) | 120 | 160.0 | no | 13 Sb–O, 3 Ag–O, 2 Tl–O, 6 K–O | 2.64 | 1.909 | 1.308 | rejected |
| (1 0 −1) | 120 | 121.0 | no | 1 Hg–Hg, 10 Sb–O, 2 K–O, 1 Ag–O, 3 Tl–O | 1.88 | 1.954 | 1.309 (cut to 40 steps, as more were rejected) | rejected |
| (1 −1 1) | 120 | 160.0 | no | 13 Sb–O, 2 Ag–O, 1 Tl–O, 9 K–O | 2.86 | 1.897 | 1.311 | 1.288 |
| (001) | 60 | 76.6 | no | 6 Sb–O, 2 Tl–O, 2 K–O | 1.54 | 1.789 | 1.315 | 1.315 |
| (1 −1 0) | 120 | 140.6 | no | 12 K–O, 3 Ag–O, 9 Sb–O | 1.89 | 1.688 | 1.316 | 1.316 |
| (001) | 60 | 76.6 | no | 4 K–O, 6 Sb–O, 2 Tl–O | 1.61 | 1.828 | 1.317 | 1.317 |
| (1 1 −1) | 120 | 140.8 | no | 9 Sb–O, 2 K–O, 2 Ag–O, 2 Tl–O | 1.43 | 1.820 | 1.328 | 1.328 |
| (1 0 −1) | 120 | 121.0 | no | 1 Ag–O, 10 Sb–O, 2 K–O, 3 Tl–O | 1.73 | 1.891 | 1.331 | 1.331 |
| (1 −1 1) | 120 | 160.0 | no | 1 Hg–Hg, 13 Sb–O, 1 Ag–O, 5 K–O, 3 Tl–O | 1.61 | 1.955 | 1.336 (cut to 40 steps, as more were rejected) | rejected |
| (1 −1 0) | 120 | 140.6 | no | 9 Sb–O, 1 Ag–O, 4 K–O | 1.46 | 1.893 | 1.349 | 1.349 |
| (2 0 −1) | 180 | 229.4 | no | 18 Sb–O, 9 K–O, 3 Ag–O, 3 Tl–O | 2.15 | 1.877 | 1.357 | 1.314 |
| (0 1 −2) | 120 | 140.9 | no | 9 Sb–O, 3 K–O, 2 Tl–O, 1 Ag–O | 1.95 | 1.830 | 1.374 | 1.374 |
| (1 1 −1) | 120 | 140.8 | no | 4 Ag–O, 9 Sb–O, 7 Tl–O, 4 K–O, 1 Hg–Hg | 1.23 | 1.873 | 1.408 (cut to 15 steps, as more were rejected) | rejected |
| (0 1 −2) | 120 | 140.9 | no | 3 K–O, 9 Sb–O, 2 Tl–O, 1 Ag–O | 1.60 | 1.947 | 1.409 (cut to 40 steps, as more were rejected) | rejected |
| (001) | 60 | 76.6 | no | 6 Sb–O, 2 K–O, 2 Tl–O, 1 Ag–O | 0.63 | 1.771 | 1.411 | 1.410 |
| (0 1 −1) | 120 | 180.1 | no | 14 Sb–O, 7 K–O, 5 Tl–O | 1.69 | 1.797 | 1.411 | 1.411 |
| (001) | 60 | 76.6 | no | 6 Sb–O, 1 Tl–O, 2 K–O, 1 Hg–Hg, 2 Ag–O | 1.94 | 2.072 | 1.418 (cut to 40 steps, as more were rejected) | rejected |
| (011) | 120 | 140.9 | no | 2 Tl–O, 9 Sb–O, 3 K–O, 2 Ag–O | 2.08 | 1.945 | 1.422 (cut to 40 steps, as more were rejected) | rejected |
| (011) | 120 | 140.9 | no | 2 Hg–Hg, 9 Sb–O, 4 Tl–O, 7 K–O, 3 Ag–O | 2.69 | 2.136 | 1.428 | 1.426 |
| (0 1 −2) | 120 | 140.9 | no | 3 K–O, 9 Sb–O, 2 Tl–O, 1 Ag–O, 1 Hg–Hg | 1.60 | 2.023 | 1.437 (cut to 40 steps, as more were rejected) | rejected |
| (011) | 120 | 140.9 | no | 9 Sb–O, 3 K–O, 2 Tl–O, 2 Ag–O | 2.10 | 1.893 | 1.444 | 1.444 |
| (010) | 120 | 180.1 | no | 7 K–O, 14 Sb–O, 5 Tl–O | 1.36 | 1.799 | 1.454 | 1.454 |
| (100) | 120 | 120.9 | no | 10 Sb–O, 5 K–O, 1 Ag–O, 5 Tl–O | 2.60 | 2.153 | 1.455 (cut to 40 steps, as more were rejected) | rejected |
| (0 1 −1) | 120 | 180.1 | no | 14 Sb–O, 8 K–O, 4 Tl–O | 1.17 | 1.795 | 1.456 | 1.456 |
| (0 1 −1) | 60 | 90.0 | no | 7 Sb–O, 4 K–O, 2 Tl–O | 1.17 | 1.796 | 1.456 | 1.456 |
| (010) | 120 | 180.1 | no | 8 K–O, 14 Sb–O, 4 Tl–O | 1.28 | 1.797 | 1.464 | 1.464 |
| (010) | 60 | 90.1 | no | 4 K–O, 7 Sb–O, 2 Tl–O | 1.28 | 1.798 | 1.464 | 1.464 |
| (1 −1 1) | 120 | 160.0 | no | 13 Sb–O, 8 K–O, 3 Ag–O | 1.10 | 1.972 | 1.474 (cut to 15 steps, as more were rejected) | rejected |
| (0 1 −1) | 60 | 90.0 | no | 1 Ag–O, 7 Sb–O, 3 Tl–O, 6 K–O | 1.80 | 1.938 | 1.500 | 1.500 |
| (011) | 120 | 140.9 | no | 2 Hg–Hg, 9 Sb–O, 3 Ag–O, 4 K–O, 3 Tl–O | 2.03 | 2.004 | 1.502 | 1.485 |
| (010) | 60 | 90.1 | no | 1 Ag–O, 7 Sb–O, 7 K–O, 6 Tl–O | 2.30 | 2.243 | 1.519 (cut to 40 steps, as more were rejected) | rejected |
| (001) | 60 | 76.6 | no | 6 Sb–O, 1 Ag–O, 2 Tl–O, 2 K–O | 0.85 | 1.830 | 1.538 (cut to 15 steps, as more were rejected) | rejected |

A face's best cut is its lowest, though a tie within 5% goes to one with like sides, and then to the one with fewest atoms. The whole ranking took 24 minutes on a machine with 16 CPU cores.

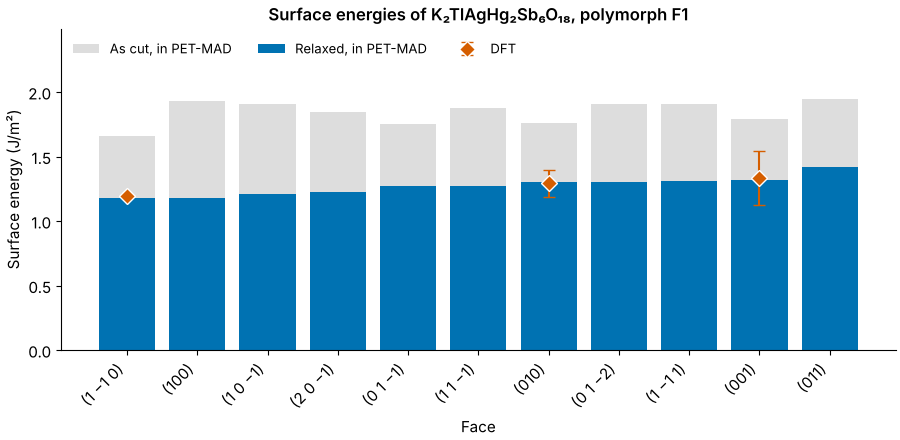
The energy of each face's best cut, before and after relaxing in PET-MAD, and in DFT for the faces that were run there, with their numerical errors where those are larger than the markers.

### The equilibrium shape

By Wulff's construction, the shape of least surface energy for its volume has each face at a distance from the centre in proportion to its γ. A face whose plane lies outside the others' doesn't appear. Where a slab's sides differ, both get their mean energy.

| Face | γ (J/m²) | Share of the area |
| --- | --- | --- |
| (1 −1 0) | 1.176 | 12% |
| (100) | 1.180 | 12% |
| (1 0 −1) | 1.211 | 12% |
| (2 0 −1) | 1.226 | 1% |
| (0 1 −1) | 1.271 | 10% |
| (1 1 −1) | 1.273 | 10% |
| (010) | 1.299 | 12% |
| (0 1 −2) | 1.305 | 8% |
| (1 −1 1) | 1.308 | 4% |
| (001) | 1.315 | 13% |
| (011) | 1.422 | 5% |

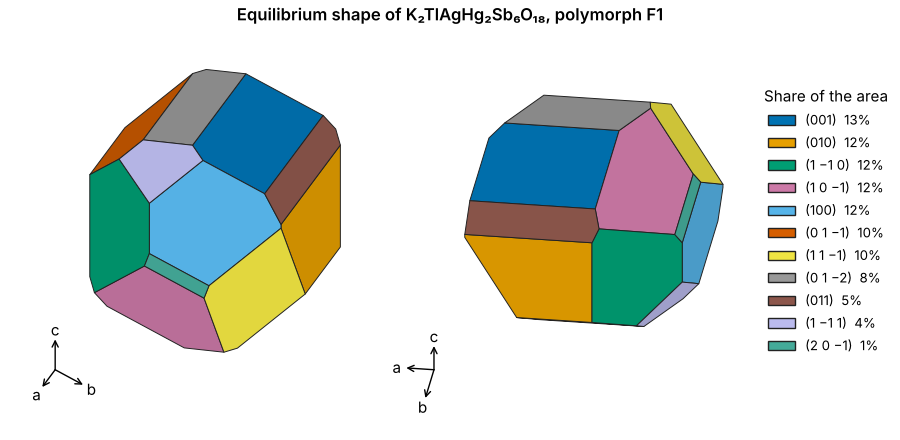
The equilibrium shape by Wulff's construction from PET-MAD's surface energies, seen from two directions. Faces that symmetry makes equal share a colour with their opposites, and the arrows are the cell's edges.

The mean over the area is Σ share × γ = 1.263 J/m², and the faces' spread about it is 5% of that. With the distances in units of γ, the shape has an area of 25.34 and a volume of 10.67, so its shape factor A/V^(2/3) is 5.23, against (36π)^(1/3) = 4.84 for a sphere. The crystal has 14.10 Å³ an atom, so a particle whose volume is that of a cube of side L has a surface energy per atom of 78.81 meV/Å² × 5.23 × 14.10 Å³/L, which is 116 meV for 5 nm, 29 meV for 20 nm and 6 meV for 100 nm.

### Slabs in DFT

The faces (1 −1 0), (010) and (001) are calculated in r²SCAN+rVV10, in VASP with a 600 eV cutoff. Each run starts from PET-MAD's slab. After each DFT point, the next geometry is the least of PET-MAD's energy with its slope corrected to DFT's forces, within 0.2 Å.

#### The (1 −1 0) face

The slab has 120 atoms in 2 repeats of the crystal, and as cut is 13.1 Å thick between its outermost atoms, with 15.6 Å of vacuum. Its surface cell is 12.727 by 12.744 Å at 60.1°, with an area of 140.57 Å², and its k-mesh is 2×2×1. The cut breaks 2 Ag–O bonds, 9 Sb–O bonds and 6 K–O bonds in each surface cell. For speed the projectors are applied in real space, here and in the crystal's run. Its two sides differ, so a dipole correction is applied, and the energy is the mean of the two. The 41 atoms nearest the middle are held.

The crystal itself is calculated first, in a cell with the same surface vectors and a 2×2×3 mesh, so that errors of the mesh cancel. VASP printed:

```
  FREE ENERGIE OF THE ION-ELECTRON SYSTEM (eV)
  ---------------------------------------------------
  free  energy   TOTEN  =      -969.12243753 eV

  energy  without entropy=     -969.12243753  energy(sigma->0) =     -969.12243753

 POSITION                                       TOTAL-FORCE (eV/Angst)
 -----------------------------------------------------------------------------------
     20.68623     11.02886      5.24425         0.000716     -0.002568     -0.000677
     13.07188     11.03724      1.64382        -0.008324     -0.001482      0.003140
     11.79757      1.42662      5.25600         0.000600     -0.000553     -0.001471
     15.59872      9.63469      1.57305        -0.003556      0.003079     -0.012066
     18.10040      9.61772      5.25620         0.016650      0.004587      0.006488
      9.24369      1.39979      1.59053         0.003701     -0.001376      0.002993
     17.39487     11.03847      3.05973         0.003334      0.005384     -0.001949
      7.91339     11.04079      0.72104        -0.000565      0.003528     -0.001150
     19.86567      9.60485      3.10543        -0.000079      0.001241     -0.003190
     11.80793      1.49795      0.72928         0.004115     -0.002017     -0.004242
     13.51757      1.43382      3.10328        -0.001178      0.000556     -0.002048
     18.16583      9.54045      0.74523        -0.002630      0.001256     -0.003137
      8.03948      3.68227      5.26889         0.003640      0.004831     -0.000083
     13.15198      3.67523      1.61875        -0.003762     -0.005149      0.008218
     18.24400      5.11528      5.29850         0.001665      0.000472     -0.005432
      2.89628      2.22882      1.58606        -0.004105      0.005293     -0.011249
      5.58149      2.19954      5.28398        -0.001967      0.008900      0.005352
     15.62362      5.10137      1.65769         0.008660      0.002372      0.004672
      4.63387      3.51448      3.16446         0.006481      0.007812      0.001297
      8.00461      3.66496      0.84624         0.001022      0.003507     -0.002465
      7.15607      2.21951      3.13326         0.001657      0.010659     -0.007899
      5.46589      5.13469      0.85951        -0.000452     -0.004148     -0.003824
      7.13109      5.12216      3.13563        -0.001434     -0.002218      0.000189
      5.47335      2.24399      0.77438        -0.003136     -0.003087     -0.000613
     14.39426      7.33072      5.27664        -0.003913     -0.005550     -0.002401
      6.79050      7.35327      1.63690        -0.008016     -0.007814      0.008505
     11.89611      8.78631      5.29544         0.001265     -0.001033      0.002037
      9.25907      5.92477      1.66894        -0.001243      0.002878     -0.009622
     11.87989      5.89658      5.29328         0.000159      0.000421     -0.001260
      9.26016      8.81199      1.58600         0.000852     -0.001426     -0.003462
     11.00406      7.51327      3.15121        -0.000811     -0.006934      0.000572
     14.37365      7.36536      0.83471         0.006724      0.001952     -0.003694
     13.49447      5.90093      3.13463         0.000017     -0.001464      0.004767
     11.84366      8.77107      0.76938         0.007615     -0.005292      0.009840
     13.50979      8.79848      3.13550        -0.006721     -0.012721     -0.008373
     11.82589      5.88995      0.86153        -0.003201      0.000114     -0.003609
     15.77517      5.23398      4.38387        -0.002813     -0.010174      0.006129
     13.07845      3.60794      4.40725         0.003490      0.006742      0.004062
      9.39405      5.85345      4.40757         0.000947      0.002680     -0.001933
     19.41121      7.42911      4.39408         0.010405     -0.003563      0.004725
      9.44354      1.76582      4.39080         0.001806      0.001714     -0.008095
      4.22026      0.06693      1.04103        -0.002000     -0.003937      0.011776
     13.71645      9.20453      1.21988         0.001891     -0.003935     -0.001458
      7.36280      1.81396      1.18708        -0.004917      0.005775      0.002472
     16.92262     11.04145      1.10881         0.005201     -0.001344      0.007448
     12.69755      0.00044      4.17085        -0.011367     -0.005044     -0.001161
     13.70559      1.83376      1.19691         0.001673      0.007165     -0.008179
     13.73584      5.52176      1.21094        -0.000484      0.006142      0.003893
      4.18279      3.68866      1.19414        -0.000312     -0.001860      0.006591
      6.35834      3.68947      4.21432        -0.005953     -0.005828     -0.004363
      7.37288      5.51438      1.20644         0.003995      0.003996      0.006596
      7.34226      9.19534      1.19769         0.000969     -0.003890     -0.009263
     10.53609      7.34515      1.18503         0.002903      0.004045     -0.004697
     12.72923      7.34338      4.22063         0.001748      0.000505     -0.002500
     15.77960      9.96489      4.62573        -0.018516      0.006602     -0.004653
      7.04615      0.11622      4.53526         0.014462     -0.000285      0.009586
      3.90530      1.27945      3.70244         0.002674     -0.025582     -0.008697
     10.36009      9.74468      3.66856        -0.013037      0.010698      0.010452
     10.51285      3.54295      2.18787        -0.002914     -0.003641      0.012140
     16.84947      7.54810      2.22095        -0.003633      0.009009      0.004974
 -----------------------------------------------------------------------------------
    total drift:                                0.001831      0.001955      0.007186
```

Its 60 atoms have −969.1224 eV, or −16.15204 eV each, and its largest force is 0.027 eV/Å. Those leftover forces are taken off the slab's, and the work that they do is added back to its energy, so that only the face moves the atoms.

The slab's point 1:

```
       N       E                     dE             d eps       ncg     rms          rms(c)
DAV:   1    -0.191722058931E+04   -0.19172E+04   -0.93850E-05  5070   0.766E-02    0.288E-01
DAV:   2    -0.191722068660E+04   -0.97293E-04   -0.15579E-03  5100   0.152E-01    0.253E-01
DAV:   3    -0.191722059712E+04    0.89486E-04   -0.21056E-03  4770   0.211E-01    0.258E-01
DAV:   4    -0.191722088483E+04   -0.28771E-03   -0.18944E-03  8985   0.252E-01    0.648E-02
DAV:   5    -0.191722091781E+04   -0.32980E-04   -0.45639E-04  8010   0.107E-01    0.524E-02
DAV:   6    -0.191722089951E+04    0.18294E-04   -0.62323E-05  4635   0.574E-02
   1 F= -.19172209E+04 E0= -.19172146E+04  d E =-.126869E-01

  FREE ENERGIE OF THE ION-ELECTRON SYSTEM (eV)
  ---------------------------------------------------
  free  energy   TOTEN  =     -1917.22089951 eV

  energy  without entropy=    -1917.20821260  energy(sigma->0) =    -1917.21455605

 dipolmoment           0.000000      0.000000     -0.354843 electrons x Angstroem

 POSITION                                       TOTAL-FORCE (eV/Angst)
 -----------------------------------------------------------------------------------
      7.39259      2.06469      7.98192        -0.127286      0.214820     -0.093543
     13.18080      6.35204      7.54634        -0.083045      0.124034      0.052827
      6.84449      4.98186      7.63522        -0.027987     -0.122747     -0.037672
     10.61232      7.74787      8.12506        -0.002474      0.013665      0.052707
      4.39012      3.22989      8.00050         0.039611     -0.052892      0.024849
      2.24807      0.01475      9.62088         0.102249      0.040769     -0.057894
     11.55008      1.63042      9.81781         0.066209     -0.018881      0.197659
     18.05516      9.48497      9.88718         0.024316      0.005204      0.069487
      8.00608      3.76718      9.93646        -0.008220     -0.024490      0.004132
     14.22331      7.29370      9.91311        -0.013665     -0.008218      0.068027
      5.63795      2.04758      9.97754        -0.018288      0.139970      0.037145
     11.72457      5.79999      9.93976        -0.004433      0.030217      0.038798
     12.04733      8.99855      9.91643        -0.005962     -0.089968      0.020054
      5.44562      5.03870      9.93864         0.012573     -0.042723      0.034967
     12.20638     11.02846     11.47870        -0.066458      0.045142      0.047417
      3.33568      1.53861     11.51648        -0.036789     -0.031336      0.022221
      9.71529      9.49439     11.48931        -0.076192      0.042149      0.031261
     16.02928      8.80476     11.50104         0.079040     -0.051132      0.078213
      9.65540      2.20017     11.60373         0.020874      0.000757     -0.073967
      5.94032      7.33764     11.50799        -0.013483     -0.020075      0.011221
     12.33189      3.66900     11.54350        -0.048441     -0.016731      0.025351
      9.72472      5.14129     11.56198        -0.013917     -0.070571      0.008420
     16.07901      5.89612     11.45919         0.046051      0.008214      0.015181
      7.13831      9.62767     12.23933         0.375147      0.501616     -0.648259
     13.52641      8.80497     12.25227         0.242561     -0.170599      0.408921
      7.16253      2.22180     12.25234         0.157942      0.146616      0.420845
     13.50994      1.39278     12.25681        -0.111019     -0.409980     -0.865598
      4.69157      3.66821     12.28503        -0.142300     -0.031006      0.374248
     11.05674      7.34625     12.30317         0.287537      0.122852     -0.337374
     17.33813     11.03022     12.31009         0.253216     -0.069750     -0.061015
      7.16320      5.09435     12.32396        -0.422200      0.270370      0.450036
     13.52532      5.91776     12.33522        -0.426814     -0.112984      0.114937
      8.93446     11.03145     13.72600        -0.021188      0.087689      0.223570
      5.05715      1.42680     13.76956        -0.197063     -0.034772      0.800474
     11.40526      9.59783     13.77170        -0.114749      0.064680      0.591334
     11.42231      2.21249     13.79954         0.314416     -0.010157     -0.007197
      5.03406      5.89391     13.80090        -0.130919     -0.018811      0.137059
     17.77604      8.79146     13.80178         0.212708      0.101957     -0.177923
     11.39734      5.11514     13.80191         0.003303     -0.108858      0.844901
     15.27031      7.50625     13.81748         0.009215     -0.211079      0.245525
      8.90012      3.50746     13.83073         0.013476      0.268142      0.651377
     12.22582     11.02184     15.91052        -0.130504      0.407247      0.033518
      3.33716      1.41960     15.92228        -0.634120      0.842463     -0.097189
      9.63999      9.61070     15.92248        -0.456120      0.048198      0.745553
     12.30573      3.67526     15.93516         0.603649      0.122804      0.439718
      5.93384      7.32370     15.94291         0.377776     -0.316559      0.218634
      9.84774      2.19252     15.95025         0.174094      0.161575      0.879303
      3.41948      5.88956     15.95956        -0.098988     -0.520941      0.118651
     16.16236      8.77930     15.96172         0.386048     -0.220234      0.876762
      9.78359      5.10827     15.96478         0.001827     -0.011188     -0.211343
     10.15795      0.00776     17.49132         0.053664     -0.000497      0.062879
      7.60619      1.51827     17.45594        -0.000658     -0.017891      0.073660
     14.06499      9.62978     17.34759         0.003227      0.085960      0.118854
      7.62239      8.78305     17.57708        -0.019771      0.009881      0.039233
     14.02203      2.31006     17.92745         0.047644     -0.077730     -0.017425
     10.09077      7.31549     17.44431        -0.003521      0.008543      0.046593
      3.73562      3.69094     17.89111         0.033094     -0.098970      0.020923
     14.00489      5.09256     17.79359        -0.054431     -0.052844      0.008267
      7.63843      5.95980     18.01189         0.000958      0.034871     -0.003236
     11.46292      9.56215     18.12197        -0.017335     -0.025636      0.101497
      5.08582      8.81843     18.38000         0.043469     -0.075183     -0.139040
     11.44877      2.24336     18.37330        -0.004525      0.080866     -0.154058
      5.03085      1.44666     18.28477        -0.012094     -0.036492      0.042422
      8.94708      3.73885     18.29947        -0.009227      0.046286     -0.008826
     15.30059      7.32606     18.38764         0.037491      0.046840     -0.036384
      2.48421      0.03312     18.36224         0.091022      0.012394     -0.054963
     11.42356      5.12884     18.49222        -0.117339     -0.013590     -0.060979
      5.06845      5.92005     18.42765         0.025074      0.068167     -0.085161
     13.06863     11.00257     19.75430         0.235445      0.012585      0.046142
      9.19115      1.53564     19.82346        -0.083795     -0.236294      0.083009
     15.65061      9.60299     19.82283        -0.106186      0.207021      0.102636
      9.51533      8.65492     19.82544        -0.112282     -0.095686     -0.117615
     15.88968      5.67400      8.53560         0.017585      0.020346     -0.008065
      6.47423      7.27870      8.87077        -0.018260      0.042007     -0.020840
     12.87569      3.65230      8.87848         0.001212     -0.045587     -0.064798
      9.39415      5.33394      8.28649         0.012965     -0.016404     -0.006348
      7.31476      5.22696     15.05014         0.016182     -0.069662     -0.098572
     10.95080      7.42209     15.06036         0.112096      0.224136     -0.045600
      4.61803      3.60092     15.07352         0.070565     -0.017121     -0.026061
     13.66030      5.84644     15.07385        -0.017921      0.174385     -0.048090
      9.47081      1.98055      9.06772        -0.030203      0.044004     -0.021641
      8.50525      0.04145     11.80320        -0.071113     -0.051681      0.015238
     13.70979      1.75880     15.05707        -0.136096     -0.104435     -0.260850
     12.75094      0.11762     17.66802        -0.070631     -0.039999      0.086320
      6.29992      3.56993      8.75739         0.027351     -0.090763      0.157528
     12.43826      7.30663      8.95608         0.074164      0.012262      0.036252
      8.47319     11.03967     11.77393         0.130182     -0.022601     -0.006619
     14.78420      7.32891     11.80651        -0.046418      0.034880     -0.124975
     11.58397      1.81450     11.75111         0.000949     -0.024630     -0.064995
      8.42951      3.70447     11.83339        -0.052880      0.043546      0.002413
      5.28364      1.83798     11.88233         0.019077     -0.060010     -0.113967
     11.65551      9.19408     11.89165         0.036324      0.029087     -0.128640
     11.61977      5.48206     11.87987         0.019998      0.075620     -0.016258
      5.27212      5.49835     11.82142        -0.039438     -0.013997     -0.034004
     17.95600      9.17838     11.82144        -0.049169     -0.017408     -0.040972
     10.59489     11.03843     14.83712         0.592664     -0.943146     -0.744195
     10.62459      3.68245     14.88059        -0.881728     -0.882094     -2.009262
      4.26882      7.33636     14.88691        -0.429844      0.809375     -2.052361
     12.73825     11.00847     17.79784        -0.058678     -0.008138     -0.081921
      6.27756      7.40201     17.82892        -0.052228      0.001391      0.054868
      3.19571      1.74554     17.80998        -0.030954      0.121464      0.025085
     12.61747      3.70135     17.84489         0.054601      0.032014      0.099246
      9.50812      1.83687     17.92042         0.056493      0.130365     -0.019503
     15.87187      9.19447     17.93130         0.062771     -0.189356     -0.045849
     15.92099      5.60308     17.84584        -0.020877     -0.006334     -0.014875
      9.58774      5.51382     17.83290        -0.029096     -0.084512     -0.028871
      9.54302      9.18858     18.01854         0.047850     -0.004282     -0.013691
      8.39525      0.00331     20.75622         0.061103     -0.033636     -0.303341
      9.69624      9.37211      8.94531         0.010914     -0.041554     -0.038236
      3.43305      1.67336      8.89229        -0.020006     -0.001275      0.009921
      7.21259      0.21333      9.23373         0.174739     -0.052051      0.037332
     16.10736     10.21833      9.36303         0.037793      0.040138      0.021723
     14.62634      9.73766     14.33484        -0.004800     -0.169914      0.025289
      8.17155      1.27243     14.36871         0.000959      0.189298     -0.159584
     11.31240      0.10920     15.20153        -0.163656      0.066545     -0.352042
      7.31918      9.95787     15.29201         0.286638     -0.003100     -0.066487
      2.05244      3.53594     12.85414        -0.030191      0.112715     -0.118720
      8.38906      7.54108     12.88722        -0.078644     -0.184617     -0.088918
      6.48543      3.44316     19.32023         0.019034     -0.004004     -0.035516
     11.77081      8.27529     20.34513        -0.012514      0.081666     -0.081309
 -----------------------------------------------------------------------------------
    total drift:                                0.039174     -0.011743     -0.044607
```

The whole job in r²SCAN+rVV10, with the crystal's run, took 237 minutes on a machine with 60 CPU cores. For each point the relaxation's driver returned the following. Its force is the largest on a free atom, after the crystal's are taken off.

| Point | Energy (eV) | Work added back (eV) | Largest force (eV/Å) | Surface energy (J/m²) | Expected further fall (J/m²) | Electronic cycles |
| --- | --- | --- | --- | --- | --- | --- |
| 1 | −1917.2146 | −0.0161 | 0.312 | 1.1976 | 0.0052 | 6 |

At the lowest point, γ = (E_slab + W − N e_crystal)/2A = (−1917.2146 + (−0.0161) − 120 × (−16.15204))/(2 × 140.57) = 0.07475 eV/Å², or 1.198 J/m². PET-MAD gave 1.176. The largest force on a held atom is 2.36 eV/Å. No step was taken in DFT, so this is its energy at PET-MAD's geometry, and a step is expected to gain 0.0052 J/m².

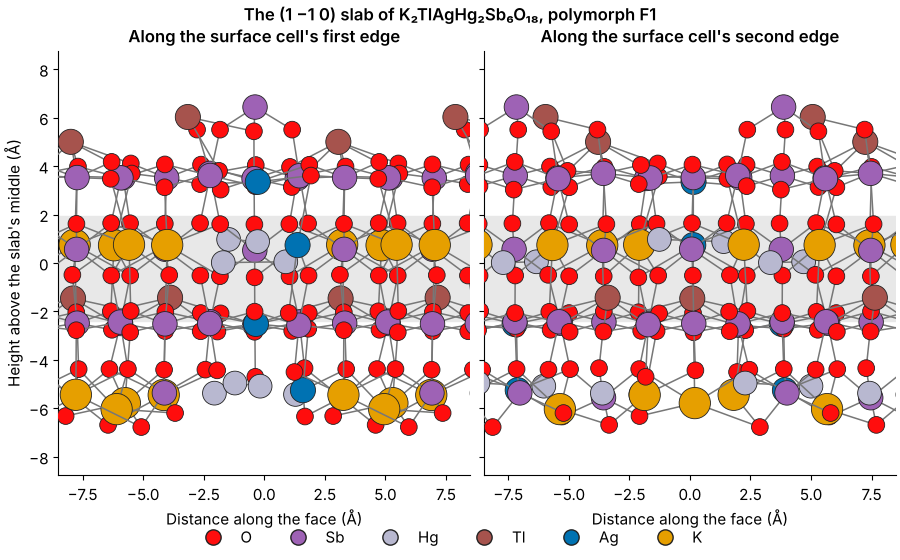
The (1 −1 0) slab as PET-MAD relaxed it, seen edge on from two directions, with vacuum above and below. The grey band spans the atoms that were held where the crystal has them.

The crystal has a gap of 1.63 eV, but this slab has none. Its sides differ, so charge may pass between them, which PET-MAD can't test. So this γ is rough and has no error bar.

Once relaxed it has Sb and Tl outermost on top and O below. The atom that moved most is Tl 120, by 1.84 Å. The atoms are numbered in the order of VASP's output. In the table x and y lie in the face and z is the height above the slab's middle, all in Å. The move is from the atom's place in the crystal, and a positive outward move is away from the middle. Neighbours are counted out to the bonds' cutoffs.

| Atom | x | y | z | Move | Outward | Neighbours in the crystal, as cut and relaxed |
| --- | --- | --- | --- | --- | --- | --- |
| O 1 | 7.393 | 2.065 | −6.336 | 0.347 | −0.202 | 3, 2, 2 |
| O 2 | 13.181 | 6.352 | −6.772 | 0.598 | +0.235 | 4, 3, 3 |
| O 3 | 6.844 | 4.982 | −6.683 | 0.351 | +0.147 | 4, 3, 3 |
| O 4 | 10.612 | 7.748 | −6.193 | 0.562 | −0.327 | 3, 2, 2 |
| O 5 | 4.390 | 3.230 | −6.318 | 0.420 | −0.189 | 3, 2, 2 |
| O 6 | 8.606 | 11.060 | −4.697 | 0.701 | +0.270 | 2, 1, 1 |
| O 7 | 11.550 | 1.630 | −4.501 | 0.332 | +0.085 | 4, 3, 3 |
| O 8 | 18.055 | 9.485 | −4.431 | 0.141 | +0.016 | 3, 2, 2 |
| O 9 | 8.006 | 3.767 | −4.382 | 0.094 | −0.021 | 4, 4, 4 |
| O 10 | 14.223 | 7.294 | −4.405 | 0.175 | +0.010 | 3, 3, 3 |
| O 11 | 5.638 | 2.048 | −4.341 | 0.169 | −0.047 | 2, 2, 2 |
| O 12 | 11.725 | 5.800 | −4.379 | 0.183 | 0.000 | 4, 4, 4 |
| O 13 | 12.047 | 8.999 | −4.402 | 0.262 | +0.026 | 2, 2, 2 |
| O 14 | 5.446 | 5.039 | −4.380 | 0.105 | +0.007 | 4, 4, 4 |
| O 15 | 12.206 | 11.028 | −2.840 | 0.095 | −0.091 | 3, 3, 3 |
| O 16 | 3.336 | 1.539 | −2.802 | 0.131 | −0.121 | 3, 3, 3 |
| O 17 | 9.715 | 9.494 | −2.829 | 0.088 | −0.078 | 3, 3, 3 |
| O 18 | 16.029 | 8.805 | −2.817 | 0.112 | −0.065 | 3, 3, 3 |
| O 19 | 9.655 | 2.200 | −2.715 | 0.187 | −0.163 | 4, 4, 4 |
| O 20 | 5.940 | 7.338 | −2.810 | 0.035 | −0.007 | 4, 4, 4 |
| O 21 | 12.332 | 3.669 | −2.775 | 0.069 | −0.031 | 4, 4, 4 |
| O 22 | 9.725 | 5.141 | −2.756 | 0.039 | −0.036 | 4, 4, 3 |
| O 23 | 16.079 | 5.896 | −2.859 | 0.071 | +0.069 | 4, 4, 4 |
| O 24 | 7.138 | 9.628 | −2.079 | held |  | 3, 3, 3 |
| O 25 | 13.526 | 8.805 | −2.066 | held |  | 3, 3, 3 |
| O 26 | 7.163 | 2.222 | −2.066 | held |  | 3, 3, 3 |
| O 27 | 13.510 | 1.393 | −2.062 | held |  | 4, 4, 4 |
| O 28 | 4.692 | 3.668 | −2.033 | held |  | 4, 4, 4 |
| O 29 | 11.057 | 7.346 | −2.015 | held |  | 4, 4, 4 |
| O 30 | 17.338 | 11.030 | −2.008 | held |  | 3, 3, 3 |
| O 31 | 7.163 | 5.094 | −1.994 | held |  | 4, 4, 4 |
| O 32 | 13.525 | 5.918 | −1.983 | held |  | 4, 4, 4 |
| O 33 | 8.934 | 11.031 | −0.592 | held |  | 3, 3, 3 |
| O 34 | 5.057 | 1.427 | −0.549 | held |  | 3, 3, 3 |
| O 35 | 11.405 | 9.598 | −0.547 | held |  | 3, 3, 3 |
| O 36 | 11.422 | 2.212 | −0.519 | held |  | 3, 3, 3 |
| O 37 | 5.034 | 5.894 | −0.517 | held |  | 4, 4, 4 |
| O 38 | 17.776 | 8.791 | −0.517 | held |  | 2, 2, 2 |
| O 39 | 11.397 | 5.115 | −0.516 | held |  | 4, 4, 4 |
| O 40 | 15.270 | 7.506 | −0.501 | held |  | 3, 3, 3 |
| O 41 | 8.900 | 3.507 | −0.488 | held |  | 3, 3, 3 |
| O 42 | 12.226 | 11.022 | 1.592 | held |  | 2, 2, 2 |
| O 43 | 3.337 | 1.420 | 1.604 | held |  | 4, 4, 4 |
| O 44 | 9.640 | 9.611 | 1.604 | held |  | 3, 3, 3 |
| O 45 | 12.306 | 3.675 | 1.617 | held |  | 4, 4, 4 |
| O 46 | 5.934 | 7.324 | 1.625 | held |  | 3, 3, 3 |
| O 47 | 9.848 | 2.193 | 1.632 | held |  | 2, 2, 2 |
| O 48 | 3.419 | 5.890 | 1.641 | held |  | 4, 4, 4 |
| O 49 | 16.162 | 8.779 | 1.643 | held |  | 2, 2, 2 |
| O 50 | 9.784 | 5.108 | 1.646 | held |  | 4, 4, 4 |
| O 51 | 16.516 | 11.053 | 3.173 | 0.113 | +0.084 | 3, 3, 3 |
| O 52 | 7.606 | 1.518 | 3.138 | 0.054 | +0.041 | 3, 3, 3 |
| O 53 | 14.065 | 9.630 | 3.029 | 0.162 | −0.083 | 3, 3, 2 |
| O 54 | 7.622 | 8.783 | 3.259 | 0.128 | +0.122 | 3, 3, 3 |
| O 55 | 14.022 | 2.310 | 3.609 | 0.474 | +0.467 | 4, 4, 4 |
| O 56 | 10.091 | 7.315 | 3.126 | 0.122 | −0.076 | 4, 4, 3 |
| O 57 | 3.736 | 3.691 | 3.573 | 0.369 | +0.359 | 4, 4, 4 |
| O 58 | 14.005 | 5.093 | 3.475 | 0.250 | +0.248 | 4, 4, 3 |
| O 59 | 7.638 | 5.960 | 3.694 | 0.472 | +0.465 | 4, 4, 4 |
| O 60 | 11.463 | 9.562 | 3.804 | 0.160 | −0.137 | 3, 3, 3 |
| O 61 | 5.086 | 8.818 | 4.062 | 0.112 | +0.108 | 3, 3, 3 |
| O 62 | 11.449 | 2.243 | 4.055 | 0.107 | +0.101 | 3, 3, 3 |
| O 63 | 5.031 | 1.447 | 3.966 | 0.064 | +0.008 | 4, 3, 3 |
| O 64 | 8.947 | 3.739 | 3.981 | 0.079 | −0.005 | 4, 3, 3 |
| O 65 | 15.301 | 7.326 | 4.069 | 0.070 | +0.065 | 4, 3, 2 |
| O 66 | 8.842 | 11.078 | 4.044 | 0.073 | +0.033 | 3, 3, 3 |
| O 67 | 11.424 | 5.129 | 4.174 | 0.155 | +0.149 | 4, 3, 2 |
| O 68 | 5.068 | 5.920 | 4.109 | 0.074 | +0.073 | 4, 3, 3 |
| O 69 | 13.069 | 11.003 | 5.436 | 0.134 | +0.009 | 3, 2, 3 |
| O 70 | 9.191 | 1.536 | 5.505 | 0.179 | +0.034 | 3, 2, 2 |
| O 71 | 15.651 | 9.603 | 5.504 | 0.040 | +0.032 | 3, 2, 2 |
| O 72 | 9.515 | 8.655 | 5.507 | 0.238 | +0.004 | 2, 1, 2 |
| K 73 | 3.163 | 5.674 | −5.783 | 0.672 | +0.495 | 6, 5, 5 |
| K 74 | 6.474 | 7.279 | −5.448 | 0.309 | +0.170 | 6, 4, 4 |
| K 75 | 12.876 | 3.652 | −5.440 | 0.272 | +0.176 | 6, 4, 4 |
| K 76 | 9.394 | 5.334 | −6.032 | 0.927 | +0.768 | 6, 5, 4 |
| K 77 | 7.315 | 5.227 | 0.732 | held |  | 6, 6, 6 |
| K 78 | 10.951 | 7.422 | 0.742 | held |  | 6, 6, 6 |
| K 79 | 4.618 | 3.601 | 0.755 | held |  | 6, 6, 6 |
| K 80 | 13.660 | 5.846 | 0.756 | held |  | 6, 6, 6 |
| Ag 81 | 9.471 | 1.981 | −5.251 | 0.219 | −0.030 | 6, 4, 4 |
| Ag 82 | 8.505 | 0.041 | −2.515 | 0.099 | −0.096 | 6, 6, 6 |
| Ag 83 | 13.710 | 1.759 | 0.739 | held |  | 6, 6, 6 |
| Ag 84 | 12.751 | 0.118 | 3.350 | 0.087 | −0.059 | 6, 6, 6 |
| Sb 85 | 6.300 | 3.570 | −5.561 | 0.169 | +0.104 | 6, 6, 6 |
| Sb 86 | 12.438 | 7.307 | −5.362 | 0.306 | −0.089 | 6, 5, 5 |
| Sb 87 | 8.473 | 11.040 | −2.544 | 0.012 | +0.001 | 6, 6, 6 |
| Sb 88 | 14.784 | 7.329 | −2.512 | 0.049 | +0.045 | 6, 6, 6 |
| Sb 89 | 11.584 | 1.815 | −2.567 | 0.112 | +0.102 | 6, 6, 6 |
| Sb 90 | 8.430 | 3.704 | −2.485 | 0.040 | +0.027 | 6, 6, 6 |
| Sb 91 | 5.284 | 1.838 | −2.436 | 0.044 | −0.019 | 6, 6, 6 |
| Sb 92 | 11.656 | 9.194 | −2.427 | 0.055 | −0.028 | 6, 6, 6 |
| Sb 93 | 11.620 | 5.482 | −2.438 | 0.033 | −0.007 | 6, 6, 6 |
| Sb 94 | 5.272 | 5.498 | −2.497 | 0.058 | +0.056 | 6, 6, 6 |
| Sb 95 | 17.956 | 9.178 | −2.497 | 0.073 | +0.065 | 6, 6, 6 |
| Sb 96 | 10.595 | 11.038 | 0.519 | held |  | 6, 6, 6 |
| Sb 97 | 10.625 | 3.682 | 0.562 | held |  | 6, 6, 6 |
| Sb 98 | 4.269 | 7.336 | 0.569 | held |  | 6, 6, 6 |
| Sb 99 | 12.738 | 11.008 | 3.480 | 0.022 | +0.003 | 6, 6, 6 |
| Sb 100 | 6.278 | 7.402 | 3.511 | 0.105 | −0.042 | 6, 5, 5 |
| Sb 101 | 3.196 | 1.746 | 3.492 | 0.087 | −0.063 | 6, 5, 5 |
| Sb 102 | 12.617 | 3.701 | 3.527 | 0.107 | −0.035 | 6, 5, 5 |
| Sb 103 | 9.508 | 1.837 | 3.602 | 0.042 | +0.038 | 6, 6, 6 |
| Sb 104 | 15.872 | 9.194 | 3.613 | 0.050 | +0.048 | 6, 6, 6 |
| Sb 105 | 3.194 | 5.603 | 3.528 | 0.114 | −0.046 | 6, 5, 5 |
| Sb 106 | 9.588 | 5.514 | 3.515 | 0.079 | −0.064 | 6, 5, 5 |
| Sb 107 | 9.543 | 9.189 | 3.700 | 0.115 | +0.113 | 6, 6, 6 |
| Sb 108 | 14.753 | 11.048 | 6.438 | 0.149 | −0.100 | 6, 3, 3 |
| Hg 109 | 9.696 | 9.372 | −5.373 | 0.988 | −0.630 | 1, 1, 0 |
| Hg 110 | 3.433 | 1.673 | −5.426 | 0.820 | −0.543 | 1, 1, 0 |
| Hg 111 | 7.213 | 0.213 | −5.085 | 0.200 | −0.052 | 1, 1, 1 |
| Hg 112 | 16.107 | 10.218 | −4.955 | 0.424 | −0.091 | 1, 1, 1 |
| Hg 113 | 14.626 | 9.738 | 0.017 | held |  | 1, 1, 1 |
| Hg 114 | 8.172 | 1.272 | 0.050 | held |  | 1, 1, 1 |
| Hg 115 | 11.312 | 0.109 | 0.883 | held |  | 1, 1, 1 |
| Hg 116 | 7.319 | 9.958 | 0.974 | held |  | 1, 1, 1 |
| Tl 117 | 2.052 | 3.536 | −1.464 | held |  | 6, 6, 6 |
| Tl 118 | 8.389 | 7.541 | −1.431 | held |  | 6, 6, 6 |
| Tl 119 | 6.485 | 3.443 | 5.002 | 0.484 | +0.447 | 6, 6, 6 |
| Tl 120 | 11.771 | 8.275 | 6.027 | 1.844 | +1.438 | 6, 6, 3 |

These are the cut slab's bonds that have an atom within 2 Å of the outermost ones, with the same pairs of atoms after relaxing.

| Bond | Count | Mean and range as cut (Å) | Relaxed (Å) |
| --- | --- | --- | --- |
| Ag–O | 4 | 2.545 (2.47 to 2.65) | 2.401 (2.24 to 2.55) |
| Hg–Hg | 2 | 2.622 (2.58 to 2.66) | 3.046 (2.74 to 3.35) |
| K–O | 18 | 2.656 (2.58 to 2.74) | 2.781 (2.59 to 3.30) |
| Sb–O | 18 | 1.983 (1.95 to 2.04) | 1.982 (1.86 to 2.08) |
| Tl–O | 12 | 2.788 (2.52 to 3.08) | 3.331 (2.59 to 4.65) |

No surface stress is taken from this slab, since a held atom is under more than 0.5 eV/Å or has lost a neighbour.

#### The (010) face

The slab has 60 atoms in 1 repeat of the crystal, and as cut is 8.7 Å thick between its outermost atoms, with 15.6 Å of vacuum. Its surface cell is 7.378 by 12.744 Å at 106.7°, with an area of 90.05 Å², and its k-mesh is 3×2×1. The cut breaks 7 Sb–O bonds, 3 K–O bonds and 2 Tl–O bonds in each surface cell. For speed the projectors are applied in real space, here and in the crystal's run. Its two sides differ, so a dipole correction is applied, and the energy is the mean of the two. The 20 atoms nearest the middle are held.

The crystal itself is calculated first, in a cell with the same surface vectors and a 3×2×2 mesh, so that errors of the mesh cancel. VASP printed:

```
  FREE ENERGIE OF THE ION-ELECTRON SYSTEM (eV)
  ---------------------------------------------------
  free  energy   TOTEN  =      -969.12276027 eV

  energy  without entropy=     -969.12276027  energy(sigma->0) =     -969.12276027

 POSITION                                       TOTAL-FORCE (eV/Angst)
 -----------------------------------------------------------------------------------
      3.55720      9.14179      1.67017         0.000064      0.003052     -0.000140
      3.57583      6.47685      7.32673        -0.003256      0.003182     -0.007856
      2.08290      4.29845      8.57833        -0.000333      0.000972      0.000477
     -2.37847     11.27074      0.42937        -0.013226     -0.002263      0.001428
      2.07308     11.31996      0.35451         0.017373     -0.009212      0.007018
     -2.38437      4.31134      8.62401         0.002527     -0.000259      0.001742
     -0.12827      9.74066      0.38023         0.001675     -0.007563      0.003284
     -0.15987      8.03869      4.00003        -0.001309     -0.001428     -0.000113
      1.33908     10.19164      2.78973        -0.003013     -0.001091      0.001573
     -1.58534      7.54011      1.53051         0.000181      0.001488      0.005822
      1.34018      7.58625      1.57660        -0.001959     -0.000162      0.000256
     -1.56938     10.26184      2.79827        -0.002690     -0.001604     -0.002478
     -0.08180      3.56469      4.83840         0.002426     -0.004783     -0.000948
     -0.08454      5.32049      1.13166         0.002886      0.008625     -0.003419
      5.86067      3.15054      2.35181        -0.004429     -0.003726      0.004201
      1.31896      5.76380      3.58777        -0.010710     -0.005861      0.000447
     -1.48937      5.76404      3.64591         0.002186     -0.005487     -0.008252
      1.37506      3.18087      2.32998         0.007831     -0.004467      0.003472
      3.61024      4.38344      3.49756         0.004854     -0.008062     -0.000385
      3.66781      2.50876      7.13638         0.000472     -0.004059      0.000612
      5.04444      4.67223      5.92636        -0.007246     -0.012884     -0.001147
      2.20927      2.06313      4.63050        -0.004068      0.003452      0.002576
      5.02918      2.05400      4.67312        -0.000757      0.003303      0.000475
      2.14687      4.65635      5.90908        -0.002441      0.002007      0.000512
      3.59561     -1.94253      7.97553        -0.002628      0.006240      0.000244
      3.60733     -0.21459      4.25844         0.001615      0.011719     -0.007519
      2.16505     -2.38811      5.50271         0.003290      0.001703     -0.000766
      5.06226      0.22919      6.67128        -0.007350     -0.004504      0.000993
      2.15666      0.23278      6.71995        -0.001717     -0.001753     -0.000036
      4.99247     -2.40503      5.48852        -0.003251      0.000680      0.001481
     -0.09897     -1.45142      6.50818        -0.000426      0.006459      0.002456
     -0.02131      1.36386      0.87602         0.000275     -0.005997      0.003975
      1.32908     -0.86072      9.04073         0.004922      0.001346     -0.003497
      5.82012     -3.46515      7.84100         0.014439      0.004086      0.002809
      1.33589     -3.48869      7.82019        -0.010434      0.011620      0.005056
      5.88776     -0.82840      9.00403        -0.005958      0.000784     -0.001120
      3.68678      3.67622      0.95769         0.002818      0.010897     -0.000940
      2.12900      1.67119      9.04152         0.003629     -0.004601     -0.000805
     -0.00332      0.91794      5.36688        -0.000084     -0.002950      0.000893
      5.79551      0.42916      2.70392         0.008360     -0.001061      0.007105
      0.01550      4.59678      7.14937        -0.006062     -0.004623      0.003263
      1.64192      7.12747      5.76947         0.006438      0.005539     -0.004006
      3.60440      7.80814      8.80351        -0.004175      0.003067      0.004148
      3.57654      4.49067      7.27066         0.002279     -0.003398     -0.006869
     -1.99304      9.42389      1.05210         0.007451      0.000757      0.001920
      1.73837      9.43006      1.02120        -0.008478      0.008337     -0.005020
     -0.10684      6.69180      2.54391        -0.000800     -0.006318      0.002823
     -0.08141      3.34635      0.99158         0.000015     -0.004550     -0.001334
      1.74172      3.89960      4.12246         0.010333      0.002998     -0.001881
      5.46377      3.88351      4.14650        -0.012935      0.002008     -0.002005
      3.59464      1.14228      5.69535         0.002944     -0.005437     -0.001409
     -0.09947     10.02430      4.11300        -0.001987      0.004287      0.009703
      5.40451     -1.61853      7.26391         0.002552     -0.003488      0.008736
      1.77126     -1.63461      7.29395        -0.001914      0.000528      0.004792
      0.19734      7.23803      8.21976        -0.014305     -0.002003     -0.013293
     -1.25132      6.95784      6.00477         0.013600     -0.003306      0.001170
      3.63000      6.79140      3.62774        -0.002593      0.016877      0.013626
      3.66093      9.08462      4.81348         0.002821      0.000825     -0.019341
     -1.16518      2.07703      8.33737         0.007696      0.004118     -0.006338
      2.54111      0.67845      1.90021         0.002578     -0.004055     -0.008173
 -----------------------------------------------------------------------------------
    total drift:                                0.014405      0.003709      0.007861
```

Its 60 atoms have −969.1228 eV, or −16.15205 eV each, and its largest force is 0.022 eV/Å. Those leftover forces are taken off the slab's, and the work that they do is added back to its energy, so that only the face moves the atoms.

The slab's point 1:

```
       N       E                     dE             d eps       ncg     rms          rms(c)
DAV:   1    -0.954529249827E+03   -0.95453E+03   -0.12371E+01  5064   0.294E+01    0.446E+00
DAV:   2    -0.954562557962E+03   -0.33308E-01   -0.15074E+00  5528   0.879E+00    0.316E+00
DAV:   3    -0.954528985360E+03    0.33573E-01   -0.21585E-01  5696   0.464E+00    0.230E+00
DAV:   4    -0.954524516787E+03    0.44686E-02   -0.18325E-01  5664   0.602E+00    0.102E+00
DAV:   5    -0.954524149976E+03    0.36681E-03   -0.57510E-02  5696   0.207E+00    0.911E-01
DAV:   6    -0.954524753594E+03   -0.60362E-03   -0.89249E-03  5696   0.694E-01    0.747E-01
DAV:   7    -0.954523477538E+03    0.12761E-02   -0.54087E-03  5384   0.964E-01    0.431E-01
DAV:   8    -0.954523658652E+03   -0.18111E-03   -0.53741E-03  5600   0.698E-01    0.163E-01
DAV:   9    -0.954523597636E+03    0.61015E-04   -0.15735E-03  4920   0.469E-01    0.683E-02
DAV:  10    -0.954523680642E+03   -0.83005E-04   -0.43210E-04  3904   0.178E-01    0.426E-02
DAV:  11    -0.954523723763E+03   -0.43121E-04   -0.83861E-05  2896   0.836E-02    0.336E-02
DAV:  12    -0.954523834638E+03   -0.11088E-03   -0.77413E-05  2880   0.109E-01    0.124E-02
DAV:  13    -0.954523865390E+03   -0.30753E-04   -0.28340E-05  2280   0.686E-02    0.938E-03
DAV:  14    -0.954523902083E+03   -0.36693E-04   -0.19546E-05  2224   0.620E-02    0.873E-03
DAV:  15    -0.954523954257E+03   -0.52174E-04   -0.32400E-05  2384   0.574E-02    0.541E-03
DAV:  16    -0.954524018752E+03   -0.64495E-04   -0.21147E-05  2320   0.644E-02    0.503E-03
DAV:  17    -0.954524050689E+03   -0.31937E-04   -0.14411E-04  2880   0.462E-02    0.905E-03
DAV:  18    -0.954524062909E+03   -0.12220E-04   -0.13311E-05  2240   0.576E-02
   1 F= -.95452406E+03 E0= -.95452406E+03  d E =-.403937E-08

  FREE ENERGIE OF THE ION-ELECTRON SYSTEM (eV)
  ---------------------------------------------------
  free  energy   TOTEN  =      -954.52406291 eV

  energy  without entropy=     -954.52406290  energy(sigma->0) =     -954.52406291

 dipolmoment           0.000000      0.000000      0.065689 electrons x Angstroem

 POSITION                                       TOTAL-FORCE (eV/Angst)
 -----------------------------------------------------------------------------------
      3.61810      4.03146      7.60767         0.018810      0.045326      0.082615
      1.34709      5.38340      7.33428         0.040912      0.011534      0.069126
     -1.70863      5.78161      7.94118        -0.017101     -0.040746      0.079128
     -0.00723      9.02693      7.09743        -0.021307      0.162450      0.267761
     -0.03922     12.03343      8.42400        -0.005986      0.017587      0.055071
      2.11476      2.02830      8.93887        -0.063215      0.097924     -0.058313
      5.03360      2.08887      8.94955         0.079855      0.106968     -0.069314
     -0.11387      3.36507      8.60101         0.060582      0.111957     -0.093339
      1.42689      9.76293      9.72302        -0.030196     -0.017651      0.051025
     -1.53518      9.82630      9.68642        -0.050768     -0.051665      0.016056
      2.15642      4.69319     10.13180        -0.024782     -0.020885     -0.115273
      5.13844      4.60943     10.33758        -0.028631     -0.069673     -0.168953
      3.61333     10.75412     10.79062         0.269862     -0.397842     -0.358589
      5.06226      0.22919     10.95371        -0.514808      0.042851     -0.823324
      2.15666      0.23278     11.00239         0.440924      0.031713     -0.869203
      3.66781      2.50876     11.41882        -0.270014      0.159954     -0.340313
      3.57583      6.47685     11.60916        -0.099860     -0.216876     -0.121788
     -2.32987      8.71685     12.10262         0.368755     -0.065921     -0.699058
      2.15435      8.74039     12.12344        -0.212128     -0.098648     -0.298287
     -0.07016     10.26301     12.25797         0.049522     -0.276156     -0.756770
      2.08290      4.29845     12.86077         0.679190     -0.114072     -0.643625
      4.99369      4.31134     12.90644        -0.960877      0.047092     -0.580511
      2.22200     11.37714     13.28647        -0.166823     -0.101868     -0.768165
     -2.33668     11.34482     13.32317         0.008396     -0.206769     -0.675085
      2.02110      6.91869     14.02382         0.036531      0.107545     -0.152198
     -0.13199      5.20365     13.76482         0.016469      0.051889     -0.308959
      5.12634      6.90248     14.06608        -0.020045      0.116039     -0.151113
      3.59811      9.06592     14.57231        -0.037839     -0.141782     -0.269616
     -0.02642      0.97386     14.78841        -0.029949      0.071284      0.015388
      5.68499      3.12107     15.10843         0.041763     -0.094171     -0.019697
      1.31759      3.27495     15.36196        -0.079757     -0.037443     -0.006247
      3.54285      5.00088     15.41505        -0.069612      0.081368     -0.177069
     -2.25984     10.89984     15.96053        -0.006224      0.025468     -0.033854
      2.18620     10.96179     16.01156         0.126057      0.033426     -0.140837
      0.51189      6.02717     16.12654         0.295159      0.020439     -0.118730
     -0.71308      5.31455     16.36157        -0.204609     -0.150559     -0.089646
     -0.13057      0.68140      9.21354         0.027917     -0.009489      0.024240
      2.12900      1.67119     13.32396        -0.074588     -0.109177      0.238337
      0.00395     11.53951     14.86825         0.047539     -0.002020      0.061554
      1.67289      8.47620     16.36181         0.043947     -0.005277      0.057025
      1.81667      7.22129     10.28635        -0.053092      0.054957     -0.123903
      0.01550      4.59678     11.43180        -0.093789     -0.142921      0.224777
     -0.01159     10.14355      8.53519         0.019100      0.039120     -0.363539
      1.80466      3.86395      8.40177         0.177102     -0.175835      0.045261
      5.36009      3.97866      8.51782        -0.134573     -0.093860      0.116047
      3.59790      1.16149      9.96824         0.012416     -0.056784      0.077918
      1.73874     10.58701     11.54635         1.425931      0.919879      1.821697
      3.57654      4.49067     11.55310         0.271831     -0.201381      1.370262
     -1.89451     10.57093     11.57639        -1.432881      0.605072      2.026370
      3.60440      7.80814     13.08595         1.152211      0.169272      1.397498
      3.60946     11.13528     14.76708        -0.147385     -0.003488      0.554694
      1.68886      5.05386     14.66866        -0.070221      0.043467      0.460016
      5.41342      5.04294     14.66717         0.073372      0.016601      0.468344
     -0.22470      2.32912     16.18402        -0.036203      0.088523     -0.145235
      2.82000      6.84643      7.70421        -0.036369     -0.068629      0.053198
      3.96844      8.73437      9.08899         0.016059      0.039628      0.079640
     -0.74673      6.76067      9.68114        -0.094990     -0.082233      0.012254
      0.19734      7.23803     12.50220        -1.022652      0.059841     -0.232315
      6.21288      2.07703     12.61981         0.303408     -0.331061     -0.014167
     -2.04772      8.67859     16.35773         0.007654      0.005706      0.061734
 -----------------------------------------------------------------------------------
    total drift:                               -0.016330     -0.009432     -0.053024
```

The slab's point 2, which is its lowest:

```
       N       E                     dE             d eps       ncg     rms          rms(c)
DAV:   1    -0.877082948047E+03   -0.87708E+03   -0.11230E+03  4536   0.196E+02    0.709E+01
DAV:   2    -0.950689475305E+03   -0.73607E+02   -0.81176E+02  5448   0.973E+01    0.135E+01
DAV:   3    -0.954521833450E+03   -0.38324E+01   -0.43612E+01  5600   0.297E+01    0.128E+01
DAV:   4    -0.954909160673E+03   -0.38733E+00   -0.65935E+00  5648   0.119E+01    0.113E+01
DAV:   5    -0.954886246585E+03    0.22914E-01   -0.16114E+00  5696   0.480E+00    0.974E+00
DAV:   6    -0.954738093491E+03    0.14815E+00   -0.51581E-01  5680   0.316E+00    0.740E+00
DAV:   7    -0.954546406541E+03    0.19169E+00   -0.63693E-01  5432   0.360E+00    0.301E+00
DAV:   8    -0.954585690020E+03   -0.39283E-01   -0.47243E-01  5696   0.243E+00    0.204E+00
DAV:   9    -0.954591112690E+03   -0.54227E-02   -0.63328E-02  5608   0.106E+00    0.192E+00
DAV:  10    -0.954591962900E+03   -0.85021E-03   -0.23906E-02  5328   0.103E+00    0.118E+00
DAV:  11    -0.954594798149E+03   -0.28352E-02   -0.16458E-02  5168   0.764E-01    0.418E-01
DAV:  12    -0.954593805519E+03    0.99263E-03   -0.90056E-03  5032   0.704E-01    0.376E-01
DAV:  13    -0.954594102501E+03   -0.29698E-03   -0.44488E-03  5136   0.317E-01    0.383E-01
DAV:  14    -0.954593797452E+03    0.30505E-03   -0.11277E-03  4344   0.199E-01    0.249E-01
DAV:  15    -0.954593739071E+03    0.58381E-04   -0.76365E-04  4256   0.118E-01    0.130E-01
DAV:  16    -0.954593805058E+03   -0.65987E-04   -0.25956E-04  3680   0.855E-02    0.858E-02
DAV:  17    -0.954593880778E+03   -0.75720E-04   -0.62214E-05  2832   0.779E-02    0.485E-02
DAV:  18    -0.954593981702E+03   -0.10092E-03   -0.86701E-05  2936   0.609E-02    0.233E-02
DAV:  19    -0.954594009024E+03   -0.27322E-04   -0.31203E-05  2424   0.601E-02    0.163E-02
DAV:  20    -0.954594052723E+03   -0.43698E-04   -0.18140E-05  2272   0.487E-02    0.105E-02
DAV:  21    -0.954594101222E+03   -0.48500E-04   -0.24300E-05  2288   0.492E-02    0.679E-03
DAV:  22    -0.954594144567E+03   -0.43345E-04   -0.21513E-05  2256   0.490E-02    0.797E-03
DAV:  23    -0.954594158528E+03   -0.13961E-04   -0.13693E-05  2240   0.493E-02
   1 F= -.95459416E+03 E0= -.95459416E+03  d E =-.124258E-11

  FREE ENERGIE OF THE ION-ELECTRON SYSTEM (eV)
  ---------------------------------------------------
  free  energy   TOTEN  =      -954.59415853 eV

  energy  without entropy=     -954.59415853  energy(sigma->0) =     -954.59415853

 dipolmoment           0.000000      0.000000     -0.059829 electrons x Angstroem

 POSITION                                       TOTAL-FORCE (eV/Angst)
 -----------------------------------------------------------------------------------
      3.64761      4.00301      7.59114         0.009702     -0.005209      0.022188
      1.42047      5.42462      7.37039         0.028673     -0.012079      0.011786
      5.62826      5.80421      8.00537        -0.044279      0.025699      0.015934
     -0.04396      9.08783      7.07778        -0.009397      0.024639      0.014507
     -0.04439     12.06780      8.42284         0.001039      0.035371      0.018127
      2.11812      2.04004      8.94329         0.002421      0.004252      0.022888
      5.05867      2.08557      8.96113        -0.011358      0.002155      0.021478
     -0.09964      3.37654      8.49108        -0.005357      0.008037      0.017808
      1.40294      9.77429      9.72193         0.010098      0.014683      0.035125
     -1.52575      9.84349      9.69393         0.011988      0.005312      0.036742
      2.16459      4.69062     10.12078         0.013561      0.001847      0.033547
      5.14286      4.57226     10.33911        -0.008827      0.002966      0.030462
      3.61333     10.75412     10.79062         0.220557     -0.460595     -0.446079
      5.06226      0.22919     10.95371        -0.434735      0.009092     -0.755012
      2.15666      0.23278     11.00239         0.435769      0.095947     -0.852259
      3.66781      2.50876     11.41882        -0.285641      0.165205     -0.218446
      3.57583      6.47685     11.60916        -0.121980     -0.247212     -0.207023
     -2.32987      8.71685     12.10262         0.306567     -0.004450     -0.782284
      2.15435      8.74039     12.12344        -0.185800     -0.047162     -0.438250
     -0.07016     10.26301     12.25797         0.061188     -0.251888     -0.694228
      2.08290      4.29845     12.86077         0.672356     -0.105141     -0.585190
      4.99369      4.31134     12.90644        -0.949008      0.089436     -0.471092
      2.22200     11.37714     13.28647        -0.078142     -0.081206     -0.616313
     -2.33668     11.34482     13.32317        -0.102923     -0.184708     -0.497664
      2.00561      6.92913     14.00201         0.034378     -0.016910      0.043141
     -0.13199      5.21060     13.74204        -0.010658     -0.024349      0.067174
      5.14682      6.91292     14.04262        -0.012977     -0.004114      0.031631
      3.60114      9.06369     14.56090         0.008823      0.023324      0.051922
     -0.04802      0.97896     14.79682         0.001419     -0.008536      0.024482
      5.66883      3.12711     15.10007         0.006877     -0.003790      0.028153
      1.30432      3.27960     15.34575        -0.005047     -0.010516      0.015634
      3.53585      5.05195     15.39002         0.006161      0.003735      0.005041
     -2.25349     10.90911     15.96650        -0.012571      0.011186      0.026023
      2.19223     10.94699     16.02495        -0.012801     -0.004891      0.043641
      0.53008      6.01702     16.12557         0.003424      0.000202      0.004820
     -0.70519      5.29446     16.34943        -0.004588      0.002666     -0.009711
     -0.10785      0.69201      9.22811        -0.007082     -0.003801     -0.010517
      2.12900      1.67119     13.32396        -0.073957     -0.136648      0.238607
      0.01977     11.52677     14.88554         0.004699      0.008876     -0.032624
      1.73126      8.45693     16.40429         0.012019     -0.011385     -0.023974
      1.76947      7.22467     10.24369        -0.003939     -0.002648      0.008193
      0.01550      4.59678     11.43180        -0.021491     -0.204396      0.210108
     -0.02438     10.18067      8.51969         0.001077     -0.002657     -0.038402
      1.83154      3.86440      8.38583        -0.010783      0.006798     -0.041909
      5.37434      3.96602      8.51661        -0.010206     -0.012863     -0.023756
      3.60290      1.16585      9.97667         0.009270      0.002024     -0.057831
      1.73874     10.58701     11.54635         1.158969      0.847535      1.900182
      3.57654      4.49067     11.55310         0.187888     -0.126801      1.357849
     -1.89451     10.57093     11.57639        -1.118547      0.654966      2.129525
      3.60440      7.80814     13.08595         1.062504      0.117421      1.091838
      3.60577     11.13719     14.78989         0.023584      0.000315     -0.142562
      1.68036      5.06310     14.67036        -0.017206      0.014691     -0.098985
      5.41741      5.05548     14.66850         0.013517     -0.000646     -0.083796
     -0.23906      2.34935     16.17667        -0.002819      0.013168     -0.025418
      2.97920      6.80656      7.76164         0.023412     -0.027952      0.000610
      3.91643      8.78028      9.18915        -0.010463      0.014887      0.013480
     -0.84794      6.76776      9.79845        -0.030894     -0.005699     -0.023499
      0.19734      7.23803     12.50220        -1.003404      0.157364     -0.328058
      6.21288      2.07703     12.61981         0.283155     -0.332680     -0.047557
     -2.03098      8.69528     16.36780        -0.008215     -0.022869     -0.020208
 -----------------------------------------------------------------------------------
    total drift:                               -0.037982      0.020246     -0.232792
```

The whole job in r²SCAN+rVV10, with the crystal's run, took 72 minutes on a machine with 16 CPU cores. For each point the relaxation's driver returned the following. Its force is the largest on a free atom, after the crystal's are taken off.

| Point | Energy (eV) | Work added back (eV) | Largest force (eV/Å) | Surface energy (J/m²) | Expected further fall (J/m²) | Electronic cycles |
| --- | --- | --- | --- | --- | --- | --- |
| 1 | −954.5241 | 0.0081 | 0.575 | 1.2994 | 0.0058 | 18 |
| 2 | −954.5942 | 0.0065 | 0.143 | 1.2930 | 0.0008 | 23 |

At the lowest point, γ = (E_slab + W − N e_crystal)/2A = (−954.5942 + (0.0065) − 60 × (−16.15205))/(2 × 90.05) = 0.08070 eV/Å², or 1.293 J/m². PET-MAD gave 1.299. The largest force on a held atom is 2.49 eV/Å. The relaxation ends here, since a further step is expected to gain under 0.004 J/m².

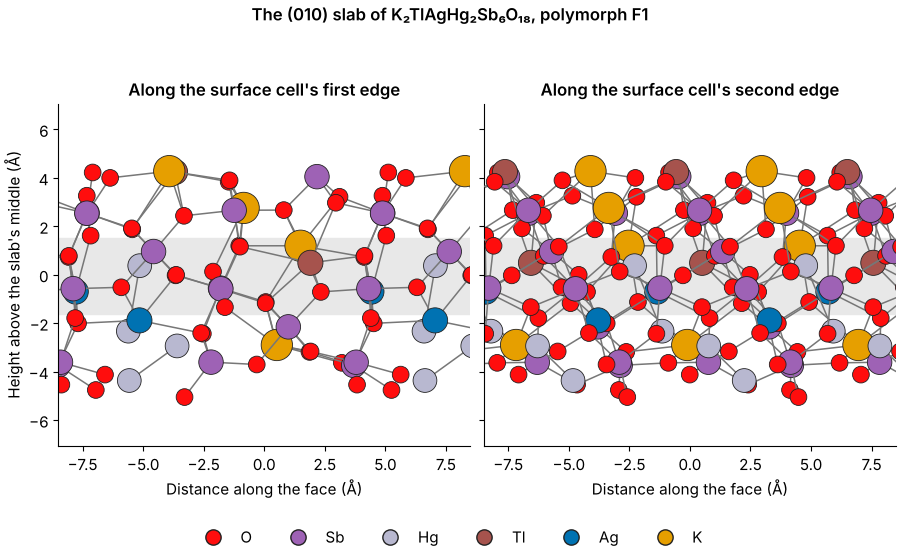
The (010) slab at its lowest point in DFT, seen edge on from two directions, with vacuum above and below. The grey band spans the atoms that were held where the crystal has them.

To test the thickness, the same cut is relaxed in PET-MAD with more repeats and a deeper skin of free atoms, in the cut's own symmetry. It returned:

| Atoms | Thickness (Å) | Energy (eV) | Crystal's energy per atom (eV) | γ (J/m²) |
| --- | --- | --- | --- | --- |
| 60 | 8.70 | −349.9752 | −6.076306 | 1.2991 |
| 120 | 18.09 | −715.5885 | −6.076306 | 1.2070 |
| 180 | 27.49 | −1080.2897 | −6.076306 | 1.1961 |

Once relaxed it has K, Tl, O and Sb outermost on top and O below. The atom that moved most is O 4, by 1.60 Å. The atoms are numbered in the order of VASP's output. In the table x and y lie in the face and z is the height above the slab's middle, all in Å. The move is from the atom's place in the crystal, and a positive outward move is away from the middle. Neighbours are counted out to the bonds' cutoffs.

| Atom | x | y | z | Move | Outward | Neighbours in the crystal, as cut and relaxed |
| --- | --- | --- | --- | --- | --- | --- |
| O 1 | 3.648 | 4.003 | −4.537 | 0.426 | +0.189 | 3, 2, 2 |
| O 2 | 1.420 | 5.425 | −4.758 | 0.613 | +0.500 | 3, 2, 1 |
| O 3 | −1.750 | 5.804 | −4.123 | 0.275 | −0.077 | 2, 1, 1 |
| O 4 | −0.044 | 9.088 | −5.051 | 1.602 | +1.205 | 3, 2, 1 |
| O 5 | −0.044 | 12.068 | −3.706 | 0.142 | +0.118 | 4, 2, 2 |
| O 6 | 2.118 | 2.040 | −3.185 | 0.099 | −0.030 | 4, 3, 3 |
| O 7 | 5.059 | 2.086 | −3.167 | 0.044 | −0.006 | 4, 3, 3 |
| O 8 | −0.100 | 3.377 | −3.637 | 0.658 | +0.630 | 4, 4, 3 |
| O 9 | 1.403 | 9.774 | −2.406 | 0.094 | +0.049 | 3, 3, 3 |
| O 10 | −1.526 | 9.843 | −2.434 | 0.098 | +0.091 | 2, 2, 2 |
| O 11 | 2.165 | 4.691 | −2.008 | 0.081 | +0.071 | 4, 4, 4 |
| O 12 | 5.143 | 4.572 | −1.789 | 0.191 | −0.130 | 3, 3, 3 |
| O 13 | 3.613 | 10.754 | −1.338 | held |  | 3, 3, 3 |
| O 14 | 5.062 | 0.229 | −1.175 | held |  | 4, 4, 4 |
| O 15 | 2.157 | 0.233 | −1.126 | held |  | 4, 4, 4 |
| O 16 | 3.668 | 2.509 | −0.710 | held |  | 4, 4, 4 |
| O 17 | 3.576 | 6.477 | −0.519 | held |  | 3, 3, 3 |
| O 18 | −2.330 | 8.717 | −0.026 | held |  | 2, 2, 2 |
| O 19 | 2.154 | 8.740 | −0.005 | held |  | 3, 3, 3 |
| O 20 | −0.070 | 10.263 | 0.130 | held |  | 3, 3, 3 |
| O 21 | 2.083 | 4.298 | 0.732 | held |  | 4, 4, 4 |
| O 22 | 4.994 | 4.311 | 0.778 | held |  | 4, 4, 4 |
| O 23 | 2.222 | 11.377 | 1.158 | held |  | 4, 4, 4 |
| O 24 | −2.337 | 11.345 | 1.195 | held |  | 4, 4, 4 |
| O 25 | 2.006 | 6.929 | 1.874 | 0.064 | −0.031 | 3, 3, 3 |
| O 26 | −0.132 | 5.211 | 1.614 | 0.336 | −0.317 | 3, 3, 3 |
| O 27 | 5.147 | 6.913 | 1.914 | 0.189 | −0.065 | 3, 3, 3 |
| O 28 | 3.601 | 9.064 | 2.433 | 0.112 | +0.006 | 4, 4, 4 |
| O 29 | −0.048 | 0.979 | 2.668 | 0.096 | −0.013 | 4, 4, 4 |
| O 30 | 5.669 | 3.127 | 2.972 | 0.151 | −0.109 | 3, 3, 3 |
| O 31 | 1.304 | 3.280 | 3.217 | 0.145 | +0.091 | 3, 3, 3 |
| O 32 | 3.536 | 5.052 | 3.262 | 0.332 | +0.041 | 2, 2, 2 |
| O 33 | −2.253 | 10.909 | 3.838 | 0.091 | −0.042 | 4, 3, 3 |
| O 34 | 2.192 | 10.947 | 3.897 | 0.020 | −0.005 | 4, 3, 3 |
| O 35 | 0.530 | 6.017 | 3.997 | 0.895 | −0.343 | 3, 2, 2 |
| O 36 | −0.705 | 5.294 | 4.221 | 1.047 | −0.127 | 3, 2, 1 |
| K 37 | −0.108 | 0.692 | −2.900 | 0.489 | +0.421 | 6, 6, 6 |
| K 38 | 2.129 | 1.671 | 1.196 | held |  | 6, 6, 6 |
| K 39 | 0.020 | 11.527 | 2.757 | 0.258 | +0.249 | 6, 5, 5 |
| K 40 | 1.731 | 8.457 | 4.276 | 0.450 | +0.022 | 6, 4, 4 |
| Ag 41 | 1.769 | 7.225 | −1.885 | 0.250 | −0.192 | 6, 6, 4 |
| Ag 42 | 0.015 | 4.597 | −0.697 | held |  | 6, 6, 5 |
| Sb 43 | −0.024 | 10.181 | −3.609 | 0.213 | −0.124 | 6, 4, 4 |
| Sb 44 | 1.832 | 3.864 | −3.743 | 0.098 | +0.019 | 6, 5, 5 |
| Sb 45 | 5.374 | 3.966 | −3.612 | 0.150 | −0.088 | 6, 5, 5 |
| Sb 46 | 3.603 | 1.166 | −2.152 | 0.025 | +0.001 | 6, 6, 6 |
| Sb 47 | 1.739 | 10.587 | −0.582 | held |  | 6, 6, 6 |
| Sb 48 | 3.577 | 4.491 | −0.575 | held |  | 6, 6, 6 |
| Sb 49 | −1.895 | 10.571 | −0.552 | held |  | 6, 6, 6 |
| Sb 50 | 3.604 | 7.808 | 0.958 | held |  | 6, 6, 6 |
| Sb 51 | 3.606 | 11.137 | 2.662 | 0.120 | +0.120 | 6, 6, 6 |
| Sb 52 | 1.680 | 5.063 | 2.542 | 0.071 | −0.029 | 6, 6, 6 |
| Sb 53 | 5.417 | 5.055 | 2.540 | 0.095 | −0.062 | 6, 6, 6 |
| Sb 54 | −0.239 | 2.349 | 4.048 | 0.144 | −0.046 | 6, 3, 3 |
| Hg 55 | 2.979 | 6.807 | −4.367 | 0.668 | +0.149 | 1, 1, 1 |
| Hg 56 | 3.916 | 8.780 | −2.939 | 0.408 | −0.093 | 1, 1, 1 |
| Hg 57 | −0.848 | 6.768 | −2.330 | 0.662 | +0.489 | 1, 1, 1 |
| Hg 58 | 0.197 | 7.238 | 0.374 | held |  | 1, 1, 1 |
| Tl 59 | 6.213 | 2.077 | 0.491 | held |  | 6, 6, 6 |
| Tl 60 | −2.031 | 8.695 | 4.239 | 1.210 | +0.789 | 6, 4, 3 |

These are the cut slab's bonds that have an atom within 2 Å of the outermost ones, with the same pairs of atoms after relaxing.

| Bond | Count | Mean and range as cut (Å) | Relaxed (Å) |
| --- | --- | --- | --- |
| Ag–O | 3 | 2.604 (2.53 to 2.68) | 3.564 (3.19 to 4.10) |
| Hg–Hg | 1 | 2.582 (2.58) | 2.610 (2.61) |
| K–O | 14 | 2.662 (2.57 to 2.79) | 2.707 (2.52 to 2.92) |
| Sb–O | 39 | 1.984 (1.95 to 2.03) | 1.980 (1.81 to 2.11) |
| Tl–O | 6 | 2.749 (2.52 to 2.84) | 2.803 (2.26 to 3.65) |

No surface stress is taken from this slab, since a held atom is under more than 0.5 eV/Å or has lost a neighbour.

By Tersoff and Hamann's rule, an STM's current follows the density of the states between the Fermi level and the bias, at the tip. The tip is set to follow the density that those states have on average 2.5 Å above the outermost atom, or 8 times their largest near 5 Å if that is more. From VASP's partial densities the program returned:

| States | Window on the slab's zero (eV) | Levels in it | Density followed (e/Å³) | Lowest and highest tip (Å) | Corrugation (Å) |
| --- | --- | --- | --- | --- | --- |
| filled | −1.87 to −1.36 | 9 | 7.71e−05 | −1.85 and 3.12 | at least 4.97 |
| empty | −0.96 to −0.45 | 2 | 1.27e−06 | −1.85 and 2.78 | at least 4.63 |

The tip is kept between −2.0 and 5 Å. An image that rests on few levels depends on the k-mesh. Narrow numerical spikes, at 1 grid point, were replaced by the median around them. A crystal with a gap would have to be doped, or be a thin film on a conductor, to be imaged.

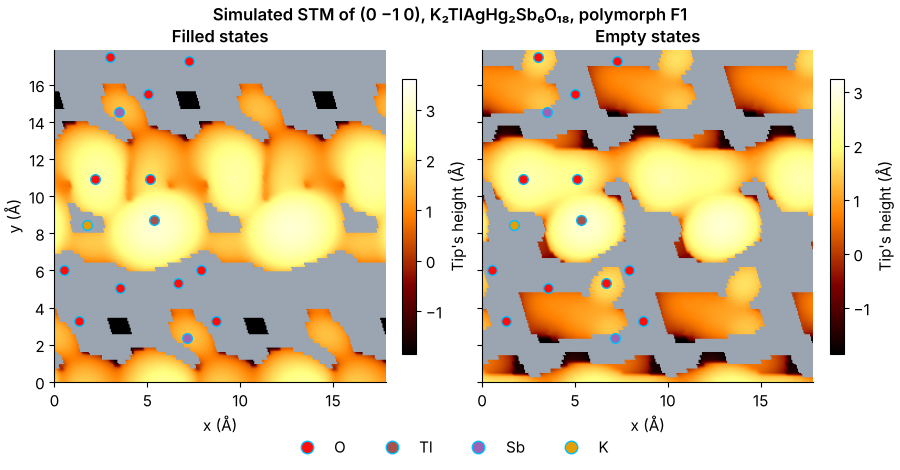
The (010) slab's upper side, which is (0 −1 0), in a simulated constant-current STM, from its filled and empty states within 0.5 eV of the gap. Heights are from the outermost atom, and the atoms within 1.2 Å of that are marked in the left half. In the grey areas the tip came within 1.5 Å of an atom, or within 0.15 Å of its lowest allowed height, before it reached that current, and gaps of under about 1 Å between such areas are grey too.

#### The (001) face

The slab has 60 atoms in 1 repeat of the crystal, and as cut is 9.8 Å thick between its outermost atoms, with 15.6 Å of vacuum. Its surface cell is 7.378 by 10.383 Å at 90.1°, with an area of 76.61 Å², and its k-mesh is 3×2×1. The cut breaks 6 Sb–O bonds, 2 Tl–O bonds and 2 K–O bonds in each surface cell. For speed the projectors are applied in real space, here and in the crystal's run. Its two sides differ, so a dipole correction is applied, and the energy is the mean of the two. The 20 atoms nearest the middle are held.

The crystal itself is calculated first, in a cell with the same surface vectors and a 3×2×2 mesh, so that errors of the mesh cancel. VASP printed:

```
  FREE ENERGIE OF THE ION-ELECTRON SYSTEM (eV)
  ---------------------------------------------------
  free  energy   TOTEN  =      -969.12258858 eV

  energy  without entropy=     -969.12258858  energy(sigma->0) =     -969.12258858

 POSITION                                       TOTAL-FORCE (eV/Angst)
 -----------------------------------------------------------------------------------
      3.52973      2.02521      4.40318         0.000817      0.001157     -0.002525
      3.54836      8.27809      4.40736        -0.002751     -0.009080     -0.001065
      2.07449     -0.04552      5.84596        -0.000153      0.000134     -0.001765
      4.97213     -0.00367      3.00473        -0.012789      0.004130      0.004485
      2.04561     -0.09236      2.99205         0.016947      0.010538      0.005914
      4.98529     -0.00967      5.81485         0.003439      0.002888     -0.001348
      7.22232      0.60305      4.41024         0.000166      0.006973      0.006110
      7.19072      4.60301      4.40983        -0.002187      0.000630      0.003248
      1.31161      2.59151      2.97668        -0.003142      0.003050      0.001399
      5.76525      2.58049      5.91200         0.000472      0.007259     -0.004708
      8.69077      2.60256      5.85064        -0.001704      0.000746      0.001453
      5.78122      2.56937      2.90952        -0.001198     -0.000245      0.003072
      7.28786     -3.11756      8.10162         0.002144      0.002762      0.004777
      7.26606      3.16421      8.09032         0.003672     -0.006756     -0.007187
      5.83321      5.19185      9.53466        -0.005207      0.005744     -0.001365
      8.66955      5.19812      6.64387        -0.010253      0.003197      0.006995
      5.86122      5.25062      6.61891         0.002038     -0.005096      0.008620
      8.72565      5.15919      9.51651         0.007130      0.005705      0.002399
      3.58277      5.70395      7.93137         0.004199      0.004214      0.007887
      3.65941     -0.58869      8.07915         0.000438      0.002236      0.002928
      5.03604     -2.60441      6.63637        -0.007103      0.007019      0.011074
      9.57892     -2.66665      9.54889        -0.004002      0.001576     -0.004387
      5.02077     -2.62419      9.53901         0.000092     -0.001870     -0.003756
      9.51653     -2.61328      6.65809        -0.000800     -0.001242     -0.003444
      7.28044      7.25385      0.70507        -0.002429     -0.002265     -0.005844
      7.29216      3.15481      0.72339         0.001204     -0.011222     -0.006384
      5.84988      5.20580      2.16069         0.003914     -0.000046     -0.002515
      5.05385     -0.03941     10.33992        -0.008271      0.003172      0.002493
      9.52632      0.00311     10.31595        -0.000869      0.001586      0.002763
      1.29923      5.20015      2.18204        -0.001161      0.000871     -0.003481
      3.58586      5.71702      0.88515        -0.000229     -0.001523     -0.006653
      3.64446      9.80554      0.73454         0.001617      0.006864      0.002445
      8.69874      2.56860     10.31779         0.005336     -0.004351      0.000288
      2.12689      7.78012      2.14017         0.013037     -0.000208     -0.005841
      5.02072      7.77131      2.17034        -0.012830     -0.000393     -0.011227
      5.87936      2.52164     10.30416        -0.006067     -0.000253      0.002201
      3.65931      3.70656      9.65229         0.002488     -0.004972     -0.008777
      9.49865      1.49176      8.02628         0.003738      0.000698      0.004856
      7.36633     -1.51290     10.27179        -0.000090      0.002627      0.002083
      2.10227      1.47412      0.80244         0.008198      0.005617     -0.001021
      7.38515     -1.46558      6.18414        -0.001905      0.001761     -0.002606
      1.61445      6.59201      4.48135         0.009085     -0.007303     -0.002142
      3.57694      9.04787      2.57415         0.001973     -0.001227     -0.005177
      3.56813     -1.31066      6.22854        -0.005739     -0.005083      0.004581
      5.35755      1.34584      4.41095         0.009705     -0.000838     -0.001860
      1.71090      1.31526      4.41851        -0.008524     -0.007721     -0.007893
      7.24375      3.85856      6.24836        -0.008098      0.001349      0.008025
      7.26919      3.87762      9.93637         0.005887     -0.000768      0.003374
      9.09231      6.47535      8.10325         0.003290     -0.000714     -0.001110
      5.43630      6.50395      8.10758        -0.005734     -0.001156     -0.006562
      3.58624     -1.31114      9.92899         0.012339     -0.000154      0.002764
      7.25113      3.86018      2.56494        -0.012101      0.003972     -0.003958
      1.71127      6.47201      0.71474        -0.005908      0.005440      0.003105
      5.45608      6.50604      0.71651        -0.003789      0.004583      0.001973
      7.54793      8.76226      3.33849        -0.014828     -0.010240      0.007146
      6.09927      6.87713      4.53472         0.011793      0.002177      0.002594
      3.60254      4.79694      5.69697        -0.001734      0.004385     -0.020294
      3.63347      4.89397      3.11716         0.002787     -0.018096      0.007357
      6.20447      0.68185      7.95871         0.009475     -0.006449     -0.000346
      6.22594      0.64073      0.91889         0.004176     -0.005788      0.006832
 -----------------------------------------------------------------------------------
    total drift:                               -0.005017     -0.010936     -0.011594
```

Its 60 atoms have −969.1226 eV, or −16.15204 eV each, and its largest force is 0.021 eV/Å. Those leftover forces are taken off the slab's, and the work that they do is added back to its energy, so that only the face moves the atoms.

The slab's point 1:

```
       N       E                     dE             d eps       ncg     rms          rms(c)
DAV:   1    -0.956399976142E+03   -0.95640E+03   -0.12465E+01  5216   0.317E+01    0.445E+00
DAV:   2    -0.956407715377E+03   -0.77392E-02   -0.15633E+00  5536   0.102E+01    0.318E+00
DAV:   3    -0.956331352326E+03    0.76363E-01   -0.27508E-01  5696   0.661E+00    0.197E+00
DAV:   4    -0.956321759606E+03    0.95927E-02   -0.20473E-01  5696   0.508E+00    0.130E+00
DAV:   5    -0.956318763948E+03    0.29957E-02   -0.76302E-02  5240   0.249E+00    0.104E+00
DAV:   6    -0.956314596280E+03    0.41677E-02   -0.23280E-02  5688   0.164E+00    0.590E-01
DAV:   7    -0.956312496202E+03    0.21001E-02   -0.14166E-02  5544   0.175E+00    0.440E-01
DAV:   8    -0.956312771311E+03   -0.27511E-03   -0.68164E-03  5672   0.730E-01    0.204E-01
DAV:   9    -0.956313438843E+03   -0.66753E-03   -0.24740E-03  5584   0.415E-01    0.137E-01
DAV:  10    -0.956313865594E+03   -0.42675E-03   -0.78474E-04  4400   0.338E-01    0.659E-02
DAV:  11    -0.956314349686E+03   -0.48409E-03   -0.81186E-04  4424   0.281E-01    0.620E-02
DAV:  12    -0.956314851231E+03   -0.50154E-03   -0.51408E-04  4560   0.200E-01    0.463E-02
DAV:  13    -0.956315347346E+03   -0.49612E-03   -0.45898E-04  3816   0.213E-01    0.253E-02
DAV:  14    -0.956315666088E+03   -0.31874E-03   -0.48522E-04  4624   0.130E-01    0.233E-02
DAV:  15    -0.956315798821E+03   -0.13273E-03   -0.10222E-04  3368   0.847E-02    0.179E-02
DAV:  16    -0.956315987319E+03   -0.18850E-03   -0.18717E-04  3168   0.886E-02    0.120E-02
DAV:  17    -0.956316045394E+03   -0.58074E-04   -0.10701E-04  2944   0.635E-02    0.984E-03
DAV:  18    -0.956316088927E+03   -0.43533E-04   -0.30224E-05  2424   0.571E-02    0.816E-03
DAV:  19    -0.956316105575E+03   -0.16648E-04   -0.13034E-04  3016   0.541E-02
   1 F= -.95631611E+03 E0= -.95631611E+03  d E =-.200251E-63

  FREE ENERGIE OF THE ION-ELECTRON SYSTEM (eV)
  ---------------------------------------------------
  free  energy   TOTEN  =      -956.31610558 eV

  energy  without entropy=     -956.31610558  energy(sigma->0) =     -956.31610558

 dipolmoment           0.000000      0.000000     -0.606097 electrons x Angstroem

 POSITION                                       TOTAL-FORCE (eV/Angst)
 -----------------------------------------------------------------------------------
      2.94112      7.86717      7.28940         0.154839      0.076906      0.131173
      6.37253      5.02483      7.36746         0.023852      0.061520      0.175771
      5.72897      8.04628      8.40663         0.178505      0.027333      0.037845
      1.90240      4.68052      7.84621        -0.121813     -0.119682      0.055248
      5.70253      2.76943      8.68144         0.054052     -0.033396      0.045275
      1.07772      2.20689      8.43541         0.003886      0.011905      0.169317
      2.00203     10.09123      8.70809        -0.007746     -0.033960      0.004670
      4.86477      0.28608      8.42093        -0.065509     -0.155709      0.020032
      3.45740      2.01904     10.01757        -0.013547     -0.125195      0.061149
      3.51314      8.25021     10.08839        -0.013897      0.049262      0.066687
      7.31658      4.67671     10.06183         0.031972     -0.022736      0.036674
      7.15197      0.50771     10.13209         0.011043      0.093190      0.034930
      4.96622     10.37364     11.45468        -0.420211      0.203200     -0.810291
      2.05543     10.33779     11.48578         0.098129     -0.056266      0.282301
      1.31271      2.60256     11.49047        -0.021007     -0.539718     -1.002804
      5.76525      2.58049     11.55183        -0.173180     -0.023085     -0.209132
      5.86122      5.25062     12.25873         0.244030     -0.541066      0.121439
      5.01698      7.77890     12.27620         0.168707      0.337952      0.072060
      1.29149      5.19812     12.28370         0.411961     -0.286435      0.043904
      2.11941      7.77003     12.29792        -0.154470      0.258067     -0.091396
      3.58277      5.70395     13.57120        -0.109261      0.110031      0.217831
      3.64034      9.79462     13.71898         0.148089     -0.116776      0.021509
      7.26606      3.16421     13.73015        -0.177181     -0.025011      0.996533
      7.26879      7.26575     13.74145         0.090489     -0.143755      0.254866
      1.36902      5.12006     15.14360        -0.014258      0.013825     -0.002527
      5.73434      5.16577     15.15368         0.020805     -0.005461     -0.005068
      5.04094      7.73257     15.22710        -0.005635     -0.026159     -0.044310
      2.19993      7.65841     15.22223         0.008634     -0.036931     -0.044568
      5.84021      2.57209     16.13507         0.032008      0.069384      0.026447
      2.02436     10.35519     15.67682        -0.015946      0.041850      0.056778
      1.31114      2.63899     15.99799         0.034472     -0.080281      0.084583
      5.05030      0.09421     15.87069        -0.027028     -0.030458      0.040524
      3.37439      1.89912     17.74313        -0.254447     -0.075459     -0.029974
      3.55077      8.77563     17.45567         0.024685      0.028783     -0.143578
      7.25555      4.74534     17.38301        -0.044750     -0.109505     -0.096406
      0.14374      0.51571     17.87257         0.312045      0.112616     -0.006969
      2.12059      1.49176     13.66611        -0.053851      0.129464     -0.484360
      3.66358      3.64988     15.18604         0.011478      0.036097      0.027080
      7.32845      8.72086     16.02155         0.016607     -0.031404      0.036662
      5.18674      6.50894     17.59664         0.023666     -0.012977      0.048531
      2.36278      6.37630      9.26002        -0.169454      0.049091      0.037995
     -0.01197      8.91773     11.82397        -0.160980     -0.240171      0.094731
      0.13107      3.88516      8.31483         0.078724      0.008485     -0.258390
      3.91070      9.00802      8.37042        -0.047533      0.028973     -0.123649
      5.34617      1.35662     10.05755         0.004774     -0.007230     -0.059613
      1.63869      1.21908     10.05852        -0.048971     -0.006514     -0.101689
      3.54907      9.07265     11.86837         0.034578     -1.211580      1.683103
      7.24375      3.85856     11.88819        -0.067129      1.402773      0.714931
      1.71426      6.47535     13.74308         0.245798      0.107092     -0.692282
      5.43630      6.50395     13.74741        -0.188169      0.336498     -1.179430
      3.59299      9.02977     15.58223         0.016882     -0.039600      0.201534
      7.19426      3.93914     15.61378         0.006210      0.057825      0.053509
      5.39443      1.17419     17.46993        -0.082799      0.018640      0.007425
      1.74760      1.15597     17.12323         0.012450      0.062419     -0.051811
      3.74330      3.69853      8.21823        -0.061844     -0.087891     -0.103148
      0.20850      8.97211      8.49618        -0.078243      0.018396      0.004614
      5.18485      5.96573      9.32904         0.133128      0.074422     -0.009063
      3.60254      4.79694     11.33680        -0.154900      0.536834     -0.472937
      6.20447      0.68185     13.59854         0.118835     -0.195573      0.078875
      1.96624      5.53944     17.58553        -0.001575      0.057152     -0.023139
 -----------------------------------------------------------------------------------
    total drift:                               -0.011333     -0.002991      0.049386
```

The slab's point 2, which is its lowest:

```
       N       E                     dE             d eps       ncg     rms          rms(c)
DAV:   1    -0.913020594057E+03   -0.91302E+03   -0.12965E+03  4472   0.144E+02    0.238E+01
DAV:   2    -0.952608545165E+03   -0.39588E+02   -0.42748E+02  5456   0.825E+01    0.482E+00
DAV:   3    -0.955753060037E+03   -0.31445E+01   -0.34419E+01  5632   0.254E+01    0.356E+00
DAV:   4    -0.956415418719E+03   -0.66236E+00   -0.69731E+00  5696   0.115E+01    0.418E+00
DAV:   5    -0.956504806477E+03   -0.89388E-01   -0.17164E+00  5656   0.516E+00    0.366E+00
DAV:   6    -0.956384920437E+03    0.11989E+00   -0.36485E-01  5512   0.376E+00    0.248E+00
DAV:   7    -0.956370841744E+03    0.14079E-01   -0.65926E-01  5504   0.342E+00    0.961E-01
DAV:   8    -0.956387851470E+03   -0.17010E-01   -0.27298E-01  5568   0.238E+00    0.905E-01
DAV:   9    -0.956378959621E+03    0.88918E-02   -0.26339E-02  5616   0.698E-01    0.771E-01
DAV:  10    -0.956363690250E+03    0.15269E-01   -0.46685E-02  5128   0.102E+00    0.303E-01
DAV:  11    -0.956367178495E+03   -0.34882E-02   -0.34381E-02  5416   0.746E-01    0.222E-01
DAV:  12    -0.956367376708E+03   -0.19821E-03   -0.46149E-03  5096   0.272E-01    0.192E-01
DAV:  13    -0.956367082190E+03    0.29452E-03   -0.71513E-04  3872   0.201E-01    0.128E-01
DAV:  14    -0.956367317801E+03   -0.23561E-03   -0.15208E-03  4240   0.180E-01    0.698E-02
DAV:  15    -0.956367388951E+03   -0.71150E-04   -0.67439E-04  3856   0.180E-01    0.501E-02
DAV:  16    -0.956367463267E+03   -0.74316E-04   -0.18211E-04  3344   0.713E-02    0.386E-02
DAV:  17    -0.956367546765E+03   -0.83498E-04   -0.27268E-05  2424   0.558E-02    0.286E-02
DAV:  18    -0.956367662525E+03   -0.11576E-03   -0.26773E-05  2400   0.551E-02    0.149E-02
DAV:  19    -0.956367698224E+03   -0.35699E-04   -0.23290E-05  2288   0.571E-02    0.103E-02
DAV:  20    -0.956367726815E+03   -0.28591E-04   -0.33754E-05  2416   0.476E-02    0.619E-03
DAV:  21    -0.956367792234E+03   -0.65419E-04   -0.40399E-05  2464   0.549E-02    0.605E-03
DAV:  22    -0.956367819931E+03   -0.27697E-04   -0.28718E-05  2312   0.493E-02    0.642E-03
DAV:  23    -0.956367850514E+03   -0.30583E-04   -0.18414E-05  2280   0.500E-02    0.631E-03
DAV:  24    -0.956367865910E+03   -0.15396E-04   -0.14803E-05  2240   0.434E-02
   1 F= -.95636787E+03 E0= -.95636787E+03  d E =-.527107E-56

  FREE ENERGIE OF THE ION-ELECTRON SYSTEM (eV)
  ---------------------------------------------------
  free  energy   TOTEN  =      -956.36786591 eV

  energy  without entropy=     -956.36786591  energy(sigma->0) =     -956.36786591

 dipolmoment           0.000000      0.000000     -0.579104 electrons x Angstroem

 POSITION                                       TOTAL-FORCE (eV/Angst)
 -----------------------------------------------------------------------------------
      3.01901      7.81739      7.30344        -0.010325      0.003869      0.029627
      6.36359      5.08043      7.43178        -0.000956      0.000191      0.012519
      5.76089      8.03672      8.48405        -0.010727     -0.016615     -0.002150
      1.88592      4.68578      7.86270         0.036905      0.066660      0.050061
      5.70041      2.76756      8.67615        -0.013325      0.013038     -0.001160
      1.07670      2.21502      8.45472        -0.006899      0.012769     -0.010985
      2.00466     10.07841      8.70747         0.009521      0.011934      0.011093
      4.87859      0.26279      8.42909        -0.011575     -0.007846      0.008464
      3.45890      1.99468     10.01712        -0.000741      0.017433     -0.007622
      3.49674      8.24529     10.09966        -0.025480     -0.068574     -0.037616
      7.33940      4.67215     10.06880        -0.006559      0.003620     -0.006321
      7.15323      0.51822     10.14509         0.006051     -0.003230      0.000025
      4.96622     10.37364     11.45468        -0.408528      0.169682     -0.800812
      2.05543     10.33779     11.48578         0.083083     -0.101740      0.319357
      1.31271      2.60256     11.49047         0.034246     -0.574264     -0.975707
      5.76525      2.58049     11.55183        -0.205530     -0.036965     -0.253655
      5.86122      5.25062     12.25873         0.271356     -0.524050      0.142721
      5.01698      7.77890     12.27620         0.169878      0.333808      0.084575
      1.29149      5.19812     12.28370         0.443515     -0.236702      0.081141
      2.11941      7.77003     12.29792        -0.190184      0.221222     -0.071674
      3.58277      5.70395     13.57120        -0.117808      0.106922      0.236263
      3.64034      9.79462     13.71898         0.155995     -0.145658      0.140225
      7.26606      3.16421     13.73015        -0.187147     -0.013539      1.042214
      7.26879      7.26575     13.74145         0.124576     -0.115446      0.266183
      1.36467      5.12739     15.14568         0.004554      0.006468     -0.006042
      5.74069      5.16993     15.15469        -0.006861      0.009290     -0.006269
      5.04613      7.73032     15.22876        -0.004742     -0.008817     -0.018299
      2.20488      7.65374     15.22483        -0.000849     -0.002410     -0.011880
      5.83832      2.58381     16.15783         0.007330      0.006183     -0.018235
      2.02660     10.34936     15.68822         0.002969     -0.008952     -0.018782
      1.31141      2.63666     15.98592        -0.000114      0.019866     -0.022988
      5.05379      0.09366     15.88733        -0.014830     -0.008252     -0.019205
      3.37120      1.90996     17.73886         0.008176      0.000423     -0.014235
      3.56539      8.76345     17.45506         0.001938     -0.020898     -0.016467
      7.25910      4.73803     17.38001         0.010287      0.007997      0.002309
      0.19869      0.54497     17.93582        -0.001118      0.013975     -0.033846
      2.12059      1.49176     13.66611        -0.022564      0.145781     -0.461402
      3.66073      3.68568     15.23749        -0.012638     -0.019008      0.002830
      7.33581      8.71328     16.04904        -0.010743      0.013197      0.002947
      5.20663      6.50413     17.62288        -0.008765     -0.003361      0.008770
      2.17180      6.41936      9.35774         0.080015     -0.019031     -0.045639
     -0.01197      8.91773     11.82397        -0.170898     -0.248380      0.097571
      0.12424      3.89035      8.31283        -0.035873     -0.003914      0.022890
      3.93296      8.98606      8.38496         0.013166      0.005087     -0.028129
      5.34783      1.35487     10.05540         0.014633     -0.002037      0.002408
      1.63758      1.21590     10.05900        -0.009699     -0.000929      0.009072
      3.54907      9.07265     11.86837         0.073055     -1.115871      1.792355
      7.24375      3.85856     11.88819        -0.054410      1.329687      0.717392
      1.71426      6.47535     13.74308         0.223251      0.115052     -0.751628
      5.43630      6.50395     13.74741        -0.156851      0.325696     -1.209555
      3.60036      9.02654     15.58903         0.004782      0.022787      0.020719
      7.19524      3.94050     15.61495         0.009949     -0.022241      0.019703
      5.38375      1.18185     17.48466         0.002987      0.005558      0.035414
      1.75426      1.17008     17.11532        -0.006771      0.001901      0.066400
      3.71973      3.69376      8.21764         0.005975     -0.021339      0.018689
      0.22341      8.95801      8.54047        -0.004923      0.002155      0.010484
      5.15365      5.96924      9.35651         0.002158      0.023645      0.005343
      3.60254      4.79694     11.33680        -0.180574      0.521406     -0.491273
      6.20447      0.68185     13.59854         0.101005     -0.194968      0.085261
      1.94582      5.63839     17.55996        -0.002348      0.007737     -0.003451
 -----------------------------------------------------------------------------------
    total drift:                                0.032424     -0.014257      0.132850
```

The whole job in r²SCAN+rVV10, with the crystal's run, took 92 minutes on a machine with 16 CPU cores. For each point the relaxation's driver returned the following. Its force is the largest on a free atom, after the crystal's are taken off.

| Point | Energy (eV) | Work added back (eV) | Largest force (eV/Å) | Surface energy (J/m²) | Expected further fall (J/m²) | Electronic cycles |
| --- | --- | --- | --- | --- | --- | --- |
| 1 | −956.3161 | −0.0134 | 0.331 | 1.3378 | 0.0060 | 19 |
| 2 | −956.3679 | −0.0135 | 0.097 | 1.3323 | 0.0010 | 24 |

At the lowest point, γ = (E_slab + W − N e_crystal)/2A = (−956.3679 + (−0.0135) − 60 × (−16.15204))/(2 × 76.61) = 0.08316 eV/Å², or 1.332 J/m². PET-MAD gave 1.315. The largest force on a held atom is 2.11 eV/Å. The relaxation ends here, since a further step is expected to gain under 0.004 J/m².

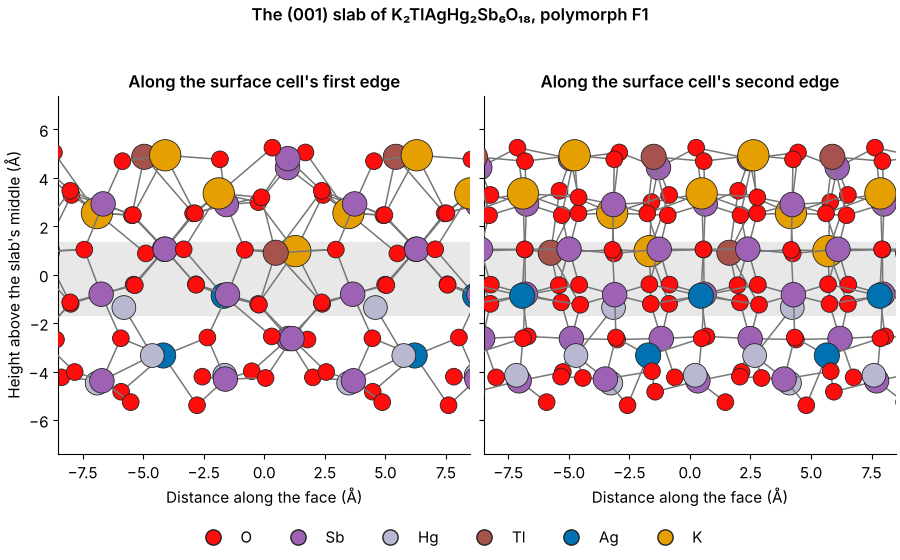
The (001) slab at its lowest point in DFT, seen edge on from two directions, with vacuum above and below. The grey band spans the atoms that were held where the crystal has them.

To test the thickness, the same cut is relaxed in PET-MAD with more repeats and a deeper skin of free atoms, in the cut's own symmetry. It returned:

| Atoms | Thickness (Å) | Energy (eV) | Crystal's energy per atom (eV) | γ (J/m²) |
| --- | --- | --- | --- | --- |
| 60 | 9.82 | −352.0167 | −6.076550 | 1.3151 |
| 120 | 20.87 | −718.4692 | −6.076550 | 1.1206 |
| 180 | 31.91 | −1083.1878 | −6.076550 | 1.1075 |

In the search for molecules' sites, one side of this face fell by 0.179 eV in 76.6 Å² of PET-MAD's slab, or 0.037 J/m². That is added to its error bar.

To test the mesh, the first point is run again on 4×3×1, with the crystal on 4×3×2. The crystal's energy and then the slab's:

```
  FREE ENERGIE OF THE ION-ELECTRON SYSTEM (eV)
  ---------------------------------------------------
  free  energy   TOTEN  =      -969.12263257 eV

  energy  without entropy=     -969.12263257  energy(sigma->0) =     -969.12263257

  FREE ENERGIE OF THE ION-ELECTRON SYSTEM (eV)
  ---------------------------------------------------
  free  energy   TOTEN  =      -956.31514061 eV

  energy  without entropy=     -956.31514061  energy(sigma->0) =     -956.31514061
```

With −0.0124 eV of work added back, they give 1.3380 J/m² against 1.3378, a change of +0.0002.

Once relaxed it has O, K, Tl and Sb outermost on top and O below. The atom that moved most is Hg 57, by 1.55 Å. The atoms are numbered in the order of VASP's output. In the table x and y lie in the face and z is the height above the slab's middle, all in Å. The move is from the atom's place in the crystal, and a positive outward move is away from the middle. Neighbours are counted out to the bonds' cutoffs.

| Atom | x | y | z | Move | Outward | Neighbours in the crystal, as cut and relaxed |
| --- | --- | --- | --- | --- | --- | --- |
| O 1 | 3.019 | 7.817 | −5.388 | 1.012 | +0.477 | 3, 2, 2 |
| O 2 | 6.364 | 5.080 | −5.260 | 0.645 | +0.369 | 2, 1, 1 |
| O 3 | 5.761 | 8.037 | −4.208 | 1.036 | −0.674 | 2, 1, 1 |
| O 4 | 1.886 | 4.686 | −4.829 | 0.781 | −0.041 | 3, 2, 2 |
| O 5 | 5.700 | 2.768 | −4.016 | 0.249 | −0.127 | 3, 2, 2 |
| O 6 | 1.077 | 2.215 | −4.237 | 0.472 | +0.162 | 3, 2, 2 |
| O 7 | 2.005 | 10.078 | −3.984 | 0.227 | −0.076 | 3, 2, 2 |
| O 8 | 4.860 | 10.646 | −4.263 | 0.355 | +0.215 | 3, 2, 2 |
| O 9 | 3.459 | 1.995 | −2.675 | 0.081 | +0.026 | 2, 2, 2 |
| O 10 | 3.497 | 8.245 | −2.592 | 0.081 | −0.052 | 3, 3, 3 |
| O 11 | 7.339 | 4.672 | −2.623 | 0.165 | −0.019 | 3, 3, 3 |
| O 12 | 7.153 | 0.518 | −2.547 | 0.145 | −0.095 | 3, 3, 3 |
| O 13 | 4.966 | 10.374 | −1.237 | held |  | 4, 4, 4 |
| O 14 | 2.055 | 10.338 | −1.206 | held |  | 4, 4, 4 |
| O 15 | 1.313 | 2.603 | −1.201 | held |  | 3, 3, 3 |
| O 16 | 5.765 | 2.580 | −1.140 | held |  | 3, 3, 3 |
| O 17 | 5.861 | 5.251 | −0.433 | held |  | 2, 2, 2 |
| O 18 | 5.017 | 7.779 | −0.416 | held |  | 3, 3, 3 |
| O 19 | 1.291 | 5.198 | −0.408 | held |  | 3, 3, 2 |
| O 20 | 2.119 | 7.770 | −0.394 | held |  | 4, 4, 3 |
| O 21 | 3.583 | 5.704 | 0.879 | held |  | 3, 3, 3 |
| O 22 | 3.640 | 9.795 | 1.027 | held |  | 4, 4, 4 |
| O 23 | 7.266 | 3.164 | 1.038 | held |  | 4, 4, 4 |
| O 24 | 7.269 | 7.266 | 1.050 | held |  | 4, 4, 4 |
| O 25 | 1.365 | 5.127 | 2.454 | 0.038 | −0.011 | 4, 4, 4 |
| O 26 | 5.741 | 5.170 | 2.463 | 0.097 | −0.020 | 4, 4, 4 |
| O 27 | 5.046 | 7.730 | 2.537 | 0.073 | +0.050 | 4, 4, 4 |
| O 28 | 2.205 | 7.654 | 2.533 | 0.076 | +0.036 | 4, 4, 4 |
| O 29 | 5.838 | 2.584 | 3.466 | 0.226 | +0.214 | 4, 4, 4 |
| O 30 | 2.046 | −0.034 | 2.996 | 0.289 | −0.268 | 4, 4, 4 |
| O 31 | 1.311 | 2.637 | 3.294 | 0.074 | +0.028 | 4, 4, 4 |
| O 32 | 5.035 | 10.477 | 3.195 | 0.162 | −0.092 | 4, 4, 4 |
| O 33 | 3.371 | 1.910 | 5.047 | 0.439 | +0.349 | 3, 3, 3 |
| O 34 | 3.565 | 8.763 | 4.763 | 0.417 | +0.047 | 4, 3, 2 |
| O 35 | 7.259 | 4.738 | 4.688 | 0.146 | −0.039 | 4, 3, 3 |
| O 36 | 7.577 | 0.545 | 5.244 | 0.477 | +0.366 | 3, 3, 3 |
| K 37 | 2.121 | 1.492 | 0.974 | held |  | 6, 6, 6 |
| K 38 | 3.661 | 3.686 | 2.546 | 0.059 | −0.055 | 6, 6, 6 |
| K 39 | 7.336 | 8.713 | 3.357 | 0.209 | +0.137 | 6, 6, 6 |
| K 40 | 5.207 | 6.504 | 4.931 | 0.601 | +0.136 | 6, 4, 4 |
| Ag 41 | 2.172 | 6.419 | −3.334 | 0.961 | +0.763 | 6, 6, 4 |
| Ag 42 | −0.012 | 8.918 | −0.868 | held |  | 6, 6, 6 |
| Sb 43 | 7.502 | 3.890 | −4.379 | 0.275 | −0.108 | 6, 5, 5 |
| Sb 44 | 3.933 | 8.986 | −4.307 | 0.400 | −0.171 | 6, 5, 5 |
| Sb 45 | 5.348 | 1.355 | −2.636 | 0.014 | −0.005 | 6, 6, 6 |
| Sb 46 | 1.638 | 1.216 | −2.633 | 0.123 | −0.001 | 6, 6, 6 |
| Sb 47 | 3.549 | 9.073 | −0.823 | held |  | 6, 6, 6 |
| Sb 48 | 7.244 | 3.859 | −0.804 | held |  | 6, 6, 6 |
| Sb 49 | 1.714 | 6.475 | 1.051 | held |  | 6, 6, 6 |
| Sb 50 | 5.436 | 6.504 | 1.056 | held |  | 6, 6, 6 |
| Sb 51 | 3.600 | 9.027 | 2.897 | 0.060 | +0.020 | 6, 6, 6 |
| Sb 52 | 7.195 | 3.941 | 2.923 | 0.105 | +0.039 | 6, 6, 6 |
| Sb 53 | 5.384 | 1.182 | 4.793 | 0.133 | +0.085 | 6, 4, 4 |
| Sb 54 | 1.754 | 1.170 | 4.423 | 0.322 | −0.286 | 6, 4, 4 |
| Hg 55 | 3.720 | 3.694 | −4.474 | 1.319 | +0.539 | 1, 1, 1 |
| Hg 56 | 0.223 | 8.958 | −4.151 | 0.483 | +0.438 | 1, 1, 0 |
| Hg 57 | 5.154 | 5.969 | −3.335 | 1.545 | +0.818 | 1, 1, 2 |
| Hg 58 | 3.603 | 4.797 | −1.355 | held |  | 1, 1, 1 |
| Tl 59 | 6.204 | 0.682 | 0.907 | held |  | 6, 6, 6 |
| Tl 60 | 1.946 | 5.638 | 4.868 | 0.603 | −0.044 | 6, 4, 3 |

These are the cut slab's bonds that have an atom within 2 Å of the outermost ones, with the same pairs of atoms after relaxing.

| Bond | Count | Mean and range as cut (Å) | Relaxed (Å) |
| --- | --- | --- | --- |
| Ag–O | 2 | 2.691 (2.67 to 2.71) | 2.466 (2.31 to 2.63) |
| Hg–Hg | 2 | 2.622 (2.58 to 2.66) | 3.630 (3.31 to 3.95) |
| K–O | 14 | 2.669 (2.58 to 2.76) | 2.757 (2.61 to 3.08) |
| Sb–O | 26 | 1.986 (1.96 to 2.04) | 1.988 (1.84 to 2.33) |
| Tl–O | 5 | 2.891 (2.74 to 3.08) | 2.924 (2.26 to 3.52) |

No surface stress is taken from this slab, since a held atom is under more than 0.5 eV/Å or has lost a neighbour.

By Tersoff and Hamann's rule, an STM's current follows the density of the states between the Fermi level and the bias, at the tip. The tip is set to follow the density that those states have on average 2.5 Å above the outermost atom, or 8 times their largest near 5 Å if that is more. From VASP's partial densities the program returned:

| States | Window on the slab's zero (eV) | Levels in it | Density followed (e/Å³) | Lowest and highest tip (Å) | Corrugation (Å) |
| --- | --- | --- | --- | --- | --- |
| filled | −1.97 to −1.46 | 16 | 1.24e−05 | 0.46 and 3.18 | at least 2.72 |

The tip is kept between −2.0 and 5 Å. An image that rests on few levels depends on the k-mesh. A crystal with a gap would have to be doped, or be a thin film on a conductor, to be imaged.

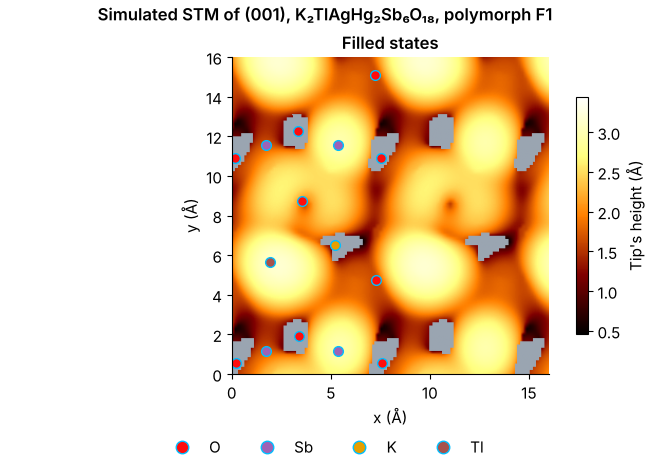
The (001) slab's upper side in a simulated constant-current STM, from its filled states within 0.5 eV of the gap. Heights are from the outermost atom, and the atoms within 1.2 Å of that are marked in the left half. In the grey areas the tip came within 1.5 Å of an atom, or within 0.15 Å of its lowest allowed height, before it reached that current, and gaps of under about 1 Å between such areas are grey too.

### What the slabs give

| Face | DFT (J/m²) | PET-MAD (J/m²) | Ratio | 2γ in DFT (meV/Å²) |
| --- | --- | --- | --- | --- |
| (1 −1 0) | 1.198 | 1.176 | 1.02 | 149.5 |
| (010) | 1.293 | 1.299 | 1.00 | 161.4 |
| (001) | 1.332 | 1.315 | 1.01 | 166.3 |

The errors of (010) in J/m² are 0.001 for further relaxation, 0.103 for the thickness and 0.000 for the mesh, which combine as √(0.001² + 0.103² + 0.000²) = 0.103. The errors of (001) in J/m² are 0.001 for further relaxation, 0.208 for the thickness, 0.037 for a rearrangement that molecules set off and 0.000 for the mesh, which combine as √(0.001² + 0.208² + 0.037² + 0.000²) = 0.211. The mesh's was found on (001), and is taken for every face. The error bars cover further relaxation, the thickness and the mesh, and on (001) alone a rearrangement that molecules set off. They don't cover the functional's own error.

The least work that parts the crystal along (1 −1 0) is that of making two faces, 2γ = 2.395 J/m², or less once the slab is fully relaxed.

### Other orderings of this polymorph

Each of these is ranked in the same way, and the faces below are calculated in DFT. Its indices refer to its own conventional cell, so they needn't name the same plane.

#### F1-26

It stands for 29% of the weight, and its P1 cell has a = 7.363, b = 10.400 and c = 12.742 Å, α = 65.9°, β = 73.3° and γ = 90.0°. In PET-MAD its faces have (201) 1.105, (1 −1 0) 1.183, (100) 1.194, (111) 1.212, (101) 1.227, (110) 1.248, (010) 1.295, (011) 1.296, (001) 1.370, (0 1 −1) 1.419 and (012) 1.422 J/m².

##### The (001) face of F1-26

The slab has 60 atoms in 1 repeat of the crystal, and as cut is 11.0 Å thick between its outermost atoms, with 15.6 Å of vacuum. Its surface cell is 7.363 by 10.400 Å at 90.0°, with an area of 76.57 Å², and its k-mesh is 3×2×1. The cut breaks 6 Tl–O bonds and 6 Sb–O bonds in each surface cell. For speed the projectors are applied in real space, here and in the crystal's run. Its two sides differ, so a dipole correction is applied, and the energy is the mean of the two. The 20 atoms nearest the middle are held.

The crystal itself is calculated first, in a cell with the same surface vectors and a 3×2×2 mesh, so that errors of the mesh cancel. VASP printed:

```
  FREE ENERGIE OF THE ION-ELECTRON SYSTEM (eV)
  ---------------------------------------------------
  free  energy   TOTEN  =      -969.05836936 eV

  energy  without entropy=     -969.05836936  energy(sigma->0) =     -969.05836936

 POSITION                                       TOTAL-FORCE (eV/Angst)
 -----------------------------------------------------------------------------------
      3.78901      1.99828      6.65147         0.002954     -0.003024      0.001508
      3.78713     -2.08482      6.63481        -0.002911     -0.001700      0.000435
      5.25482     -0.04880      5.19775         0.003418      0.002074     -0.005288
      9.69385     -0.00552      8.06708         0.009621      0.005736     -0.000654
      5.22102      0.01312      8.13369        -0.024784      0.010951     -0.004634
      2.31175     -0.03480      5.22168         0.001513      0.006055     -0.004205
      7.47020      0.59038      6.67309         0.004529      0.025786     -0.030664
      7.46883      4.67884      6.63186        -0.004566     -0.011108      0.005117
      6.00633      2.60785      8.06405         0.009903     -0.007919     -0.000970
      8.93364      2.63737      5.19382        -0.006155     -0.004068      0.007869
      6.00272      2.61852      5.21968        -0.001048     -0.003548      0.003203
      8.89970      2.58303      8.12951        -0.003894     -0.003718      0.005832
      7.42275      7.28190      3.06169        -0.003922      0.006713     -0.003228
      7.40353      3.18018      2.95352         0.002558     -0.006824      0.005040
      1.48057      5.23430      1.48260         0.008680      0.004432     -0.009735
      5.99862      5.20337      4.38918         0.005139     -0.000982     -0.011581
      1.49857      5.20905      4.36838        -0.018129     -0.001190     -0.011258
      5.97778      5.19626      1.50268        -0.003361      0.005445      0.000330
      3.74104      5.70850      3.06353         0.003792      0.007126     -0.018388
      3.72190     -0.58644      2.95556         0.004370      0.002243     -0.001892
      2.32052      7.78379      4.39092        -0.004367      0.018286     -0.011864
      5.16195      7.75960      1.48271         0.004372     -0.010472     -0.001200
      2.29614      7.79804      1.50313         0.008494     -0.005857      0.000966
      5.17658      7.78072      4.36864         0.012065      0.004072      0.000794
      7.41496     -3.10883     10.22041         0.001166     -0.004642      0.001864
      7.39230      3.19873     10.30471        -0.002669     -0.008627     -0.001200
      8.85546      5.21594      8.88157        -0.006163     -0.003009      0.006142
      2.32214      0.01263      0.71490        -0.004590      0.004912      0.001496
      5.15020      0.04422      0.73336         0.003502      0.002247     -0.002229
      5.99943      5.21501      8.86392         0.010380     -0.013527      0.017613
      3.73395     -4.69438     10.21294        -0.001765     -0.004909      0.016956
      3.71030     -0.60044     10.30575         0.001393      0.004161     -0.003412
      6.00475      2.57826      0.71691        -0.006309     -0.004578     -0.006260
      5.17752     -2.61486      8.88538        -0.012093     -0.010846      0.005347
      9.67730     -2.61258      8.86823         0.009660     -0.000503      0.009334
      1.46727      2.54844      0.73378         0.008635     -0.006595     -0.004335
      3.69162      3.80508      1.25059         0.002828     -0.001599     -0.008652
      5.26489      1.50867      3.02862         0.005505     -0.000038      0.002374
      1.58764      1.08840      3.02687         0.004515     -0.006686      0.001672
      7.37170      9.18947      1.25088         0.005880      0.001165     -0.005273
      9.25183      6.52984      6.64080         0.015608     -0.004761      0.003662
      5.59867      6.46964      6.63491        -0.012788      0.004405      0.001188
      3.75931     -1.29832      8.45714         0.011383     -0.003007      0.000282
      3.76228     -1.29533      4.80582        -0.011160     -0.009541      0.007223
      9.30994      1.31426      6.62832        -0.003114     -0.004342      0.002532
      5.62914      1.27913      6.63017        -0.001492     -0.017290     -0.000315
      7.44329      3.88688      4.80371         0.002681      0.011414     -0.004676
      7.42575      3.90736      1.11003        -0.003218     -0.004708      0.008707
      5.58494      6.48645      2.92230        -0.007483     -0.007496      0.006460
      1.90413      6.50616      2.92190        -0.005436     -0.009614      0.010722
      3.74503      9.08669      1.11120        -0.012661      0.004444      0.004989
      7.44060      3.89465      8.45576         0.003943      0.025372      0.000722
      5.57709     -3.90962     10.32709         0.009646      0.015443     -0.014467
      9.25772     -3.89398     10.32670        -0.006194      0.006043     -0.010882
      7.41124     -2.06592      5.33135        -0.006510     -0.001262     -0.000311
      7.40117     -2.01963      7.96525         0.000671      0.024074      0.017146
      3.72204      4.66983      5.33441         0.002697      0.008732      0.024227
      3.72595      4.62195      7.96620         0.000493     -0.008720     -0.012810
      4.48053      1.81348     10.00978        -0.010919      0.002822      0.005670
      8.15450      0.78464     10.00474         0.005707     -0.017440      0.002963
 -----------------------------------------------------------------------------------
    total drift:                               -0.024262      0.012496      0.012267
```

Its 60 atoms have −969.0584 eV, or −16.15097 eV each, and its largest force is 0.040 eV/Å. Those leftover forces are taken off the slab's, and the work that they do is added back to its energy, so that only the face moves the atoms.

The slab's point 1:

```
       N       E                     dE             d eps       ncg     rms          rms(c)
DAV:   1    -0.955364814798E+03   -0.95536E+03   -0.80695E-05  2144   0.124E-01    0.155E-01
DAV:   2    -0.955368705966E+03   -0.38912E-02   -0.30312E-02  2816   0.320E-01    0.159E+00
DAV:   3    -0.955361208388E+03    0.74976E-02   -0.13471E-02  3920   0.270E-01    0.433E-01
DAV:   4    -0.955363816754E+03   -0.26084E-02   -0.20661E-03  3896   0.104E-01    0.570E-02
DAV:   5    -0.955364681101E+03   -0.86435E-03   -0.29722E-04  3352   0.900E-02    0.697E-02
DAV:   6    -0.955364748597E+03   -0.67496E-04   -0.39321E-05  2376   0.631E-02    0.222E-02
DAV:   7    -0.955364792370E+03   -0.43772E-04   -0.43843E-05  2392   0.530E-02    0.248E-02
DAV:   8    -0.955364830841E+03   -0.38471E-04   -0.18108E-05  2184   0.553E-02    0.184E-02
DAV:   9    -0.955364828875E+03    0.19658E-05   -0.11456E-05  2136   0.472E-02
   1 F= -.95536483E+03 E0= -.95535715E+03  d E =-.153651E-01

  FREE ENERGIE OF THE ION-ELECTRON SYSTEM (eV)
  ---------------------------------------------------
  free  energy   TOTEN  =      -955.36482888 eV

  energy  without entropy=     -955.34946382  energy(sigma->0) =     -955.35714635

 dipolmoment           0.000000      0.000000     -0.032411 electrons x Angstroem

 POSITION                                       TOTAL-FORCE (eV/Angst)
 -----------------------------------------------------------------------------------
      3.97263      5.91224      7.65759         0.390141      0.099533      0.104425
      7.23012      7.18290      7.68655        -0.369599     -0.073025      0.112234
      7.34670      3.54690      8.01818         0.052098     -0.110219     -0.027710
      3.91378      9.53911      8.03376        -0.014968      0.102923     -0.046823
      5.90242      5.18013      9.69538         0.073293     -0.088562     -0.031836
      2.27658      7.78828      9.46491         0.074518      0.101675     -0.021817
      1.54238      5.26082      9.58731        -0.131954     -0.247566     -0.013758
      5.27562      7.82887      9.73887        -0.031264      0.026550     -0.071053
      5.14092      0.07947     10.27515        -0.027714      0.046718      0.055772
      1.49745      2.56540     10.33076        -0.063263     -0.022096     -0.051782
      2.28971     10.39735     10.33352         0.071264      0.069757      0.020316
      5.97715      2.56798     10.31635         0.082116     -0.005593     -0.056455
      3.70300      8.38142     11.76573        -0.137194      0.252089      0.058164
      0.02137      4.61479     11.76777         0.100023     -0.349898     -0.003238
      3.72271      2.08307     11.87389         0.063835      0.010610      0.040482
      0.04100      0.50967     11.87574         0.075563     -0.076866     -0.029719
      5.16120      0.01022     13.18058         0.273196     -0.012852      0.253239
      1.47655      2.58189     13.18085         0.248389     -0.094682      0.385051
      2.29858      0.00454     13.20138        -0.224340     -0.076112      0.441621
      5.98315      2.58496     13.20313        -0.216661      0.025509      0.391116
      5.23311      7.83861     14.00603        -0.214672      0.145309      0.200927
      1.55429      5.15244     14.00996        -0.072465      0.028830      0.247128
      2.30219      7.81975     14.03189         0.204575      0.154511      0.606946
      5.97388      5.16643     14.03388         0.073801      0.044823      0.643849
      3.81179      9.99283     15.35220         0.015195      0.015861      0.038649
      0.11719      3.00676     15.37534         0.022135     -0.055271      0.012683
      0.08960      7.32419     15.38458        -0.006610      0.011455     -0.014723
      3.76793      5.73548     15.51324        -0.011736      0.062693     -0.070740
      2.40384      7.67765     17.00862         0.049082      0.064121     -0.046091
      6.06782      5.27816     16.93694         0.071229     -0.054858     -0.023363
      5.11221      7.78710     16.91307        -0.057832      0.104464     -0.042359
      1.45611      5.19466     16.86853        -0.098126     -0.063884     -0.027098
      2.10289     10.32647     17.48216        -0.026238     -0.027936     -0.039170
      5.87558      2.68138     17.62964         0.012402     -0.042893     -0.033593
      5.09712     10.27816     17.84297        -0.069445      0.012857     -0.080865
      1.44540      2.78891     17.94313        -0.032328     -0.092238     -0.067024
      0.12180      9.56676      9.25745        -0.041657      0.014390     -0.014086
      3.69032      3.60611      9.44120         0.017387     -0.028789     -0.022301
      5.24978      6.28963     11.83908        -0.118999     -0.071293      0.382095
      1.56436      6.70990     11.84082        -0.092751      0.130322     -0.282076
      1.82563      1.23179     15.42768        -0.107041      0.026140      0.011003
      5.57406      1.36391     15.49580        -0.006486     -0.002491      0.013049
      1.89678      6.44920      8.06454        -0.024477      0.089349     -0.319747
      5.60644      6.51896      8.39484        -0.010024      0.057300     -0.033913
      3.72425      9.12674      9.89501         0.041017     -0.042192      0.129185
      0.07741      3.84870      9.88159        -0.069981      0.133665      0.375996
      5.56676      1.30733     11.73410         0.096102      0.101593     -0.401081
      1.88491      1.28762     11.73450         0.016558     -0.000235     -0.441769
      3.74276      9.08811     13.61591         0.226721     -0.415645     -1.742995
      0.06175      3.90590     13.61802         0.135683      0.348185     -1.649239
      5.62550      6.53400     15.45502        -0.081945     -0.028590      0.086221
      1.89675      6.48854     15.45177         0.049217     -0.017852      0.068871
      3.68019      9.17678     17.09027         0.030047     -0.253810      0.047728
      0.02458      3.82121     17.13459         0.017073      0.142112      0.046563
      3.71071      3.13531     14.14355        -0.059220      0.088048      0.379456
      0.02151      9.87106     14.14661        -0.175385     -0.279835      0.091850
      3.56884      2.74449     17.06220        -0.001537      0.000594      0.106682
      7.23606      9.99257     17.18007         0.016205      0.084554      0.224484
      5.03249      1.09086      7.61433        -0.021866     -0.070633      0.100065
      3.72947      5.62490     18.25893         0.018910      0.109377      0.030576
 -----------------------------------------------------------------------------------
    total drift:                               -0.018619     -0.001211      0.048137
```

The slab's point 2, which is its lowest:

```
       N       E                     dE             d eps       ncg     rms          rms(c)
DAV:   1    -0.894896461195E+03   -0.89490E+03   -0.21054E+03  4744   0.198E+02    0.847E+01
DAV:   2    -0.954094355669E+03   -0.59198E+02   -0.67500E+02  5632   0.901E+01    0.156E+01
DAV:   3    -0.956306218679E+03   -0.22119E+01   -0.42072E+01  5584   0.368E+01    0.171E+01
DAV:   4    -0.955933806548E+03    0.37241E+00   -0.75605E+00  5696   0.149E+01    0.145E+01
DAV:   5    -0.955540991498E+03    0.39282E+00   -0.27075E+00  5696   0.928E+00    0.114E+01
DAV:   6    -0.955678170605E+03   -0.13718E+00   -0.10144E+00  5544   0.515E+00    0.105E+01
DAV:   7    -0.955527335645E+03    0.15083E+00   -0.76373E-01  5512   0.555E+00    0.804E+00
DAV:   8    -0.955486143603E+03    0.41192E-01   -0.23544E-01  5576   0.261E+00    0.590E+00
DAV:   9    -0.955517273518E+03   -0.31130E-01   -0.28098E-01  5664   0.224E+00    0.546E+00
DAV:  10    -0.955505659235E+03    0.11614E-01   -0.72539E-02  5496   0.147E+00    0.422E+00
DAV:  11    -0.955539536389E+03   -0.33877E-01   -0.48369E-02  5432   0.103E+00    0.571E+00
DAV:  12    -0.955508292224E+03    0.31244E-01   -0.31550E-02  4944   0.116E+00    0.332E+00
DAV:  13    -0.955462052421E+03    0.46240E-01   -0.22190E-01  4720   0.166E+00    0.176E+00
DAV:  14    -0.955489585971E+03   -0.27534E-01   -0.43994E-01  5216   0.207E+00    0.230E+00
DAV:  15    -0.955490738466E+03   -0.11525E-02   -0.12761E-02  5296   0.583E-01    0.265E+00
DAV:  16    -0.955478333275E+03    0.12405E-01   -0.26956E-02  5120   0.488E-01    0.156E+00
DAV:  17    -0.955462995956E+03    0.15337E-01   -0.12542E-02  3752   0.881E-01    0.645E-01
DAV:  18    -0.955464882111E+03   -0.18862E-02   -0.14885E-02  5008   0.417E-01    0.524E-01
DAV:  19    -0.955466862109E+03   -0.19800E-02   -0.71197E-03  4736   0.311E-01    0.335E-01
DAV:  20    -0.955466390325E+03    0.47178E-03   -0.14139E-03  4048   0.184E-01    0.209E-01
DAV:  21    -0.955466813141E+03   -0.42282E-03   -0.23129E-04  3552   0.109E-01    0.148E-01
DAV:  22    -0.955467056967E+03   -0.24383E-03   -0.26157E-04  2960   0.183E-01    0.699E-02
DAV:  23    -0.955467338446E+03   -0.28148E-03   -0.12464E-03  4072   0.109E-01    0.341E-01
DAV:  24    -0.955467036533E+03    0.30191E-03   -0.43189E-04  3432   0.114E-01    0.168E-01
DAV:  25    -0.955467164544E+03   -0.12801E-03   -0.56927E-05  2576   0.542E-02    0.125E-01
DAV:  26    -0.955467340148E+03   -0.17560E-03   -0.13394E-04  2208   0.685E-02    0.332E-02
DAV:  27    -0.955467593314E+03   -0.25317E-03   -0.19453E-04  2568   0.514E-02    0.129E-01
DAV:  28    -0.955467617537E+03   -0.24223E-04   -0.31648E-05  2448   0.624E-02    0.115E-01
DAV:  29    -0.955467636227E+03   -0.18689E-04   -0.24256E-05  2240   0.420E-02    0.805E-02
DAV:  30    -0.955467700351E+03   -0.64124E-04   -0.77598E-05  2304   0.464E-02    0.219E-02
DAV:  31    -0.955467724389E+03   -0.24038E-04   -0.16708E-05  2304   0.475E-02    0.208E-02
DAV:  32    -0.955467768478E+03   -0.44089E-04   -0.20603E-05  2256   0.355E-02    0.389E-02
DAV:  33    -0.955467805825E+03   -0.37348E-04   -0.13392E-05  2240   0.442E-02    0.317E-02
DAV:  34    -0.955467838124E+03   -0.32298E-04   -0.21811E-05  2256   0.372E-02    0.585E-02
DAV:  35    -0.955467849943E+03   -0.11819E-04   -0.12215E-05  2192   0.403E-02
   1 F= -.95546785E+03 E0= -.95546066E+03  d E =-.143729E-01

  FREE ENERGIE OF THE ION-ELECTRON SYSTEM (eV)
  ---------------------------------------------------
  free  energy   TOTEN  =      -955.46784994 eV

  energy  without entropy=     -955.45347709  energy(sigma->0) =     -955.46066352

 dipolmoment           0.000000      0.000000     -0.074349 electrons x Angstroem

 POSITION                                       TOTAL-FORCE (eV/Angst)
 -----------------------------------------------------------------------------------
      4.00183      5.93401      7.65163        -0.024364      0.025794      0.021281
      7.18467      7.22033      7.67044        -0.004111     -0.023900      0.013665
      7.32446      3.34690      8.05236        -0.065067     -0.017366      0.059506
      3.93215      9.57147      8.04492         0.017654      0.026510     -0.005417
      5.91515      5.16533      9.65766        -0.036508      0.055889      0.001691
      2.28827      7.79019      9.43670         0.001881     -0.006862     -0.008628
      1.49394      5.23864      9.46605         0.028229      0.058878     -0.015309
      5.28212      7.84582      9.76438         0.013151     -0.010814     -0.001275
      5.14601      0.08048     10.28586         0.011924     -0.005613     -0.019054
      1.49792      2.57689     10.34646         0.004011     -0.026093      0.003380
      2.30126      0.01306     10.32798        -0.001413     -0.012623     -0.006086
      5.95802      2.57410     10.32576         0.006443     -0.016248      0.004492
      3.70300      8.38142     11.76573        -0.195830      0.257281      0.000996
      0.02137      4.61479     11.76777         0.120352     -0.255161     -0.207696
      3.72271      2.08307     11.87389         0.046496     -0.041360      0.021197
      0.04100      0.50967     11.87574         0.094026     -0.057779     -0.130543
      5.16120      0.01022     13.18058         0.256650     -0.060612      0.289445
      1.47655      2.58189     13.18085         0.171043     -0.085865      0.365710
      2.29858      0.00454     13.20138        -0.220642     -0.114110      0.426359
      5.98315      2.58496     13.20313        -0.143153      0.008200      0.304967
      5.23311      7.83861     14.00603        -0.238894      0.183092      0.148277
      1.55429      5.15244     14.00996        -0.094925      0.049267      0.217794
      2.30219      7.81975     14.03189         0.184612      0.148827      0.612906
      5.97388      5.16643     14.03388         0.062007      0.099200      0.644676
      3.80762      9.99616     15.35716        -0.012123     -0.028024     -0.045931
      0.10717      3.00602     15.37399        -0.008237      0.014732     -0.048879
      0.08525      7.32730     15.37823         0.003726     -0.014948     -0.017122
      3.76365      5.75072     15.51352         0.003217      0.052328     -0.034438
      2.39165      7.67289     17.01417        -0.009868     -0.004609     -0.022219
      6.06432      5.27360     16.93526        -0.005830      0.034499     -0.021248
      5.10295      7.80535     16.90862        -0.012502     -0.000695     -0.009290
      1.45325      5.18206     16.86803        -0.011763      0.031167     -0.018425
      2.05683     10.32954     17.45768        -0.027457     -0.030817     -0.010511
      5.89033      2.66113     17.63338         0.058356      0.017845      0.004445
      5.04581     10.31269     17.84928        -0.006490     -0.024705      0.004084
      1.43004      2.73861     17.90713        -0.033539      0.011966      0.011588
      0.12883      9.57878      9.25756        -0.001775      0.015292     -0.000004
      3.66877      3.61834      9.41959         0.004190     -0.012861      0.004477
      5.24978      6.28963     11.83908        -0.094186     -0.142981      0.383939
      1.56436      6.70990     11.84082        -0.076953      0.087979     -0.363426
      1.77303      1.23876     15.43008        -0.002941      0.000891      0.002066
      5.57510      1.35495     15.46728         0.020621     -0.018128      0.014532
      1.89338      6.49790      7.98941        -0.001101     -0.015324      0.051568
      5.59799      6.55301      8.41412         0.029359     -0.046484     -0.043624
      3.72634      9.13711      9.89968        -0.024302     -0.014220      0.035233
      0.06596      3.83408      9.88861         0.021305     -0.038389     -0.125698
      5.56676      1.30733     11.73410         0.054397      0.239527     -0.059484
      1.88491      1.28762     11.73450         0.047742      0.144513     -0.211274
      3.74276      9.08811     13.61591         0.185094     -0.354438     -1.576551
      0.06175      3.90590     13.61802         0.115609      0.244187     -1.543307
      5.62065      6.53594     15.45697         0.005396     -0.002966      0.063559
      1.89042      6.48634     15.45325        -0.004350     -0.034641      0.059978
      3.65713      9.16652     17.08436         0.046627      0.059161      0.082595
      0.02320      3.81932     17.13524         0.003769     -0.095043      0.082100
      3.71071      3.13531     14.14355        -0.090679      0.053309      0.501893
      0.02151      9.87106     14.14661        -0.176111     -0.361256      0.112851
      3.57486      2.73184     17.05737        -0.005574      0.027968     -0.044877
      7.20687     10.13698     17.38007        -0.012959      0.032924      0.045554
      5.12495      1.13800      7.71846         0.024497      0.008773      0.013154
      3.75273      5.67640     18.27665         0.001262     -0.015064     -0.019644
 -----------------------------------------------------------------------------------
    total drift:                                0.024605     -0.004413     -0.068024
```

The whole job in r²SCAN+rVV10, with the crystal's run, took 151 minutes on a machine with 16 CPU cores. For each point the relaxation's driver returned the following. Its force is the largest on a free atom, after the crystal's are taken off.

| Point | Energy (eV) | Work added back (eV) | Largest force (eV/Å) | Surface energy (J/m²) | Expected further fall (J/m²) | Electronic cycles |
| --- | --- | --- | --- | --- | --- | --- |
| 1 | −955.3571 | −0.0184 | 0.411 | 1.4315 | 0.0115 | 9 |
| 2 | −955.4607 | −0.0155 | 0.141 | 1.4210 | 0.0015 | 35 |

At the lowest point, γ = (E_slab + W − N e_crystal)/2A = (−955.4607 + (−0.0155) − 60 × (−16.15097))/(2 × 76.57) = 0.08869 eV/Å², or 1.421 J/m². PET-MAD gave 1.370. The largest force on a held atom is 1.63 eV/Å. The relaxation ends here, since a further step is expected to gain under 0.004 J/m².

The crystal has a gap of 1.50 eV, but this slab has none. Its sides differ, so charge may pass between them, which PET-MAD can't test. So this γ is rough and has no error bar.

Once relaxed it has Tl and O outermost on top and O, Tl and Sb below. The atom that moved most is K 37, by 1.00 Å. The atoms are numbered in the order of VASP's output. In the table x and y lie in the face and z is the height above the slab's middle, all in Å. The move is from the atom's place in the crystal, and a positive outward move is away from the middle. Neighbours are counted out to the bonds' cutoffs.

| Atom | x | y | z | Move | Outward | Neighbours in the crystal, as cut and relaxed |
| --- | --- | --- | --- | --- | --- | --- |
| O 1 | 4.002 | 5.934 | −5.647 | 0.484 | +0.332 | 3, 3, 3 |
| O 2 | −0.178 | 7.220 | −5.628 | 0.400 | +0.320 | 3, 3, 3 |
| O 3 | −0.038 | 3.347 | −5.246 | 0.165 | +0.023 | 4, 2, 2 |
| O 4 | 3.932 | 9.571 | −5.254 | 0.320 | +0.031 | 4, 2, 2 |
| O 5 | 5.915 | 5.165 | −3.641 | 0.155 | −0.131 | 4, 4, 4 |
| O 6 | 2.288 | 7.790 | −3.862 | 0.094 | +0.092 | 4, 4, 4 |
| O 7 | 1.494 | 5.239 | −3.832 | 0.091 | +0.080 | 4, 4, 4 |
| O 8 | 5.282 | 7.846 | −3.534 | 0.283 | −0.218 | 4, 4, 4 |
| O 9 | 5.146 | 0.080 | −3.013 | 0.046 | +0.009 | 4, 4, 4 |
| O 10 | 1.498 | 2.577 | −2.952 | 0.065 | −0.052 | 4, 3, 3 |
| O 11 | 2.301 | 10.413 | −2.970 | 0.031 | −0.013 | 4, 3, 3 |
| O 12 | 5.958 | 2.574 | −2.973 | 0.027 | −0.010 | 4, 4, 4 |
| O 13 | 3.703 | 8.381 | −1.533 | held |  | 4, 4, 4 |
| O 14 | 0.021 | 4.615 | −1.531 | held |  | 4, 4, 4 |
| O 15 | 3.723 | 2.083 | −1.425 | held |  | 3, 3, 3 |
| O 16 | 0.041 | 0.510 | −1.423 | held |  | 3, 3, 3 |
| O 17 | 5.161 | 0.010 | −0.118 | held |  | 3, 3, 3 |
| O 18 | 1.477 | 2.582 | −0.118 | held |  | 3, 3, 3 |
| O 19 | 2.299 | 0.005 | −0.097 | held |  | 3, 3, 3 |
| O 20 | 5.983 | 2.585 | −0.095 | held |  | 3, 3, 3 |
| O 21 | 5.233 | 7.839 | 0.708 | held |  | 3, 3, 3 |
| O 22 | 1.554 | 5.152 | 0.711 | held |  | 3, 3, 3 |
| O 23 | 2.302 | 7.820 | 0.733 | held |  | 3, 3, 3 |
| O 24 | 5.974 | 5.166 | 0.735 | held |  | 3, 3, 3 |
| O 25 | 3.808 | 9.996 | 2.059 | 0.150 | −0.087 | 4, 4, 4 |
| O 26 | 0.107 | 3.006 | 2.076 | 0.134 | −0.073 | 4, 4, 4 |
| O 27 | 0.085 | 7.327 | 2.080 | 0.154 | −0.085 | 2, 2, 2 |
| O 28 | 3.764 | 5.751 | 2.215 | 0.050 | +0.028 | 2, 2, 3 |
| O 29 | 2.392 | 7.673 | 3.716 | 0.212 | +0.138 | 3, 2, 3 |
| O 30 | 6.064 | 5.274 | 3.637 | 0.119 | +0.056 | 3, 3, 3 |
| O 31 | 5.103 | 7.805 | 3.610 | 0.104 | −0.033 | 3, 3, 3 |
| O 32 | 1.453 | 5.182 | 3.570 | 0.108 | −0.078 | 3, 2, 3 |
| O 33 | 2.057 | −0.071 | 4.159 | 0.337 | −0.218 | 3, 2, 2 |
| O 34 | 5.890 | 2.661 | 4.335 | 0.122 | −0.047 | 3, 2, 2 |
| O 35 | 5.046 | −0.087 | 4.551 | 0.217 | +0.156 | 3, 2, 2 |
| O 36 | 1.430 | 2.739 | 4.609 | 0.263 | +0.210 | 3, 2, 2 |
| K 37 | 7.491 | 9.579 | −4.041 | 0.998 | +0.805 | 6, 6, 6 |
| K 38 | 3.669 | 3.618 | −3.879 | 0.743 | +0.643 | 6, 6, 6 |
| K 39 | 5.250 | 6.290 | −1.459 | held |  | 6, 6, 6 |
| K 40 | 1.564 | 6.710 | −1.458 | held |  | 6, 6, 6 |
| Ag 41 | 1.773 | 1.239 | 2.132 | 0.131 | −0.017 | 6, 6, 6 |
| Ag 42 | 5.575 | 1.355 | 2.169 | 0.036 | +0.014 | 6, 6, 6 |
| Sb 43 | 1.893 | 6.498 | −5.309 | 0.108 | +0.108 | 6, 4, 4 |
| Sb 44 | 5.598 | 6.553 | −4.884 | 0.324 | −0.317 | 6, 4, 4 |
| Sb 45 | 3.726 | 9.137 | −3.399 | 0.036 | +0.023 | 6, 6, 6 |
| Sb 46 | 0.066 | 3.834 | −3.410 | 0.067 | +0.035 | 6, 6, 6 |
| Sb 47 | 5.567 | 1.307 | −1.564 | held |  | 6, 6, 6 |
| Sb 48 | 1.885 | 1.288 | −1.564 | held |  | 6, 6, 6 |
| Sb 49 | 3.743 | 9.088 | 0.317 | held |  | 6, 6, 6 |
| Sb 50 | 0.062 | 3.906 | 0.320 | held |  | 6, 6, 6 |
| Sb 51 | 5.621 | 6.536 | 2.158 | 0.029 | +0.016 | 6, 6, 6 |
| Sb 52 | 1.890 | 6.486 | 2.155 | 0.040 | +0.011 | 6, 6, 6 |
| Sb 53 | 3.657 | 9.167 | 3.786 | 0.213 | −0.184 | 6, 5, 5 |
| Sb 54 | 0.023 | 3.819 | 3.837 | 0.162 | −0.134 | 6, 5, 5 |
| Hg 55 | 3.711 | 3.135 | 0.845 | held |  | 1, 1, 1 |
| Hg 56 | 0.022 | 9.871 | 0.848 | held |  | 1, 1, 1 |
| Hg 57 | 3.575 | 2.732 | 3.759 | 0.544 | +0.280 | 1, 1, 1 |
| Hg 58 | −0.156 | 10.137 | 4.082 | 0.702 | +0.602 | 1, 1, 1 |
| Tl 59 | 5.125 | 1.138 | −5.580 | 0.936 | +0.062 | 6, 4, 4 |
| Tl 60 | 3.753 | 5.676 | 4.978 | 0.938 | −0.540 | 6, 2, 5 |

These are the cut slab's bonds that have an atom within 2 Å of the outermost ones, with the same pairs of atoms after relaxing.

| Bond | Count | Mean and range as cut (Å) | Relaxed (Å) |
| --- | --- | --- | --- |
| Ag–O | 4 | 2.613 (2.59 to 2.64) | 2.682 (2.43 to 2.92) |
| Hg–Hg | 2 | 2.633 (2.63) | 3.097 (2.94 to 3.25) |
| K–O | 14 | 2.660 (2.60 to 2.73) | 2.771 (2.56 to 2.94) |
| Sb–O | 26 | 1.986 (1.96 to 2.01) | 1.979 (1.87 to 2.22) |
| Tl–O | 6 | 2.880 (2.55 to 3.24) | 2.816 (2.32 to 3.14) |

### Result

Of the 3 faces calculated in r²SCAN+rVV10, the lowest is (1 −1 0) at roughly 1.20 J/m², with Sb and Tl outermost on top and O below. Its cut breaks 2 Ag–O bonds, 9 Sb–O bonds and 6 K–O bonds in each surface cell. Making two such faces takes at most 2γ = 2.40 J/m², or 149 meV/Å². Next come (010) at 1.29 ± 0.10 and (001) at 1.33 ± 0.21 J/m². PET-MAD gives 1.18, 1.30 and 1.32 for these. The error bars cover further relaxation, the thickness and the mesh, and on (001) alone a rearrangement that molecules set off. They don't cover the functional's own error. In PET-MAD the 11 faces run from 1.18 to 1.42 J/m².

By PET-MAD's energies the equilibrium crystal has the most area on (001) (13% of its area), (010) (12%) and (1 −1 0) (12%), with a mean of 1.26 J/m².

### Limits

The faces are clean, in vacuum and at 0 K, and have the crystal's own composition. A rearrangement that one shake missed, a reconstruction in a larger cell, another termination or adsorbed molecules could lower them. The relaxation of (1 −1 0) ended with forces of up to 0.31 eV/Å. Its next step was expected to gain 0.005 J/m², and later ones could gain more. (1 −1 0) has one DFT point, at PET-MAD's geometry. The two sides of (1 −1 0) differ, so its energy is their mean. The two sides of (010) differ, so its energy is their mean. The two sides of (001) differ, so its energy is their mean. In PET-MAD an atom moves over 2 Å on (100), (2 0 −1), (1 −1 1) and (011), which may be a reaction. DFT didn't check that, and the ranking depends on it. The (1 −1 0) slab has lost the crystal's gap, so its γ is rough. Spin–orbit coupling is left out, though it is strong in Hg and Tl.

## Adsorption of small molecules on K₂TlAgHg₂Sb₆O₁₈, polymorph F1

### Set-up

The slabs are cut from F1-1, the ordering of polymorph F1 that stands for the most weight at 300 K, 70%. Its indices are those of the surface energies.

The adsorption energy is E = E_both − E_slab − E_molecule, which is negative where the molecule binds. It bears on how the crystal takes to air, and on its use as a sensor or a catalyst.

The face is (001), on its best cut. It is the upper side of the (001) slab, whose other side differs and isn't searched. It is in a slab of 60 atoms whose surface cell is 7.38 by 10.38 Å at 90.1°, with one molecule in it. The sites are searched in PET-MAD, an open machine-learned potential trained on r²SCAN, with the D3 dispersion correction added. In each try the molecule is turned at random, lowered at a random place until it touches, and relaxed together with 20 of the slab's atoms. Those over 4 Å under the top are held. Water is also started split, as OH and H. A molecule counts as split if its own bonds have changed. After each try the molecule is taken away and the face relaxed again. If that lies over 0.05 eV under the clean face, the molecule has also set off a change of the face, and E_slab is the changed face's energy. A try doesn't count if it gains over 6 eV, if it only swaps an H with the slab, or if the molecule or a piece of it ends over 4.5 Å from the slab.

### The search

PET-MAD returned −351.9207 eV for the clean slab, and the following for the molecules alone.

| Molecule | Energy (eV) | Bonds (Å) |
| --- | --- | --- |
| H₂O | −15.3019 | O–H 0.96, O–H 0.96 |
| CO₂ | −24.7570 | C–O 1.16, C–O 1.16 |
| CO | −16.0395 | O–C 1.13 |
| NH₃ | −20.7768 | N–H 1.01, N–H 1.01, N–H 1.01 |

#### H₂O

The contacts are the shortest distance from each of the molecule's elements to the slab, and name the molecule's atom first. The height is its mean above the face's outermost atom.

| Started | Ended | Energy (eV) | E_slab (eV) | Adsorption energy (eV) | Its bonds (Å) | Closest contacts (Å) | Height (Å) | Face's largest move (Å) | Counts |
| --- | --- | --- | --- | --- | --- | --- | --- | --- | --- |
| whole | split | −369.6151 | −351.9207 | −2.392 | O–H 0.96 | H–O 0.98, O–Sb 2.01 | 0.98 | 0.54 | yes |
| whole | split | −369.6150 | −351.9207 | −2.392 | O–H 0.96 | H–O 0.98, O–Sb 2.01 | 0.97 | 0.54 | yes |
| whole | split | −369.5504 | −351.9207 | −2.328 | O–H 0.96 | H–O 0.98, O–Sb 2.02 | 0.98 | 0.54 | yes |
| split | split | −369.4142 | −351.9207 | −2.192 | O–H 0.96 | H–O 0.98, O–Sb 2.01 | 0.24 | 2.58 | yes |
| whole | split | −369.4115 | −351.9207 | −2.189 | O–H 0.96 | H–O 0.98, O–Sb 2.01 | 0.27 | 2.57 | yes, though still falling |
| whole | split | −369.2547 | −351.9207 | −2.032 | O–H 0.96 | H–O 0.98, O–Sb 2.02 | 0.88 | 1.82 | yes |
| split | split | −369.1627 | −351.9207 | −1.940 | none | H–O 0.97, O–Sb 1.87 | 0.41 | 1.41 | yes |
| split | split | −369.0734 | −351.9207 | −1.851 | none | H–O 0.97, O–Sb 1.87 | 0.57 | 1.56 | yes |
| split | split | −369.0508 | −351.9207 | −1.828 | O–H 0.97 | H–O 0.98, O–Sb 2.03 | −0.10 | 1.59 | yes |
| split | split | −369.0420 | −351.9207 | −1.819 | O–H 0.99 | H–O 0.98, O–Sb 1.97 | −0.71 | 2.01 | yes |
| split | split | −368.9344 | −351.9207 | −1.712 | O–H 0.96 | H–O 0.96, O–Tl 2.30 | 0.41 | 0.60 | yes |
| split | split | −368.9115 | −352.0987 | −1.511 | O–H 0.96 | H–O 0.96, O–Tl 2.23 | 0.35 | 1.10 | yes |
| whole | whole | −368.4924 | −352.0869 | −1.104 | O–H 0.96, O–H 1.01 | H–O 1.62, O–K 2.61 | 0.87 | 0.87 | yes |
| whole | whole | −368.4790 | −352.0997 | −1.077 | O–H 0.96, O–H 1.00 | H–O 1.67, O–O 2.66 | 0.87 | 0.90 | yes |
| whole | whole | −368.3942 | −352.0832 | −1.009 | O–H 0.96, O–H 1.00 | H–O 1.70, O–O 2.66 | 0.87 | 0.89 | yes |
| split | whole | −368.4015 | −352.0994 | −1.000 | O–H 0.96, O–H 1.00 | H–O 1.65, O–O 2.63 | 0.98 | 0.90 | yes |
| whole | whole | −368.1540 | −351.9207 | −0.931 | O–H 0.97, O–H 1.00 | H–O 1.70, O–K 2.54 | 0.41 | 0.49 | yes |
| whole | whole | −368.1535 | −351.9207 | −0.931 | O–H 0.97, O–H 1.00 | H–O 1.71, O–K 2.54 | 0.37 | 0.48 | yes |
| whole | whole | −368.1522 | −351.9207 | −0.930 | O–H 0.97, O–H 1.00 | H–O 1.72, O–K 2.54 | 0.36 | 0.47 | yes |
| split | split | −367.9446 | −351.9207 | −0.722 | O–H 1.03 | H–O 0.97, O–Sb 1.95 | −0.28 | 0.63 | yes |
| whole | whole | −367.9427 | −351.9207 | −0.720 | O–H 0.96, O–H 1.00 | H–O 1.60, O–O 2.54 | 1.81 | 0.24 | yes |
| whole | whole | −367.9110 | −351.9207 | −0.688 | O–H 0.96, O–H 1.01 | H–O 1.55, O–O 2.56 | 1.10 | 0.19 | yes |
| whole | whole | −367.7038 | −351.9207 | −0.481 | O–H 0.96, O–H 0.97 | H–O 2.40, O–Sb 2.56 | 1.62 | 0.24 | yes |
| split | split | −366.6171 | −351.9207 | 0.606 | O–H 0.97 | H–Tl 1.70, O–Tl 2.10 | 0.13 | 0.50 | yes |
| split | split | −366.7062 | −352.0881 | 0.684 | O–H 0.98 | H–Sb 1.69, O–Sb 1.96 | 0.87 | 1.02 | yes |
| split | split | −365.9506 | −351.9207 | 1.272 | O–H 0.96 | H–Sb 1.69, O–Sb 1.97 | 1.23 | 0.13 | yes |
| split | split | −365.9002 | −351.9207 | 1.322 | O–H 1.00 | H–O 1.64, O–Sb 1.98 | −0.44 | 1.42 | yes |
| split | split | −365.3377 | −351.9207 | 1.885 | O–H 0.97 | O–O 1.45, H–Sb 1.75 | 0.98 | 0.71 | yes |

#### CO₂

| Started | Ended | Energy (eV) | E_slab (eV) | Adsorption energy (eV) | Its bonds (Å) | Closest contacts (Å) | Height (Å) | Face's largest move (Å) | Counts |
| --- | --- | --- | --- | --- | --- | --- | --- | --- | --- |
| whole | whole | −377.6016 | −352.0821 | −0.762 | C–O 1.15, C–O 1.17 | C–O 2.73, O–K 2.80 | 1.56 | 0.91 | yes |
| whole | whole | −377.6012 | −352.0822 | −0.762 | C–O 1.15, C–O 1.17 | C–O 2.74, O–K 2.79 | 1.54 | 0.90 | yes |
| whole | whole | −377.3923 | −351.9207 | −0.715 | C–O 1.15, C–O 1.17 | O–K 2.81, C–O 2.86 | 1.38 | 0.11 | yes |
| whole | whole | −377.2405 | −351.9207 | −0.563 | C–O 1.16, C–O 1.17 | C–O 2.52, O–O 2.80 | 2.15 | 0.08 | yes |
| whole | whole | −377.2404 | −351.9207 | −0.563 | C–O 1.16, C–O 1.17 | C–O 2.51, O–O 2.79 | 2.13 | 0.07 | yes |
| whole | whole | −377.2371 | −351.9207 | −0.559 | C–O 1.16, C–O 1.17 | C–O 2.50, O–O 2.79 | 2.11 | 0.09 | yes |
| whole | whole | −377.1976 | −351.9207 | −0.520 | C–O 1.16, C–O 1.17 | C–O 2.57, O–O 2.84 | 1.96 | 0.13 | yes |
| whole | whole | −377.1970 | −351.9207 | −0.519 | C–O 1.16, C–O 1.17 | C–O 2.56, O–O 2.83 | 1.97 | 0.13 | yes |
| whole | whole | −377.1954 | −351.9207 | −0.518 | C–O 1.16, C–O 1.17 | C–O 2.56, O–O 2.82 | 1.96 | 0.16 | yes |
| whole | whole | −377.0781 | −351.9207 | −0.400 | C–O 1.16, C–O 1.16 | C–O 3.00, O–K 3.02 | 2.39 | 0.11 | yes |
| whole | whole | −377.0777 | −351.9207 | −0.400 | C–O 1.16, C–O 1.16 | O–K 2.93, C–O 2.96 | 2.31 | 0.15 | yes |
| whole | whole | −377.0736 | −351.9207 | −0.396 | C–O 1.16, C–O 1.16 | C–O 2.91, O–O 3.09 | 2.30 | 0.22 | yes |
| whole | whole | −377.0316 | −351.9207 | −0.354 | C–O 1.16, C–O 1.16 | C–O 2.98, O–O 3.11 | 2.30 | 0.18 | yes |
| whole | whole | −377.0156 | −351.9207 | −0.338 | C–O 1.16, C–O 1.16 | C–O 3.06, O–O 3.18 | 2.58 | 0.26 | yes |

#### CO

| Started | Ended | Energy (eV) | E_slab (eV) | Adsorption energy (eV) | Its bonds (Å) | Closest contacts (Å) | Height (Å) | Face's largest move (Å) | Counts |
| --- | --- | --- | --- | --- | --- | --- | --- | --- | --- |
| whole | whole | −369.9124 | −351.9207 | −1.952 | O–C 1.20 | C–O 1.33, O–O 2.24 | 1.19 | 0.44 | yes |
| whole | whole | −369.9115 | −351.9207 | −1.951 | O–C 1.20 | C–O 1.33, O–O 2.24 | 1.17 | 0.50 | yes, though still falling |
| whole | whole | −368.3431 | −351.9207 | −0.383 | O–C 1.14 | C–O 2.19, O–O 2.66 | 1.24 | 0.14 | yes |
| whole | whole | −368.3426 | −351.9207 | −0.383 | O–C 1.14 | C–O 2.18, O–O 2.65 | 1.21 | 0.16 | yes |
| whole | whole | −368.2118 | −351.9207 | −0.252 | O–C 1.12 | C–O 3.05, O–O 3.38 | 1.94 | 0.14 | yes |
| whole | whole | −368.1845 | −351.9207 | −0.224 | O–C 1.13 | C–O 2.56, O–O 2.98 | 1.82 | 0.21 | yes |
| whole | whole | −368.1598 | −351.9207 | −0.200 | O–C 1.13 | C–O 2.64, O–O 2.94 | 2.06 | 0.11 | yes |
| whole | whole | −368.1467 | −351.9207 | −0.187 | O–C 1.13 | C–O 2.91, O–O 3.17 | 1.98 | 0.07 | yes |
| whole | whole | −368.1437 | −351.9207 | −0.184 | O–C 1.12 | C–K 3.16, O–O 3.49 | 2.40 | 0.03 | yes |
| whole | whole | −368.1256 | −351.9207 | −0.165 | O–C 1.13 | O–K 2.95, C–O 3.08 | 1.83 | 0.12 | yes |
| whole | whole | −368.1137 | −351.9207 | −0.154 | O–C 1.13 | O–K 3.12, C–Sb 3.53 | 2.20 | 0.05 | yes |
| whole | whole | −368.1046 | −351.9207 | −0.144 | O–C 1.13 | O–O 3.29, C–O 3.38 | 2.45 | 0.04 | yes |
| whole | whole | −368.0928 | −351.9207 | −0.133 | O–C 1.13 | C–O 3.29, O–O 3.45 | 2.62 | 0.04 | yes |
| whole | whole | −368.0498 | −351.9207 | −0.090 | O–C 1.13 | C–O 3.52, O–O 3.61 | 2.91 | 0.10 | yes |

#### NH₃

| Started | Ended | Energy (eV) | E_slab (eV) | Adsorption energy (eV) | Its bonds (Å) | Closest contacts (Å) | Height (Å) | Face's largest move (Å) | Counts |
| --- | --- | --- | --- | --- | --- | --- | --- | --- | --- |
| whole | split | −374.8290 | −351.9207 | −2.131 | N–H 1.01, N–H 1.01 | H–O 0.98, N–Sb 2.07 | 1.28 | 0.53 | yes |
| whole | split | −374.8278 | −351.9207 | −2.130 | N–H 1.01, N–H 1.01 | H–O 0.98, N–Sb 2.07 | 1.28 | 0.52 | yes |
| whole | split | −374.4916 | −351.9207 | −1.794 | N–H 1.01, N–H 1.01 | H–O 0.99, N–Sb 2.07 | 1.20 | 1.84 | yes |
| whole | split | −374.4916 | −351.9207 | −1.794 | N–H 1.01, N–H 1.01 | H–O 0.99, N–Sb 2.07 | 1.21 | 1.83 | yes |
| whole | whole | −373.7538 | −352.0858 | −0.891 | N–H 1.01, N–H 1.02, N–H 1.02 | H–O 2.12, N–K 2.82 | 1.16 | 0.90 | yes |
| whole | whole | −373.7550 | −352.0878 | −0.890 | N–H 1.01, N–H 1.02, N–H 1.03 | H–O 2.15, N–K 2.83 | 1.17 | 0.91 | yes |
| whole | whole | −373.7529 | −352.0991 | −0.877 | N–H 1.01, N–H 1.02, N–H 1.03 | H–O 2.12, N–K 2.83 | 1.18 | 0.90 | yes |
| whole | whole | −373.7336 | −352.0989 | −0.858 | N–H 1.01, N–H 1.02, N–H 1.03 | H–O 1.98, N–K 2.90 | 1.29 | 0.91 | yes |
| whole | whole | −373.5500 | −352.0988 | −0.674 | N–H 1.01, N–H 1.01, N–H 1.02 | H–O 2.02, N–Tl 2.60 | 1.58 | 1.21 | yes |
| whole | whole | −373.3221 | −351.9207 | −0.625 | N–H 1.01, N–H 1.02, N–H 1.03 | H–O 1.97, N–K 2.77 | 1.22 | 0.26 | yes |
| whole | whole | −373.4980 | −352.0995 | −0.622 | N–H 1.01, N–H 1.01, N–H 1.02 | H–O 2.08, N–Tl 2.58 | 1.90 | 1.11 | yes, though still falling |
| whole | whole | −373.1990 | −351.9207 | −0.502 | N–H 1.01, N–H 1.01, N–H 1.03 | H–O 1.93, N–K 2.86 | 2.20 | 0.17 | yes |
| whole | whole | −373.1477 | −351.9207 | −0.450 | N–H 1.01, N–H 1.01, N–H 1.03 | H–O 1.79, N–Sb 2.64 | 1.35 | 0.25 | yes |
| whole | whole | −373.2833 | −352.0914 | −0.415 | N–H 1.01, N–H 1.01, N–H 1.03 | H–O 1.78, N–Sb 2.63 | 1.19 | 0.86 | yes |

For the most strongly bound try, H₂O, split, E = −369.6151 − (−351.9207) − (−15.3019) = −2.392 eV. The whole search took 11 minutes on a machine with 60 CPU cores.

### The check in DFT

These lowest tries are run as they are in r²SCAN+rVV10, with a dipole correction, a 600 eV cutoff and a 2×2×1 mesh. Forces remain, since DFT relaxes nothing here and the held atoms never moved. For the clean slab VASP printed:

```
       N       E                     dE             d eps       ncg     rms          rms(c)
DAV:   1    -0.956289376749E+03   -0.95629E+03   -0.12554E+01  5136   0.326E+01    0.440E+00
DAV:   2    -0.956286992659E+03    0.23841E-02   -0.14109E+00  5384   0.135E+01    0.226E+00
DAV:   3    -0.956273993485E+03    0.12999E-01   -0.24761E-01  5504   0.665E+00    0.121E+00
DAV:   4    -0.956281088817E+03   -0.70953E-02   -0.12608E-01  5504   0.369E+00    0.745E-01
DAV:   5    -0.956284652800E+03   -0.35640E-02   -0.48444E-02  5480   0.191E+00    0.682E-01
DAV:   6    -0.956284947200E+03   -0.29440E-03   -0.84659E-03  5432   0.704E-01    0.261E-01
DAV:   7    -0.956285202154E+03   -0.25495E-03   -0.39034E-03  4800   0.817E-01    0.104E-01
DAV:   8    -0.956285503507E+03   -0.30135E-03   -0.18241E-03  4408   0.303E-01    0.428E-02
DAV:   9    -0.956285599727E+03   -0.96220E-04   -0.44595E-04  3024   0.185E-01    0.299E-02
DAV:  10    -0.956285690385E+03   -0.90658E-04   -0.12718E-04  2152   0.124E-01    0.206E-02
DAV:  11    -0.956285746456E+03   -0.56071E-04   -0.72252E-05  2120   0.125E-01
   1 F= -.95628575E+03 E0= -.95628575E+03  d E =-.115052E-15

  FREE ENERGIE OF THE ION-ELECTRON SYSTEM (eV)
  ---------------------------------------------------
  free  energy   TOTEN  =      -956.28574646 eV

  energy  without entropy=     -956.28574646  energy(sigma->0) =     -956.28574646

 dipolmoment           0.000000      0.000000     -0.609799 electrons x Angstroem
```

With H₂O, split:

```
       N       E                     dE             d eps       ncg     rms          rms(c)
DAV:   1    -0.973734113995E+03   -0.97373E+03   -0.11677E+01  5336   0.412E+01    0.414E+00
DAV:   2    -0.973805498452E+03   -0.71384E-01   -0.28054E+00  5448   0.185E+01    0.253E+00
DAV:   3    -0.973774428100E+03    0.31070E-01   -0.37179E-01  5568   0.105E+01    0.160E+00
DAV:   4    -0.973769576911E+03    0.48512E-02   -0.17170E-01  5632   0.834E+00    0.741E-01
DAV:   5    -0.973787987340E+03   -0.18410E-01   -0.20425E-01  5632   0.322E+00    0.712E-01
DAV:   6    -0.973789858510E+03   -0.18712E-02   -0.23541E-02  5608   0.123E+00    0.519E-01
DAV:   7    -0.973789244080E+03    0.61443E-03   -0.84737E-03  5448   0.148E+00    0.209E-01
DAV:   8    -0.973789886157E+03   -0.64208E-03   -0.66454E-03  5384   0.520E-01    0.183E-01
DAV:   9    -0.973789955102E+03   -0.68946E-04   -0.10353E-03  4312   0.240E-01    0.184E-01
DAV:  10    -0.973790025459E+03   -0.70356E-04   -0.13266E-04  2280   0.118E-01    0.190E-01
DAV:  11    -0.973789700177E+03    0.32528E-03   -0.57896E-04  3488   0.330E-01    0.181E-01
DAV:  12    -0.973789838017E+03   -0.13784E-03   -0.12123E-03  3896   0.321E-01    0.187E-01
DAV:  13    -0.973789794570E+03    0.43447E-04   -0.31981E-04  2888   0.207E-01
   1 F= -.97378979E+03 E0= -.97378979E+03  d E =-.966173E-44

  FREE ENERGIE OF THE ION-ELECTRON SYSTEM (eV)
  ---------------------------------------------------
  free  energy   TOTEN  =      -973.78979457 eV

  energy  without entropy=     -973.78979457  energy(sigma->0) =     -973.78979457

 dipolmoment           0.000000      0.000000     -0.631349 electrons x Angstroem

 POSITION                                       TOTAL-FORCE (eV/Angst)
 -----------------------------------------------------------------------------------
      3.25112      9.06849     18.39383         0.004729     -0.002602      0.015596
      1.64078     10.20828     19.57468        -0.041741     -0.064017      0.063360
      2.94112      7.86717      7.65051         0.159706      0.084083      0.129608
      6.37253      5.02483      7.72857         0.026850      0.056740      0.173768
      5.72897      8.04628      8.76774         0.176207      0.029914      0.031190
      1.90240      4.68052      8.20732        -0.119080     -0.121709      0.064418
      5.70253      2.76943      9.04255         0.056683     -0.032984      0.042609
      1.07772      2.20689      8.79652         0.001595      0.015106      0.168963
      2.00203     10.09123      9.06920        -0.004220     -0.032402      0.003508
      4.86477      0.28608      8.78204        -0.066856     -0.156965      0.022330
      3.45740      2.01904     10.37868        -0.008569     -0.134251      0.059532
      3.51314      8.25021     10.44950        -0.008191      0.060740      0.069750
      7.31658      4.67671     10.42294         0.033002     -0.031813      0.029715
      7.15197      0.50770     10.49320         0.010973      0.094543      0.047427
      4.96622     10.37364     11.81579        -0.432911      0.194870     -0.818507
      2.05543     10.33779     11.84689         0.113112     -0.073496      0.290526
      1.31271      2.60256     11.85158        -0.010086     -0.562350     -1.031901
      5.76525      2.58049     11.91294        -0.176969     -0.071012     -0.207246
      5.86122      5.25062     12.61984         0.207624     -0.543595      0.084059
      5.01698      7.77890     12.63731         0.141685      0.363258      0.114772
      1.29149      5.19812     12.64481         0.454202     -0.296262      0.051024
      2.11941      7.77003     12.65903        -0.115265      0.283185     -0.164304
      3.58277      5.70395     13.93231        -0.110392      0.248730      0.167772
      3.64034      9.79462     14.08009         0.239634      0.093406      0.146782
      7.26606      3.16421     14.09126        -0.086167     -0.076658     -0.083208
      7.26879      7.26575     14.10256         0.027654     -0.037896      0.201528
      1.34413      5.15476     15.53800         0.031182      0.003471      0.015464
      5.76452      5.16632     15.51191        -0.001646      0.006197     -0.014907
      5.03861      7.72476     15.60674        -0.021055     -0.006661     -0.042416
      2.20012      7.70626     15.55157         0.021397     -0.004961     -0.046917
      5.81797      2.50580     16.29343        -0.013140      0.102288      0.033007
      2.14025     10.32976     16.24080         0.022385      0.055876      0.046419
      1.28564      2.57375     16.25711        -0.019111     -0.031989      0.071421
      5.00253     10.35215     16.46053        -0.054519     -0.003869     -0.000756
      3.41050      2.30993     17.75994        -0.088057      0.008311      0.011683
      3.58890      8.35505     17.81750         0.003326     -0.010154     -0.092067
      7.23282      4.52229     17.78199        -0.031066     -0.077140     -0.096697
      0.04212      0.70188     18.04058         0.163037      0.031001      0.031461
      2.46501      0.16056     19.16471         0.001219      0.093005      0.003814
      2.12059      1.49176     14.02722        -0.119844     -0.165100     -0.162341
      3.65459      3.61934     15.42127         0.009139      0.021256      0.070148
      7.33002      8.79245     16.43711         0.004339     -0.037455     -0.028071
      5.19493      6.20885     17.88734         0.053480      0.036201      0.049023
      2.36278      6.37630      9.62113        -0.169913      0.056224      0.020962
     -0.01197      8.91773     12.18508        -0.154096     -0.275960      0.072191
      0.13107      3.88516      8.67594         0.071732      0.032059     -0.245045
      3.91070      9.00802      8.73153        -0.049317     -0.009507     -0.109876
      5.34617      1.35662     10.41866        -0.003335      0.003239     -0.013246
      1.63869      1.21908     10.41963        -0.042483      0.009192     -0.053729
      3.54907      9.07265     12.22948        -0.002505     -1.257744      1.617633
      7.24375      3.85856     12.24930        -0.069799      1.398692      0.834087
      1.71426      6.47535     14.10419         0.077278      0.130786     -0.263449
      5.43630      6.50395     14.10852         0.056696      0.213882     -0.967917
      3.60671      9.02556     15.92689        -0.010775     -0.102317      0.081935
      7.20759      3.88284     15.94487        -0.001292      0.050195      0.086227
      5.39468      1.36645     17.84514         0.004172      0.009332     -0.008528
      1.81827      1.26135     17.60990        -0.024734     -0.066328     -0.200617
      3.74330      3.69853      8.57934        -0.066619     -0.095581     -0.108569
      0.20850      8.97211      8.85729        -0.081015      0.017589     -0.001002
      5.18485      5.96573      9.69015         0.139672      0.076695     -0.002855
      3.60254      4.79694     11.69791        -0.150072      0.537008     -0.510867
      6.20447      0.68185     13.95965         0.066404     -0.088272      0.304823
      1.98547      5.17496     18.06894        -0.024274      0.053977     -0.053492
 -----------------------------------------------------------------------------------
    total drift:                                0.005780     -0.022685     -0.030302
```

For H₂O alone:

```
  FREE ENERGIE OF THE ION-ELECTRON SYSTEM (eV)
  ---------------------------------------------------
  free  energy   TOTEN  =       -15.06444121 eV

  energy  without entropy=      -15.06444121  energy(sigma->0) =      -15.06444121
```

So E = −973.7898 − (−956.2857) − (−15.0644) = −2.440 eV, against PET-MAD's −2.392. The largest force on the molecule's atoms is 0.10 eV/Å.

With NH₃, split:

```
       N       E                     dE             d eps       ncg     rms          rms(c)
DAV:   1    -0.978563524724E+03   -0.97856E+03   -0.11948E+01  5296   0.405E+01    0.412E+00
DAV:   2    -0.978640705738E+03   -0.77181E-01   -0.28261E+00  5448   0.183E+01    0.254E+00
DAV:   3    -0.978606974820E+03    0.33731E-01   -0.37236E-01  5512   0.108E+01    0.159E+00
DAV:   4    -0.978602256102E+03    0.47187E-02   -0.18500E-01  5632   0.919E+00    0.770E-01
DAV:   5    -0.978621009800E+03   -0.18754E-01   -0.20845E-01  5568   0.330E+00    0.703E-01
DAV:   6    -0.978622890322E+03   -0.18805E-02   -0.24107E-02  5544   0.127E+00    0.442E-01
DAV:   7    -0.978622302896E+03    0.58743E-03   -0.81457E-03  5360   0.167E+00    0.190E-01
DAV:   8    -0.978623001294E+03   -0.69840E-03   -0.66586E-03  5352   0.497E-01    0.161E-01
DAV:   9    -0.978623008495E+03   -0.72002E-05   -0.94725E-04  4192   0.253E-01    0.150E-01
DAV:  10    -0.978622942818E+03    0.65676E-04   -0.11002E-04  2272   0.128E-01    0.139E-01
DAV:  11    -0.978622876378E+03    0.66440E-04   -0.53819E-04  3312   0.244E-01    0.613E-02
DAV:  12    -0.978622926435E+03   -0.50057E-04   -0.38672E-04  2824   0.134E-01
   1 F= -.97862293E+03 E0= -.97862293E+03  d E =-.158890E-34

  FREE ENERGIE OF THE ION-ELECTRON SYSTEM (eV)
  ---------------------------------------------------
  free  energy   TOTEN  =      -978.62292643 eV

  energy  without entropy=     -978.62292643  energy(sigma->0) =     -978.62292643

 dipolmoment           0.000000      0.000000     -0.805974 electrons x Angstroem

 POSITION                                       TOTAL-FORCE (eV/Angst)
 -----------------------------------------------------------------------------------
      3.22893      9.06256     18.40237         0.015468     -0.012068     -0.003605
      2.96785      0.71222     19.89607         0.065864      0.038137     -0.006440
      1.54084     10.25999     19.76748        -0.039004     -0.058189      0.075215
      2.39989      0.15202     19.26960        -0.054435      0.083240     -0.011219
      2.94112      7.86717      7.65051         0.157380      0.079772      0.126953
      6.37253      5.02483      7.72857         0.024382      0.059273      0.174322
      5.72897      8.04628      8.76774         0.177060      0.027436      0.032965
      1.90240      4.68052      8.20732        -0.117207     -0.121037      0.064850
      5.70253      2.76943      9.04255         0.054903     -0.030620      0.042463
      1.07772      2.20689      8.79652         0.001187      0.016123      0.168498
      2.00203     10.09123      9.06920        -0.005034     -0.033526      0.003695
      4.86477      0.28608      8.78204        -0.066396     -0.157523      0.022298
      3.45740      2.01904     10.37868        -0.008998     -0.133505      0.061441
      3.51314      8.25021     10.44950        -0.008788      0.056162      0.069890
      7.31658      4.67671     10.42294         0.033391     -0.027561      0.034294
      7.15197      0.50770     10.49320         0.011034      0.094532      0.047250
      4.96622     10.37364     11.81579        -0.432915      0.194672     -0.818930
      2.05543     10.33779     11.84689         0.109334     -0.071160      0.290124
      1.31271      2.60256     11.85158        -0.008126     -0.560102     -1.028881
      5.76525      2.58049     11.91294        -0.176042     -0.065964     -0.205844
      5.86122      5.25062     12.61984         0.209648     -0.544064      0.093387
      5.01698      7.77890     12.63731         0.145693      0.361131      0.112819
      1.29149      5.19812     12.64481         0.452776     -0.290753      0.073183
      2.11941      7.77003     12.65903        -0.120959      0.276127     -0.153753
      3.58277      5.70395     13.93231        -0.113487      0.239234      0.177946
      3.64034      9.79462     14.08009         0.200011      0.087576      0.112487
      7.26606      3.16421     14.09126        -0.055439     -0.052399     -0.043860
      7.26879      7.26575     14.10256         0.051297     -0.046544      0.190503
      1.34744      5.15630     15.54163         0.040656      0.025521      0.002163
      5.77178      5.17432     15.51626        -0.013366      0.000527     -0.042541
      5.03679      7.72542     15.60547        -0.033614     -0.013657     -0.046846
      2.20107      7.70512     15.55319         0.008306     -0.017793     -0.041491
      5.81347      2.52116     16.28927         0.012517      0.107495     -0.033131
      2.14377     10.33278     16.25844         0.046761      0.041270      0.043346
      1.28847      2.57685     16.27159        -0.054370      0.044240     -0.003555
      5.00250     10.35944     16.43490        -0.053635     -0.028283     -0.047887
      3.41881      2.31614     17.77666        -0.147004     -0.006235      0.040134
      3.60189      8.36644     17.81752        -0.004328     -0.022699     -0.045900
      7.23108      4.52742     17.78304        -0.002695     -0.057161     -0.077052
      0.01018      0.67094     17.95750         0.193352      0.012850      0.020192
      2.12059      1.49176     14.02722        -0.110238     -0.153782     -0.112137
      3.65274      3.62985     15.43763        -0.003769     -0.008466      0.077432
      7.33145      8.79164     16.41154        -0.007074     -0.019672     -0.002994
      5.19314      6.21564     17.88470         0.060128      0.037131      0.033318
      2.36278      6.37630      9.62113        -0.167601      0.055471      0.028604
     -0.01197      8.91773     12.18508        -0.156008     -0.267505      0.090071
      0.13107      3.88516      8.67594         0.073924      0.018372     -0.251103
      3.91070      9.00802      8.73153        -0.045853      0.017219     -0.123136
      5.34617      1.35662     10.41866        -0.007059     -0.002858     -0.054857
      1.63869      1.21908     10.41963        -0.043618      0.010330     -0.094567
      3.54907      9.07265     12.22948         0.003114     -1.244271      1.610523
      7.24375      3.85856     12.24930        -0.079160      1.386956      0.822806
      1.71426      6.47535     14.10419         0.098229      0.162289     -0.304140
      5.43630      6.50395     14.10852         0.041288      0.238140     -0.960164
      3.60537      9.02791     15.92678        -0.005793     -0.038822      0.115594
      7.21153      3.88626     15.94486        -0.018405     -0.012330      0.124315
      5.41098      1.35785     17.81899         0.012847     -0.009179      0.101398
      1.81060      1.26628     17.62730        -0.020860     -0.122043     -0.196117
      3.74330      3.69853      8.57934        -0.064634     -0.096284     -0.108920
      0.20850      8.97211      8.85729        -0.080518      0.019724     -0.001857
      5.18485      5.96573      9.69015         0.136324      0.075529     -0.008666
      3.60254      4.79694     11.69791        -0.144403      0.537893     -0.497177
      6.20447      0.68185     13.95965         0.069112     -0.091088      0.298097
      1.97177      5.23210     18.05621        -0.035149      0.012770     -0.055806
 -----------------------------------------------------------------------------------
    total drift:                                0.006347     -0.021979     -0.043121
```

For NH₃ alone:

```
  FREE ENERGIE OF THE ION-ELECTRON SYSTEM (eV)
  ---------------------------------------------------
  free  energy   TOTEN  =       -20.19720939 eV

  energy  without entropy=      -20.19720939  energy(sigma->0) =      -20.19720939
```

So E = −978.6229 − (−956.2857) − (−20.1972) = −2.140 eV, against PET-MAD's −2.131. The largest force on the molecule's atoms is 0.10 eV/Å.

With H₂O:

```
       N       E                     dE             d eps       ncg     rms          rms(c)
DAV:   1    -0.972597856209E+03   -0.97260E+03   -0.11045E+01  5312   0.502E+01    0.393E+00
DAV:   2    -0.972679866053E+03   -0.82010E-01   -0.39494E+00  5504   0.205E+01    0.257E+00
DAV:   3    -0.972631573803E+03    0.48292E-01   -0.47369E-01  5632   0.116E+01    0.179E+00
DAV:   4    -0.972602712459E+03    0.28861E-01   -0.17943E-01  5632   0.136E+01    0.715E-01
DAV:   5    -0.972632208527E+03   -0.29496E-01   -0.33256E-01  5632   0.501E+00    0.771E-01
DAV:   6    -0.972637190891E+03   -0.49824E-02   -0.52449E-02  5592   0.183E+00    0.898E-01
DAV:   7    -0.972639993330E+03   -0.28024E-02   -0.13434E-02  5512   0.748E-01    0.113E+00
DAV:   8    -0.972635915847E+03    0.40775E-02   -0.10916E-02  5224   0.115E+00    0.658E-01
DAV:   9    -0.972639820721E+03   -0.39049E-02   -0.30627E-02  5568   0.101E+00    0.666E-01
DAV:  10    -0.972640420328E+03   -0.59961E-03   -0.10122E-02  5384   0.735E-01    0.648E-01
DAV:  11    -0.972640622401E+03   -0.20207E-03   -0.17715E-03  4016   0.195E-01    0.688E-01
DAV:  12    -0.972645925147E+03   -0.53027E-02   -0.44799E-03  4360   0.549E-01    0.924E-01
DAV:  13    -0.972645101386E+03    0.82376E-03   -0.30346E-03  4496   0.545E-01    0.857E-01
DAV:  14    -0.972642864116E+03    0.22373E-02   -0.32931E-04  2944   0.336E-01    0.744E-01
DAV:  15    -0.972640131371E+03    0.27327E-02   -0.25579E-03  4608   0.361E-01    0.568E-01
DAV:  16    -0.972640288043E+03   -0.15667E-03   -0.67218E-04  4064   0.197E-01    0.568E-01
DAV:  17    -0.972640245489E+03    0.42554E-04   -0.47639E-05  1984   0.944E-02
   1 F= -.97264025E+03 E0= -.97264025E+03  d E =-.401963E-23

  FREE ENERGIE OF THE ION-ELECTRON SYSTEM (eV)
  ---------------------------------------------------
  free  energy   TOTEN  =      -972.64024549 eV

  energy  without entropy=     -972.64024549  energy(sigma->0) =     -972.64024549

 dipolmoment           0.000000      0.000000     -0.604626 electrons x Angstroem

 POSITION                                       TOTAL-FORCE (eV/Angst)
 -----------------------------------------------------------------------------------
      5.48118      9.08896     19.65987         0.016437      0.022776      0.031408
      4.26138      8.91335     18.67585         0.044968     -0.022476      0.048762
      2.94112      7.86717      7.65051         0.151392      0.068783      0.118953
      6.37253      5.02483      7.72857         0.019458      0.069137      0.163739
      5.72897      8.04628      8.76774         0.177219      0.016393      0.034719
      1.90240      4.68052      8.20732        -0.106568     -0.109951      0.054960
      5.70253      2.76943      9.04255         0.047666     -0.021296      0.021314
      1.07772      2.20689      8.79652         0.006076      0.006994      0.137758
      2.00203     10.09123      9.06920        -0.000573     -0.044639     -0.010873
      4.86477      0.28608      8.78204        -0.061690     -0.154235     -0.003705
      3.45740      2.01904     10.37868        -0.008242     -0.118469      0.056476
      3.51314      8.25021     10.44950        -0.022946      0.013703      0.137577
      7.31658      4.67671     10.42294         0.032983      0.005577      0.028125
      7.15197      0.50770     10.49320         0.009306      0.070996      0.038233
      4.96622     10.37364     11.81579        -0.475280      0.126853     -0.824839
      2.05543     10.33779     11.84689         0.120222     -0.134407      0.292408
      1.31271      2.60256     11.85158        -0.023821     -0.518456     -1.051934
      5.76525      2.58049     11.91294        -0.173601     -0.007401     -0.232588
      5.86122      5.25062     12.61984         0.201687     -0.496985      0.080364
      5.01698      7.77890     12.63731         0.178615      0.323820      0.229147
      1.29149      5.19812     12.64481         0.446332     -0.209093      0.067972
      2.11941      7.77003     12.65903        -0.130389      0.234728      0.126310
      3.58277      5.70395     13.93231        -0.083603      0.157439      0.187110
      3.64034      9.79462     14.08009         0.386560     -0.076120     -0.715152
      7.26606      3.16421     14.09126        -0.048734     -0.233675      0.314455
      7.26879      7.26575     14.10256        -0.106902      0.069935      0.361465
      1.37862      5.10075     15.51068         0.014655      0.024758     -0.011321
      5.80668      5.16104     15.50948         0.005020      0.011681     -0.022988
      4.91151      7.70195     15.66681        -0.034042     -0.031865     -0.043419
      2.17417      7.61278     15.65520         0.059727      0.013701     -0.024904
      5.82328      2.51024     16.37286        -0.010432      0.032464      0.084291
      1.83308     10.29107     15.78440         0.007017      0.034298      0.022127
      1.31256      2.51482     16.36361        -0.004067     -0.051809      0.068121
      5.01520     10.34538     16.31744        -0.070280      0.030963      0.017100
      3.41026      1.92907     17.88766        -0.094516     -0.071188     -0.072760
      2.97998      9.42216     17.81581        -0.077520      0.087414     -0.077924
      7.28064      4.57569     17.76325        -0.071004     -0.066667     -0.129874
      0.21662      0.48859     18.23826         0.186715      0.036286     -0.030544
      5.11853      8.49145     19.00296        -0.013013     -0.015471     -0.055366
      2.12059      1.49176     14.02722        -0.002978      0.509321     -0.778644
      3.65618      3.63695     15.53320        -0.015311      0.002559      0.059376
      7.22516      8.62730     16.59271        -0.000813     -0.047736      0.008192
      5.24135      6.10323     17.94894         0.035519      0.015082      0.049868
      2.36278      6.37630      9.62113        -0.167820      0.043434      0.023611
     -0.01197      8.91773     12.18508        -0.169067     -0.214474      0.072624
      0.13107      3.88516      8.67594         0.070600      0.000648     -0.245583
      3.91070      9.00802      8.73153        -0.034627      0.047819     -0.143856
      5.34617      1.35662     10.41866         0.006110      0.006960     -0.044158
      1.63869      1.21908     10.41963        -0.055510      0.034577     -0.079525
      3.54907      9.07265     12.22948         0.053378     -1.016356      1.473334
      7.24375      3.85856     12.24930        -0.094300      1.341013      0.782826
      1.71426      6.47535     14.10419         0.095847     -0.229120     -0.210574
      5.43630      6.50395     14.10852        -0.241731      0.193565     -0.295599
      3.47779      9.07504     15.89329        -0.030142     -0.051571      0.084484
      7.24991      3.84281     15.96303         0.014654      0.030285      0.095559
      5.40394      1.22219     17.80808         0.002969     -0.022163     -0.011513
      1.85555      0.90743     17.42038        -0.000056     -0.030111     -0.027718
      3.74330      3.69853      8.57934        -0.063406     -0.091751     -0.092659
      0.20850      8.97211      8.85729        -0.085064      0.022997      0.015594
      5.18485      5.96573      9.69015         0.124430      0.059527      0.001828
      3.60254      4.79694     11.69791        -0.136315      0.516992     -0.458724
      6.20447      0.68185     13.95965         0.190478     -0.205884      0.311433
      1.93380      5.44750     17.95927         0.008317      0.009895     -0.004882
 -----------------------------------------------------------------------------------
    total drift:                               -0.034015     -0.008587     -0.031020
```

So E = −972.6402 − (−956.2857) − (−15.0644) = −1.290 eV, against PET-MAD's −1.270. Both include the face's own change, which gains 0.166 eV in PET-MAD. Without that, DFT's value is −1.124 eV. The largest force on the molecule's atoms is 0.07 eV/Å.

With CO₂:

```
       N       E                     dE             d eps       ncg     rms          rms(c)
DAV:   1    -0.982294615937E+03   -0.98229E+03   -0.12385E+01  5376   0.377E+01    0.422E+00
DAV:   2    -0.982343618145E+03   -0.49002E-01   -0.22922E+00  5560   0.171E+01    0.241E+00
DAV:   3    -0.982320552896E+03    0.23065E-01   -0.34260E-01  5608   0.109E+01    0.144E+00
DAV:   4    -0.982326998773E+03   -0.64459E-02   -0.19101E-01  5688   0.691E+00    0.832E-01
DAV:   5    -0.982338750113E+03   -0.11751E-01   -0.13218E-01  5656   0.292E+00    0.688E-01
DAV:   6    -0.982339365503E+03   -0.61539E-03   -0.16010E-02  5632   0.106E+00    0.297E-01
DAV:   7    -0.982339342422E+03    0.23081E-04   -0.43558E-03  5288   0.133E+00    0.158E-01
DAV:   8    -0.982339739652E+03   -0.39723E-03   -0.36372E-03  5352   0.398E-01    0.696E-02
DAV:   9    -0.982339749243E+03   -0.95917E-05   -0.55956E-04  3584   0.256E-01
   1 F= -.98233975E+03 E0= -.98233975E+03  d E =-.321508E-20

  FREE ENERGIE OF THE ION-ELECTRON SYSTEM (eV)
  ---------------------------------------------------
  free  energy   TOTEN  =      -982.33974924 eV

  energy  without entropy=     -982.33974924  energy(sigma->0) =     -982.33974924

 dipolmoment           0.000000      0.000000     -0.595440 electrons x Angstroem

 POSITION                                       TOTAL-FORCE (eV/Angst)
 -----------------------------------------------------------------------------------
      0.77203      8.64228     19.76343        -0.043528     -0.089437     -0.134249
      2.94112      7.86717      7.65051         0.158039      0.077347      0.133235
      6.37253      5.02483      7.72857         0.023393      0.062384      0.173548
      5.72897      8.04628      8.76774         0.172270      0.027513      0.037345
      1.90240      4.68052      8.20732        -0.114159     -0.117318      0.064349
      5.70253      2.76943      9.04255         0.052630     -0.025758      0.032944
      1.07772      2.20689      8.79652        -0.000147      0.017923      0.157694
      2.00203     10.09123      9.06920         0.000426     -0.046332     -0.000547
      4.86477      0.28608      8.78204        -0.070047     -0.168007      0.016634
      3.45740      2.01904     10.37868        -0.006854     -0.135169      0.052558
      3.51314      8.25021     10.44950        -0.018755      0.029394      0.141574
      7.31658      4.67671     10.42294         0.031911     -0.011415      0.024464
      7.15197      0.50770     10.49320         0.009640      0.075813      0.039144
      4.96622     10.37364     11.81579        -0.465980      0.132098     -0.826949
      2.05543     10.33779     11.84689         0.116304     -0.138103      0.276661
      1.31271      2.60256     11.85158        -0.040851     -0.524501     -1.081366
      5.76525      2.58049     11.91294        -0.170416     -0.028708     -0.243160
      5.86122      5.25062     12.61984         0.207867     -0.476350      0.093697
      5.01698      7.77890     12.63731         0.202453      0.319375      0.241226
      1.29149      5.19812     12.64481         0.435653     -0.192669      0.055912
      2.11941      7.77003     12.65903        -0.150542      0.237794      0.129653
      3.58277      5.70395     13.93231        -0.081312      0.139227      0.191385
      3.64034      9.79462     14.08009         0.445434     -0.108133     -0.701117
      7.26606      3.16421     14.09126        -0.094697     -0.247959      0.450724
      7.26879      7.26575     14.10256        -0.146375      0.081093      0.289315
      1.37257      5.10286     15.50941         0.001548     -0.003335      0.040790
      5.80389      5.16388     15.51588         0.020157      0.000503      0.033420
      4.89814      7.69905     15.66900         0.005227     -0.010102     -0.008224
      2.17172      7.61240     15.65184         0.018560     -0.002521      0.008309
      5.82445      2.49400     16.40381         0.005128      0.033645      0.090118
      1.82601     10.30640     15.75034        -0.015599      0.011285      0.018194
      1.30564      2.51095     16.37690        -0.022411     -0.044362      0.068233
      5.01898     10.31923     16.32673        -0.047416      0.023375      0.092677
      3.41111      1.92427     17.84844         0.013000     -0.027473      0.005629
      2.93288      9.44042     17.80335        -0.011624      0.082058     -0.002734
      7.27928      4.60316     17.76508        -0.082556     -0.062534     -0.085873
      0.22310      0.44947     18.22747         0.080297     -0.002853      0.054411
      1.39559      9.24229     20.52190         0.116391      0.157081      0.166631
      0.13585      7.94896     19.06596        -0.074332     -0.059110     -0.039379
      2.12059      1.49176     14.02722         0.057967      0.698361     -0.890777
      3.65264      3.64905     15.59342        -0.028594      0.013008      0.009793
      7.24261      8.70032     16.38272        -0.008022     -0.039168     -0.006525
      5.33352      6.24977     17.92644         0.031193      0.022084      0.054229
      2.36278      6.37630      9.62113        -0.166848      0.041539      0.017752
     -0.01197      8.91773     12.18508        -0.164473     -0.198714      0.069342
      0.13107      3.88516      8.67594         0.074195      0.002429     -0.235242
      3.91070      9.00802      8.73153        -0.039104      0.050773     -0.154225
      5.34617      1.35662     10.41866        -0.000623      0.026389     -0.027964
      1.63869      1.21908     10.41963        -0.051039      0.048875     -0.056205
      3.54907      9.07265     12.22948         0.043306     -0.984034      1.489306
      7.24375      3.85856     12.24930        -0.077054      1.330651      0.838741
      1.71426      6.47535     14.10419         0.172181     -0.431213     -0.278396
      5.43630      6.50395     14.10852        -0.368274      0.035893     -0.332681
      3.46231      9.08136     15.90006        -0.003799     -0.065915      0.015954
      7.24555      3.83482     15.97863         0.021456      0.048299     -0.024879
      5.37881      1.18842     17.83175        -0.038186      0.058160     -0.075342
      1.85904      0.88435     17.41238         0.042164     -0.033828     -0.087354
      3.74330      3.69853      8.57934        -0.061672     -0.095783     -0.104965
      0.20850      8.97211      8.85729        -0.080907      0.025927      0.000973
      5.18485      5.96573      9.69015         0.135072      0.060173     -0.013349
      3.60254      4.79694     11.69791        -0.138826      0.507375     -0.452666
      6.20447      0.68185     13.95965         0.156124     -0.110894      0.246634
      1.92761      5.50094     17.95782         0.035032      0.003854     -0.059029
 -----------------------------------------------------------------------------------
    total drift:                               -0.008850     -0.014891     -0.075873
```

For CO₂ alone:

```
  FREE ENERGIE OF THE ION-ELECTRON SYSTEM (eV)
  ---------------------------------------------------
  free  energy   TOTEN  =       -25.19075556 eV

  energy  without entropy=      -25.19075556  energy(sigma->0) =      -25.19075556
```

So E = −982.3397 − (−956.2857) − (−25.1908) = −0.863 eV, against PET-MAD's −0.924. Both include the face's own change, which gains 0.161 eV in PET-MAD. Without that, DFT's value is −0.702 eV. The largest force on the molecule's atoms is 0.26 eV/Å.

### Result

| Molecule | PET-MAD (eV) | DFT at that geometry, where checked (eV) | Closest contacts (Å) |
| --- | --- | --- | --- |
| H₂O, split | −2.39 | −2.44 | H–O 0.98, O–Sb 2.01 |
| NH₃, split | −2.13 | −2.14 | H–O 0.98, N–Sb 2.07 |
| CO | −1.95 |  | C–O 1.33, O–O 2.24 |
| H₂O | −1.10 | −1.12 | H–O 1.62, O–K 2.61 |
| NH₃ | −0.89 |  | H–O 2.12, N–K 2.82 |
| CO₂ | −0.76 | −0.70 | C–O 2.73, O–K 2.80 |

DFT differs from PET-MAD by −0.05, −0.01, −0.02 and +0.06 eV. The largest in size, 0.06 eV, is taken as PET-MAD's error bar for the molecules that were checked.

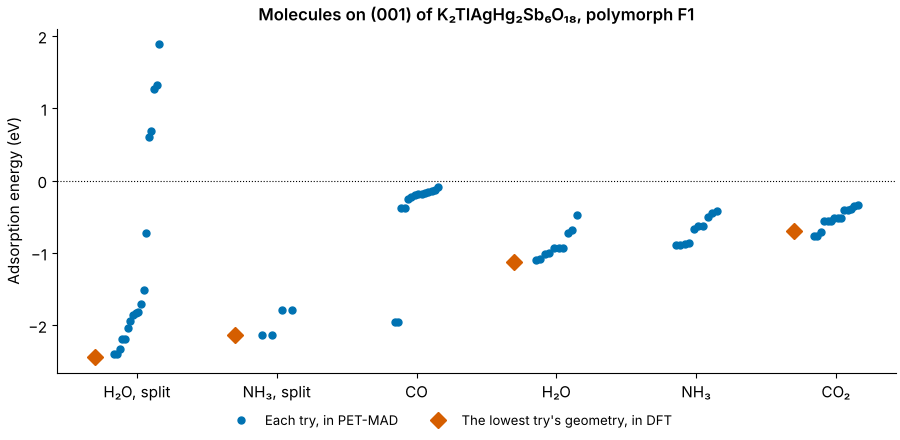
The adsorption energy at the end of each try that counts. Below zero the molecule is bound.

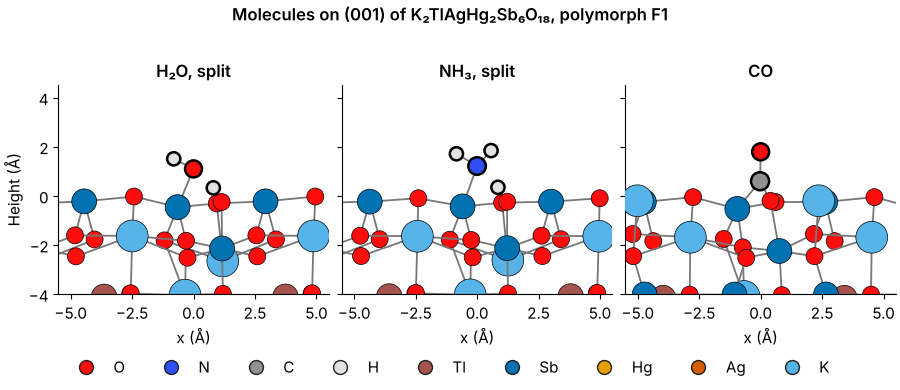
The geometries of the most strongly bound molecules in PET-MAD, seen along y, with a slice of the slab 7.2 Å deep. The molecule's atoms have heavy outlines and are drawn in front, and heights are from the face's outermost atom, which can lie outside the slice.

### Limits

These are static energies at 0 K for one molecule in each cell, with no zero-point energy or entropy. No barrier to splitting was calculated, and a search from random starts can miss the lowest site. Molecules with a spin, such as O₂, were left out, as PET-MAD has none. CO₂ was only started straight, and its lowest try stayed nearly so. Bent and bonded to the face, it might bind far more strongly. Spin–orbit coupling is left out, though it is strong in Hg and Tl.
